# Simulated properties of K3CrB2O6, polymorph S2 (part 1 of 2)

The nominal charges in K3CrB2O6 are K +1, Cr +3, B +3 and O -2. A structure search gave the polymorphs and their orderings their names. “The learned potential” is the interatomic potential of that search. PET-MAD and PET-OMat are open learned potentials, and are named wherever they're used. Our DFT code, like VASP, is a plane-wave DFT code. These logs supplement a report on the compound, whose other calculations supply the inputs that aren't derived here.

S1, an ordered state of polymorph S2, as relaxed in r²SCAN+rVV10 with no U, in fractional coordinates:
Cc; a 6.087, b 17.158, c 6.711, α 90.0, β 114.7, γ 90.0
K 4a 0.213 0.180 0.487
K 4a 0.570 0.035 0.559
K 4a 0.688 0.143 0.151
Cr 4a 0.070 0.129 0.883
B 4a 0.620 0.483 0.614
B 4a 0.215 0.257 0.035
O 4a 0.298 0.074 0.152
O 4a 0.894 0.042 0.964
O 4a 0.176 0.055 0.705
O 4a 0.539 0.285 0.569
O 4a 0.795 0.283 0.396
O 4a 0.291 0.330 0.113
K has 6 or 7 O at 2.57–3.02 Å (uncounted ones from 3.11); Cr has 6 O at 1.99–2.03 Å; B has 3 O at 1.36–1.40 Å.
By those neighbours, the K polyhedra share corners, edges and faces with one another and form a three-dimensional network; no two Cr share an anion; no two B share an anion. All the bonds between cations and anions together form a three-dimensional network.

S2, an ordered state, as relaxed in r²SCAN+rVV10 with no U, in fractional coordinates:
Cc; a 6.007, b 17.409, c 6.807, α 90.0, β 115.5, γ 90.0
K 4a 0.874 0.458 0.420
K 4a 0.043 0.192 0.895
K 4a 0.526 0.133 0.564
Cr 4a 0.382 0.373 0.760
B 4a 0.417 0.489 0.966
B 4a 0.038 0.249 0.434
O 4a 0.110 0.062 0.504
O 4a 0.597 0.178 0.008
O 4a 0.870 0.203 0.471
O 4a 0.691 0.041 0.323
O 4a 0.124 0.213 0.297
O 4a 0.954 0.062 0.047
K has 5 or 6 O at 2.56–3.03 Å (uncounted ones from 3.09); Cr has 6 O at 1.98–2.04 Å; B has 3 O at 1.36–1.39 Å.
By those neighbours, the K polyhedra share corners, edges and faces with one another and form a three-dimensional network; no two Cr share an anion; no two B share an anion. All the bonds between cations and anions together form a three-dimensional network.

A calculation below may use another cell or other axes, or relax the structure again.

## Magnetism of K3CrB2O6, polymorph S2

The report has this polymorph's magnetic study, which fixed its Hubbard U as follows.

Our DFT code, linear response in r²SCAN+U, polymorph S2, in a first state, with U in = Cr 4.0 eV, cell repeated 2×1×1
Crystal: 48 atoms, lattice volume = 636.880 Å³
Cr (atom 22 and its equivalents): n₀ = 4.1788, χ₀ = -0.2123 eV⁻¹, χ = -0.1194 eV⁻¹, U = 3.667 eV
Cr (atom 23 and its equivalents): n₀ = 4.1788, χ₀ = -0.2123 eV⁻¹, χ = -0.1194 eV⁻¹, U = 3.666 eV

Our DFT code, linear response in r²SCAN+U, polymorph S2, in the lowest state of that study, with U in = Cr 3.67 eV, cell repeated 2×1×1
Crystal: 48 atoms, lattice volume = 636.880 Å³
Cr (atom 22 and its equivalents): n₀ = 4.1882, χ₀ = -0.2144 eV⁻¹, χ = -0.1201 eV⁻¹, U = 3.661 eV
Cr (atom 23 and its equivalents): n₀ = 4.1882, χ₀ = -0.2144 eV⁻¹, χ = -0.1201 eV⁻¹, U = 3.660 eV

U by element, polymorph S2. The U used comes from the state before the last search, as the mean over that element's sites, and the last column is how far it moves when recalculated in that search's lowest state
element  U used (eV)  from             change (eV)
Cr       3.67         linear response  -0.01

## The Hubbard U of K3CrB2O6, polymorph S2

Semilocal functionals spread the electrons of a partly filled d or f shell too far, because each electron partly repels itself. DFT+U adds a penalty on fractional occupations of that shell, and its strength U has to come from somewhere. Here it is calculated in two ways, in VASP 6.6.1 with r²SCAN.

The structure is state S1 of polymorph S2. These are its lattice vectors in Å, and its atoms with their fractional coordinates:

```
   6.0868    0.0000    0.0080
  -2.8087    0.0000    6.0947
   3.0434   -8.5788    0.0040
1 B 0.1032 0.6137 0.0337
2 B 0.1369 0.1137 0.9663
3 B 0.4711 0.0348 0.4869
4 B 0.9580 0.5348 0.5131
5 O 0.3715 0.1521 0.8530
6 O 0.9365 0.9640 0.9155
7 O 0.2317 0.7051 0.8896
8 O 0.1213 0.2051 0.1104
9 O 0.8521 0.4640 0.0845
10 O 0.2244 0.6521 0.1470
11 O 0.8243 0.5689 0.4291
12 O 0.0776 0.3959 0.4349
13 O 0.6206 0.1126 0.3408
14 O 0.9614 0.6126 0.6592
15 O 0.5125 0.8959 0.5651
16 O 0.2535 0.0689 0.5708
17 K 0.3927 0.4873 0.6397
18 K 0.6055 0.5592 0.9294
19 K 0.5350 0.0592 0.0706
20 K 0.8307 0.1507 0.7143
21 K 0.0324 0.9873 0.3603
22 K 0.5451 0.6508 0.2857
23 Cr 0.1990 0.8828 0.7421
24 Cr 0.9411 0.3828 0.2579
```

### The U that matches a hybrid functional

A hybrid functional removes part of the same self-interaction error as a U does, with no parameter for each element. So one way to fix U is to ask at which value r²SCAN+U leaves the same moment on the open shell as HSE06 does. That moment measures how far the shell's electrons are shared with its neighbours. All these runs have the cell of 24 atoms, a 3×2×2 k-mesh and a cutoff of 500 eV, so that they can be compared directly. The U has Dudarev's form, in which it stands for U − J. Every run starts from the orbitals at U = 4 eV, directly or through its neighbours in U, and is restarted if it doesn't settle, sometimes from free atoms. The inputs shown are excerpts, and the cycles shown are the last start's last. HSE06 has PRECFOCK = Fast. In the tables of moments, ion 23 is Cr, ion 24 is Cr.

#### r²SCAN+U at U = 0 eV

```
DAV:  10    -0.242529597610E+03    0.27250E-04   -0.76849E-05  3496   0.839E-02    0.260E-02
DAV:  11    -0.242529596896E+03    0.71437E-06   -0.44511E-05  2624   0.741E-02
   1 F= -.24252960E+03 E0= -.24252960E+03  d E =-.139342E-45  mag=     6.0000

 magnetization (x)
# of ion       s       p       d       f       tot
   23        0.011   0.016   2.673   0.000   2.700
   24        0.011   0.016   2.673   0.000   2.700
```

| Spin | Highest filled level (eV) | Lowest empty level (eV) |
| --- | --- | --- |
| 1 | 3.7673 | 7.0799 |
| 2 | 2.4210 | 7.6082 |

The gap is 7.0799 − (3.7673) = 3.3126 eV.

#### r²SCAN+U at U = 2 eV

```
DAV:   8    -0.240582398715E+03   -0.75384E-04   -0.28550E-04  5200   0.149E-01    0.593E-02
DAV:   9    -0.240582378413E+03    0.20302E-04   -0.18589E-05  2880   0.701E-02
   1 F= -.24058238E+03 E0= -.24058238E+03  d E =-.538739E-14  mag=     6.0000

 magnetization (x)
# of ion       s       p       d       f       tot
   23        0.011   0.016   2.711   0.000   2.739
   24        0.011   0.016   2.711   0.000   2.739
```

| Spin | Highest filled level (eV) | Lowest empty level (eV) |
| --- | --- | --- |
| 1 | 3.1078 | 7.3375 |
| 2 | 2.4430 | 7.8494 |

The gap is 7.3375 − (3.1078) = 4.2297 eV.

#### r²SCAN+U at U = 4 eV

```
ENCUT = 500
LASPH = True
LMAXMIX = 6
EDIFF = 2.4e-05
ISMEAR = 0
SIGMA = 0.03
ISPIN = 2
LDAU = True
LDAUTYPE = 2
LDAUL = -1 -1 -1 2
LDAUU = 0 0 0 4
LDAUJ = 0 0 0 0
METAGGA = R2SCAN
ISTART = 0
ICHARG = 2
```

```
DAV:  16    -0.238762495407E+03   -0.10345E-03   -0.23665E-04  4760   0.217E-01    0.485E-02
DAV:  17    -0.238762502697E+03   -0.72906E-05   -0.18163E-04  4272   0.974E-02
   1 F= -.23876250E+03 E0= -.23876250E+03  d E =-.119047E-16  mag=     5.9997

 magnetization (x)
# of ion       s       p       d       f       tot
   23        0.011   0.016   2.742   0.000   2.769
   24        0.011   0.016   2.742   0.000   2.769
```

| Spin | Highest filled level (eV) | Lowest empty level (eV) |
| --- | --- | --- |
| 1 | 2.6705 | 7.6185 |
| 2 | 2.4572 | 7.8882 |

The gap is 7.6185 − (2.6705) = 4.9480 eV.

#### r²SCAN+U at U = 6 eV

```
DAV:   9    -0.237064547601E+03   -0.35566E-04   -0.10500E-04  3832   0.101E-01    0.188E-02
DAV:  10    -0.237064552298E+03   -0.46970E-05   -0.41533E-05  3088   0.106E-01
   1 F= -.23706455E+03 E0= -.23706455E+03  d E =-.947556E-12  mag=     6.0000

 magnetization (x)
# of ion       s       p       d       f       tot
   23        0.011   0.016   2.765   0.000   2.793
   24        0.011   0.016   2.765   0.000   2.793
```

| Spin | Highest filled level (eV) | Lowest empty level (eV) |
| --- | --- | --- |
| 1 | 2.5320 | 7.8289 |
| 2 | 2.4748 | 7.9104 |

The gap is 7.8289 − (2.5320) = 5.2969 eV.

#### r²SCAN+U at U = 8 eV

```
DAV:   8    -0.235483856791E+03   -0.18992E-03   -0.63152E-04  6120   0.298E-01    0.502E-02
DAV:   9    -0.235483873462E+03   -0.16671E-04   -0.61042E-05  3288   0.908E-02
   1 F= -.23548387E+03 E0= -.23548387E+03  d E =-.225922E-39  mag=     6.0000

 magnetization (x)
# of ion       s       p       d       f       tot
   23        0.011   0.016   2.782   0.000   2.810
   24        0.011   0.016   2.782   0.000   2.810
```

| Spin | Highest filled level (eV) | Lowest empty level (eV) |
| --- | --- | --- |
| 1 | 2.5265 | 7.8662 |
| 2 | 2.4916 | 7.9258 |

The gap is 7.8662 − (2.5265) = 5.3397 eV.

#### r²SCAN+U at U = 10 eV

```
DAV:   8    -0.234016080343E+03   -0.21973E-03   -0.64061E-04  6144   0.295E-01    0.560E-02
DAV:   9    -0.234016099572E+03   -0.19229E-04   -0.11142E-04  3504   0.105E-01
   1 F= -.23401610E+03 E0= -.23401610E+03  d E =-.726212E-22  mag=     6.0000

 magnetization (x)
# of ion       s       p       d       f       tot
   23        0.011   0.016   2.794   0.000   2.822
   24        0.011   0.016   2.794   0.000   2.822
```

| Spin | Highest filled level (eV) | Lowest empty level (eV) |
| --- | --- | --- |
| 1 | 2.5318 | 7.8848 |
| 2 | 2.5086 | 7.9393 |

The gap is 7.8848 − (2.5318) = 5.3530 eV.

#### HSE06

```
ENCUT = 500
LASPH = True
LMAXMIX = 6
EDIFF = 9.6e-05
ISMEAR = 0
SIGMA = 0.03
ISPIN = 2
GGA = PE
LHFCALC = True
HFSCREEN = 0.20787
PRECFOCK = Fast
ISTART = 1
ICHARG = 0
```

```
DAV:   8    -0.218134004598E+03    0.13982E-03   -0.28658E-04  3224   0.147E-01    0.279E-01
DAV:   9    -0.218133946862E+03    0.57736E-04   -0.17086E-04  2960   0.151E-01
   1 F= -.21813395E+03 E0= -.21813395E+03  d E =-.892889E-20  mag=     6.0000

 magnetization (x)
# of ion       s       p       d       f       tot
   23        0.009   0.016   2.714   0.000   2.739
   24        0.009   0.016   2.714   0.000   2.739
```

| Spin | Highest filled level (eV) | Lowest empty level (eV) |
| --- | --- | --- |
| 1 | 2.3747 | 7.6619 |
| 2 | 1.6202 | 8.0926 |

The gap is 7.6619 − (2.3747) = 5.2872 eV.

#### Matching

The gap matches HSE06's at U = 4 + 2 × (5.2872 − 4.9480) / (5.2969 − 4.9480) = 5.94 eV. Between those runs, 0.1 eV of gap is worth 0.57 eV of U.

Cr's mean moment is 2.7140 μB in HSE06, and 2.7110 and 2.7420 at U = 2 and 4 eV. So U = 2 + 2 × (2.7140 − 2.7110) / (2.7420 − 2.7110) = 2.19 eV. Atom by atom the same working gives 2.19, 2.19, and those that match have a standard deviation of 0.00 eV. The moment changes by 0.0155 μB per eV there, so its last printed digit is worth 0.06 eV. In quadrature these give ± 0.06 eV, which is numerical only.

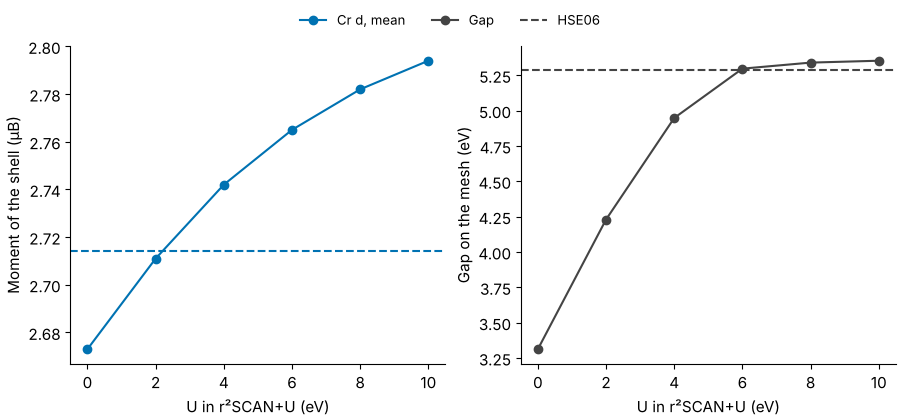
The open shell's moment (left) and the gap (right) in r²SCAN+U against U. The dashed lines are HSE06's values on the same cell and k-mesh.

### Linear response

The exact energy is straight between whole numbers of electrons, and a semilocal functional's is curved. DFT+U assumes that the same should hold for one shell. Linear response measures that curvature. The levels of one atom's shell are lowered by a small amount α, and the shell's electrons N are counted. With the density held the answer is χ₀ = dN/dα, which comes from the orbitals mixing anew, and in a metal also from their refilling. Once the density is self-consistent it is χ, which the electrons' repulsion has made smaller. Then U = 1/χ − 1/χ₀. In VASP the shift is LDAUTYPE = 3, whose LDAUU and LDAUJ lower the two spins' levels. It can't be joined with a U, so the state that answers is plain r²SCAN's. A meta-GGA's potential depends on the kinetic-energy density too, so that is held along with the density. The occupation matrices are held with them, which is why the bare count is read from the table of charges. Only the shifted atom's own answer is inverted, and not the matrix over all sites.

#### Cr (atom 23), in a cell of 24 atoms

The cell is the primitive one, which puts the shifted atom's nearest image 6.09 Å away, and the k-mesh is 3×3×2. The shifted atom is made a species of its own, so these outputs number the ions anew, with it as ion 1. Of the other Cr, ion 24 lies 5.41 Å from it.

The main lines of the ground state's input and its cycles, both from its last start if it needed several, the shell's occupation matrix for each spin, and the charges and moments:

```
ENCUT = 500
LASPH = True
LMAXMIX = 6
EDIFF = 4.800000000000001e-07
ISMEAR = 0
SIGMA = 0.03
ISPIN = 2
METAGGA = R2SCAN
LDAU = True
LDAUTYPE = 3
LDAUL = 2 -1 -1 -1 2
LDAUU = 0 0 0 0 0
LDAUJ = 0 0 0 0 0
ISTART = 0
ICHARG = 2
```

```
       N       E                     dE             d eps       ncg     rms          rms(c)
DAV:   1     0.344913121744E+04    0.34491E+04   -0.69263E+04  4744   0.162E+03
DAV:   2     0.418386198349E+03   -0.30307E+04   -0.29142E+04  7312   0.909E+02
DAV:   3    -0.246117243060E+03   -0.66450E+03   -0.63256E+03  8640   0.433E+02
DAV:   4    -0.333477775507E+03   -0.87361E+02   -0.85335E+02  8640   0.164E+02
DAV:   5    -0.341502763719E+03   -0.80250E+01   -0.76958E+01  8632   0.633E+01
DAV:   6    -0.342822292034E+03   -0.13195E+01   -0.12568E+01  8640   0.193E+01    0.564E+01
DAV:   7    -0.243464814959E+03    0.99357E+02   -0.22247E+02  8064   0.820E+01    0.245E+01
DAV:   8    -0.243892556243E+03   -0.42774E+00   -0.16588E+01  8192   0.308E+01    0.180E+01
DAV:   9    -0.242378020545E+03    0.15145E+01   -0.92938E+00  7952   0.212E+01    0.106E+01
DAV:  10    -0.242425915230E+03   -0.47895E-01   -0.19279E+00  8000   0.722E+00    0.557E+00
DAV:  11    -0.242480177665E+03   -0.54262E-01   -0.27812E-01  8056   0.405E+00    0.219E+00
DAV:  12    -0.242518367671E+03   -0.38190E-01   -0.51062E-02  8272   0.245E+00    0.864E-01
DAV:  13    -0.242520393568E+03   -0.20259E-02   -0.14411E-02  8032   0.102E+00    0.635E-01
DAV:  14    -0.242525981509E+03   -0.55879E-02   -0.92132E-03  7376   0.592E-01    0.218E-01
DAV:  15    -0.242526272303E+03   -0.29079E-03   -0.17537E-03  7952   0.408E-01    0.763E-02
DAV:  16    -0.242526311690E+03   -0.39386E-04   -0.36261E-04  8168   0.150E-01    0.518E-02
DAV:  17    -0.242526345505E+03   -0.33816E-04   -0.71175E-05  7720   0.669E-02    0.278E-02
DAV:  18    -0.242526338417E+03    0.70880E-05   -0.31280E-05  6792   0.347E-02    0.781E-03
DAV:  19    -0.242526339158E+03   -0.74092E-06   -0.69829E-06  7544   0.185E-02    0.675E-03
DAV:  20    -0.242526338207E+03    0.95126E-06   -0.25847E-07  3616   0.810E-03    0.333E-03
DAV:  21    -0.242526336736E+03    0.14709E-05   -0.71693E-07  3704   0.841E-03    0.151E-03
DAV:  22    -0.242526336251E+03    0.48512E-06   -0.37032E-07  3600   0.102E-02    0.843E-04
DAV:  23    -0.242526336093E+03    0.15833E-06   -0.25393E-07  3600   0.744E-03
   1 F= -.24252634E+03 E0= -.24252634E+03  d E =-.734928E-29  mag=     6.0000
```

```
spin component  1
  0.3892  0.1344  0.2477  0.0054 -0.0474
  0.1344  0.5347  0.1109  0.2813  0.0628
  0.2477  0.1109  0.6748 -0.1588 -0.0021
  0.0054  0.2813 -0.1588  0.6328 -0.0438
 -0.0474  0.0628 -0.0021 -0.0438  0.8744
spin component  2
  0.1305 -0.0250 -0.0455 -0.0044  0.0101
 -0.0250  0.1037 -0.0193 -0.0497 -0.0134
 -0.0455 -0.0193  0.0783  0.0244 -0.0002
 -0.0044 -0.0497  0.0244  0.0729  0.0100
  0.0101 -0.0134 -0.0002  0.0100  0.0348
```

```
 total charge
# of ion       s       p       d       f       tot
    1        2.081   6.116   3.501   0.024  11.723
   24        2.081   6.116   3.501   0.024  11.723

 magnetization (x)
# of ion       s       p       d       f       tot
    1        0.011   0.016   2.673   0.000   2.700
   24        0.011   0.016   2.673   0.000   2.700
```

The two traces add to 3.1059 + 0.4202 = 3.5261 d electrons. The table of charges is a slightly different projection, and has 3.501. A run with the density held has this input, and a self-consistent one ICHARG = 1 in place of 11:

```
ENCUT = 500
LASPH = True
LMAXMIX = 6
EDIFF = 4.800000000000001e-07
ISMEAR = 0
SIGMA = 0.03
ISPIN = 2
METAGGA = R2SCAN
LDAU = True
LDAUTYPE = 3
LDAUL = 2 -1 -1 -1 2
LDAUU = 0.4 0.0 0.0 0.0 0.0
LDAUJ = 0.4 0.0 0.0 0.0 0.0
ISTART = 1
ICHARG = 11
```

With the density held, and LDAUU = 0 and LDAUJ = 0, which should give back the ground state:

```
DAV:   5    -0.242526336095E+03   -0.64629E-08   -0.64397E-08  2880   0.422E-03
DAV:   6    -0.242526336100E+03   -0.50804E-08   -0.51543E-08  2880   0.303E-03
   1 F= -.24252634E+03 E0= -.24252634E+03  d E =-.173678E-17  mag=     6.0000

 total charge
# of ion       s       p       d       f       tot
    1        2.081   6.116   3.501   0.024  11.723
   24        2.081   6.116   3.501   0.024  11.723

 magnetization (x)
# of ion       s       p       d       f       tot
    1        0.011   0.016   2.673   0.000   2.700
   24        0.011   0.016   2.673   0.000   2.700
```

With the density held, and LDAUU = 0.4 and LDAUJ = 0.4:

```
DAV:   5    -0.243952090177E+03   -0.13453E-06   -0.13451E-06  3648   0.894E-03
DAV:   6    -0.243952090214E+03   -0.36962E-07   -0.36774E-07  3496   0.716E-03
   1 F= -.24395209E+03 E0= -.24395209E+03  d E =-.346516E-21  mag=     6.0000

 total charge
# of ion       s       p       d       f       tot
    1        2.081   6.116   3.578   0.024  11.800
   24        2.081   6.116   3.500   0.024  11.722

 magnetization (x)
# of ion       s       p       d       f       tot
    1        0.011   0.016   2.687   0.000   2.714
   24        0.011   0.016   2.672   0.000   2.699
```

With the density held, and LDAUU = -0.4 and LDAUJ = -0.4:

```
DAV:   5    -0.241130359672E+03   -0.16498E-06   -0.16503E-06  3840   0.942E-03
DAV:   6    -0.241130359713E+03   -0.41027E-07   -0.40886E-07  3648   0.772E-03
   1 F= -.24113036E+03 E0= -.24113036E+03  d E =-.257598E-28  mag=     6.0000

 total charge
# of ion       s       p       d       f       tot
    1        2.081   6.116   3.430   0.024  11.652
   24        2.081   6.116   3.502   0.024  11.724

 magnetization (x)
# of ion       s       p       d       f       tot
    1        0.011   0.016   2.658   0.000   2.685
   24        0.011   0.016   2.673   0.000   2.700
```

Self-consistent, with LDAUU = 0.4 and LDAUJ = 0.4:

```
DAV:   9    -0.243942277308E+03   -0.36808E-06   -0.67213E-07  3728   0.101E-02    0.401E-03
DAV:  10    -0.243942276980E+03    0.32786E-06   -0.83620E-07  3768   0.122E-02
   1 F= -.24394228E+03 E0= -.24394228E+03  d E =-.319157E-13  mag=     6.0000

spin component  1
  0.3948  0.1332  0.2455  0.0055 -0.0473
  0.1332  0.5381  0.1102  0.2791  0.0625
  0.2455  0.1102  0.6777 -0.1575 -0.0021
  0.0055  0.2791 -0.1575  0.6364 -0.0435
 -0.0473  0.0625 -0.0021 -0.0435  0.8757
spin component  2
  0.1337 -0.0255 -0.0465 -0.0046  0.0104
 -0.0255  0.1063 -0.0198 -0.0509 -0.0137
 -0.0465 -0.0198  0.0804  0.0249 -0.0003
 -0.0046 -0.0509  0.0249  0.0747  0.0102
  0.0104 -0.0137 -0.0003  0.0102  0.0358
```

The traces are 3.1227 + 0.4309 = 3.5536.

Self-consistent, with LDAUU = -0.4 and LDAUJ = -0.4:

```
DAV:   9    -0.241121314684E+03    0.32938E-06   -0.18832E-06  4824   0.151E-02    0.301E-03
DAV:  10    -0.241121314928E+03   -0.24326E-06   -0.61712E-07  3560   0.101E-02
   1 F= -.24112131E+03 E0= -.24112131E+03  d E =-.141886E-59  mag=     6.0000

spin component  1
  0.3837  0.1356  0.2499  0.0054 -0.0475
  0.1356  0.5314  0.1116  0.2834  0.0631
  0.2499  0.1116  0.6718 -0.1602 -0.0022
  0.0054  0.2834 -0.1602  0.6291 -0.0441
 -0.0475  0.0631 -0.0022 -0.0441  0.8731
spin component  2
  0.1273 -0.0244 -0.0444 -0.0042  0.0098
 -0.0244  0.1012 -0.0189 -0.0486 -0.0130
 -0.0444 -0.0189  0.0763  0.0239 -0.0001
 -0.0042 -0.0486  0.0239  0.0711  0.0097
  0.0098 -0.0130 -0.0001  0.0097  0.0339
```

The traces are 3.0891 + 0.4098 = 3.4989.

With the density held, and LDAUU = 0.2 and LDAUJ = 0.2:

```
DAV:   5    -0.243235351628E+03   -0.70397E-07   -0.70098E-07  3600   0.935E-03
DAV:   6    -0.243235351667E+03   -0.39319E-07   -0.39378E-07  3248   0.728E-03
   1 F= -.24323535E+03 E0= -.24323535E+03  d E =-.138579E-20  mag=     6.0000

 total charge
# of ion       s       p       d       f       tot
    1        2.081   6.116   3.539   0.024  11.761
   24        2.081   6.116   3.501   0.024  11.722

 magnetization (x)
# of ion       s       p       d       f       tot
    1        0.011   0.016   2.680   0.000   2.707
   24        0.011   0.016   2.673   0.000   2.700
```

With the density held, and LDAUU = -0.2 and LDAUJ = -0.2:

```
DAV:   5    -0.241824760174E+03   -0.66670E-07   -0.66583E-07  3680   0.899E-03
DAV:   6    -0.241824760213E+03   -0.39223E-07   -0.39054E-07  3320   0.750E-03
   1 F= -.24182476E+03 E0= -.24182476E+03  d E =-.190667E-11  mag=     6.0000

 total charge
# of ion       s       p       d       f       tot
    1        2.081   6.116   3.465   0.024  11.687
   24        2.081   6.116   3.501   0.024  11.723

 magnetization (x)
# of ion       s       p       d       f       tot
    1        0.011   0.016   2.665   0.000   2.692
   24        0.011   0.016   2.673   0.000   2.700
```

Self-consistent, with LDAUU = 0.2 and LDAUJ = 0.2:

```
DAV:   9    -0.243232934672E+03   -0.16165E-06   -0.33179E-07  2888   0.819E-03    0.142E-03
DAV:  10    -0.243232934706E+03   -0.34153E-07   -0.28167E-07  2880   0.713E-03
   1 F= -.24323293E+03 E0= -.24323293E+03  d E =-.917735E-13  mag=     6.0000

spin component  1
  0.3920  0.1338  0.2466  0.0055 -0.0473
  0.1338  0.5364  0.1105  0.2802  0.0627
  0.2466  0.1105  0.6762 -0.1582 -0.0021
  0.0055  0.2802 -0.1582  0.6346 -0.0436
 -0.0473  0.0627 -0.0021 -0.0436  0.8751
spin component  2
  0.1321 -0.0253 -0.0460 -0.0045  0.0102
 -0.0253  0.1050 -0.0196 -0.0503 -0.0135
 -0.0460 -0.0196  0.0794  0.0247 -0.0002
 -0.0045 -0.0503  0.0247  0.0738  0.0101
  0.0102 -0.0135 -0.0002  0.0101  0.0353
```

The traces are 3.1143 + 0.4256 = 3.5399.

Self-consistent, with LDAUU = -0.2 and LDAUJ = -0.2:

```
DAV:   9    -0.241822466878E+03    0.93478E-07   -0.40157E-07  2992   0.854E-03    0.173E-03
DAV:  10    -0.241822466896E+03   -0.17779E-07   -0.37925E-07  3016   0.825E-03
   1 F= -.24182247E+03 E0= -.24182247E+03  d E =-.862076E-16  mag=     6.0000

spin component  1
  0.3864  0.1350  0.2488  0.0054 -0.0474
  0.1350  0.5330  0.1113  0.2823  0.0629
  0.2488  0.1113  0.6733 -0.1595 -0.0022
  0.0054  0.2823 -0.1595  0.6309 -0.0439
 -0.0474  0.0629 -0.0022 -0.0439  0.8738
spin component  2
  0.1289 -0.0247 -0.0449 -0.0043  0.0099
 -0.0247  0.1025 -0.0191 -0.0492 -0.0132
 -0.0449 -0.0191  0.0773  0.0241 -0.0001
 -0.0043 -0.0492  0.0241  0.0720  0.0098
  0.0099 -0.0132 -0.0001  0.0098  0.0344
```

The traces are 3.0974 + 0.4151 = 3.5125.

With the density held, and LDAUU = 0.4 and LDAUJ = -0.4:

```
DAV:   5    -0.243615375031E+03   -0.13594E-06   -0.13574E-06  3648   0.914E-03
DAV:   6    -0.243615375069E+03   -0.38413E-07   -0.38454E-07  3552   0.746E-03
   1 F= -.24361538E+03 E0= -.24361538E+03  d E =-.520041E-21  mag=     6.0000

 total charge
# of ion       s       p       d       f       tot
    1        2.081   6.116   3.519   0.024  11.740
   24        2.081   6.116   3.500   0.024  11.722

 magnetization (x)
# of ion       s       p       d       f       tot
    1        0.011   0.016   2.747   0.000   2.773
   24        0.011   0.016   2.672   0.000   2.699
```

With the density held, and LDAUU = -0.4 and LDAUJ = 0.4:

```
DAV:   5    -0.241467074818E+03   -0.16383E-06   -0.16380E-06  3840   0.922E-03
DAV:   6    -0.241467074858E+03   -0.39252E-07   -0.39206E-07  3592   0.741E-03
   1 F= -.24146707E+03 E0= -.24146707E+03  d E =-.158564E-28  mag=     6.0000

 total charge
# of ion       s       p       d       f       tot
    1        2.081   6.116   3.489   0.024  11.711
   24        2.081   6.116   3.502   0.024  11.723

 magnetization (x)
# of ion       s       p       d       f       tot
    1        0.011   0.016   2.598   0.000   2.626
   24        0.011   0.016   2.674   0.000   2.701
```

Self-consistent, with LDAUU = 0.4 and LDAUJ = -0.4:

```
DAV:   9    -0.243619533323E+03    0.31255E-06   -0.27884E-07  3448   0.796E-03    0.928E-04
DAV:  10    -0.243619533475E+03   -0.15227E-06   -0.19820E-07  3280   0.673E-03
   1 F= -.24361953E+03 E0= -.24361953E+03  d E =-.194059E-12  mag=     6.0000

spin component  1
  0.4069  0.1304  0.2403  0.0055 -0.0465
  0.1304  0.5454  0.1086  0.2741  0.0617
  0.2403  0.1086  0.6837 -0.1545 -0.0021
  0.0055  0.2741 -0.1545  0.6434 -0.0428
 -0.0465  0.0617 -0.0021 -0.0428  0.8776
spin component  2
  0.1168 -0.0224 -0.0405 -0.0037  0.0087
 -0.0224  0.0935 -0.0175 -0.0448 -0.0119
 -0.0405 -0.0175  0.0701  0.0221  0.0003
 -0.0037 -0.0448  0.0221  0.0656  0.0089
  0.0087 -0.0119  0.0003  0.0089  0.0314
```

The traces are 3.1570 + 0.3774 = 3.5344.

Self-consistent, with LDAUU = -0.4 and LDAUJ = 0.4:

```
DAV:   9    -0.241471872315E+03   -0.10363E-05   -0.36644E-07  3616   0.829E-03    0.121E-03
DAV:  10    -0.241471872309E+03    0.55970E-08   -0.20803E-07  3336   0.732E-03
   1 F= -.24147187E+03 E0= -.24147187E+03  d E =-.699861E-22  mag=     6.0000

spin component  1
  0.3719  0.1382  0.2548  0.0054 -0.0482
  0.1382  0.5240  0.1131  0.2880  0.0638
  0.2548  0.1131  0.6656 -0.1629 -0.0021
  0.0054  0.2880 -0.1629  0.6219 -0.0448
 -0.0482  0.0638 -0.0021 -0.0448  0.8706
spin component  2
  0.1457 -0.0278 -0.0509 -0.0052  0.0116
 -0.0278  0.1150 -0.0213 -0.0551 -0.0150
 -0.0509 -0.0213  0.0875  0.0269 -0.0007
 -0.0052 -0.0551  0.0269  0.0810  0.0111
  0.0116 -0.0150 -0.0007  0.0111  0.0387
```

The traces are 3.0540 + 0.4679 = 3.5219.

For shifts of ±0.4 eV, χ₀ = (3.578 − 3.430) / 0.8 = 0.18500 and χ = (3.5536 − 3.4989) / 0.8 = 0.06837 electrons per eV. So U = 1/χ − 1/χ₀ = 14.63 − 5.41 = 9.22 eV, which the rounding of the printed numbers leaves uncertain by 0.04.

The energy falls by Nα + χα²/2, so the last cycles' energies give the same quantities by another road: χ₀ = (2 × (-242.5263361) − (-243.9520902) − (-241.1303597)) / 0.4² = 0.18611, and χ = (2 × (-242.5263361) − (-243.9422770) − (-241.1213149)) / 0.4² = 0.06825. From these U = 9.28 eV.

For shifts of ±0.2 eV, χ₀ = (3.539 − 3.465) / 0.4 = 0.18500 and χ = (3.5399 − 3.5125) / 0.4 = 0.06850 electrons per eV. So U = 1/χ − 1/χ₀ = 14.60 − 5.41 = 9.19 eV, which the rounding of the printed numbers leaves uncertain by 0.07.

The energy falls by Nα + χα²/2, so the last cycles' energies give the same quantities by another road: χ₀ = (2 × (-242.5263361) − (-243.2353517) − (-241.8247602)) / 0.2² = 0.18599, and χ = (2 × (-242.5263361) − (-243.2329347) − (-241.8224669)) / 0.2² = 0.06824. From these U = 9.28 eV.

For Hund's J the two spins are counted apart. With the density held they are half the sum and half the difference of the charge and the moment.

| Run | Lowering of ↑ (eV) | Of ↓ (eV) | ↑ electrons | ↓ electrons |
| --- | --- | --- | --- | --- |
| bare | 0.4 | 0.4 | 3.1325 | 0.4455 |
| bare | -0.4 | -0.4 | 3.0440 | 0.3860 |
| bare | 0.4 | -0.4 | 3.1330 | 0.3860 |
| bare | -0.4 | 0.4 | 3.0435 | 0.4455 |
| screened | 0.4 | 0.4 | 3.1227 | 0.4309 |
| screened | -0.4 | -0.4 | 3.0891 | 0.4098 |
| screened | 0.4 | -0.4 | 3.1570 | 0.3774 |
| screened | -0.4 | 0.4 | 3.0540 | 0.4679 |

Half the sum of the two kinds of shift's slopes is the answer to ↑ alone, and half their difference that to ↓ alone. With a row for each spin that answers and a column for each that is shifted, χ₀ = [[0.1112, -0.0006], [0.0000, 0.0744]] and χ = [[0.0854, -0.0434], [-0.0434, 0.0697]]. Then f = χ⁻¹ − χ₀⁻¹ = [[8.13, 10.57], [10.65, 7.51]] eV, and J = (f↑↓ + f↓↑ − f↑↑ − f↓↓) / 4 = 1.39 eV. With no numerical error f↑↓ and f↓↑ would be equal. That formula weighs the two spins equally. Under opposite shifts they really change by a = 0.1288 and b = -0.1131 per eV, and with those weights J = −((f↑↑ − f↓↑)a + (f↑↓ − f↓↓)b) / (2(a − b)) = 1.38 eV. The latter is the one quoted, and moving the printed numbers at random by their rounding moves it by 0.017 eV.

#### Cr (atom 23), in a cell of 48 atoms

The cell is the primitive one repeated 2×1×1, which puts the shifted atom's nearest image 6.71 Å away, and the k-mesh is 2×3×2. The shifted atom is made a species of its own, so these outputs number the ions anew, with it as ion 1. Of the other Cr, ion 46 lies 5.41 Å from it, ion 47 lies 6.09 Å from it, ion 48 lies 5.41 Å from it.

The main lines of the ground state's input and its cycles, both from its last start if it needed several, the shell's occupation matrix for each spin, and the charges and moments:

```
ENCUT = 500
LASPH = True
LMAXMIX = 6
EDIFF = 9.600000000000001e-07
ISMEAR = 0
SIGMA = 0.03
ISPIN = 2
METAGGA = R2SCAN
LDAU = True
LDAUTYPE = 3
LDAUL = 2 -1 -1 -1 2
LDAUU = 0 0 0 0 0
LDAUJ = 0 0 0 0 0
ISTART = 0
ICHARG = 2
```

```
       N       E                     dE             d eps       ncg     rms          rms(c)
DAV:   1     0.705371659900E+04    0.70537E+04   -0.13648E+05  7656   0.162E+03
DAV:   2     0.106833950105E+04   -0.59854E+04   -0.57331E+04 11216   0.934E+02
DAV:   3    -0.365701057155E+03   -0.14340E+04   -0.13408E+04 13824   0.513E+02
DAV:   4    -0.635243714646E+03   -0.26954E+03   -0.26179E+03 13824   0.246E+02
DAV:   5    -0.675026768205E+03   -0.39783E+02   -0.38410E+02 13824   0.129E+02
DAV:   6    -0.683345626837E+03   -0.83189E+01   -0.78634E+01 13824   0.543E+01    0.794E+01
DAV:   7    -0.486779778254E+03    0.19657E+03   -0.15307E+02 12544   0.869E+01    0.340E+01
DAV:   8    -0.487669460524E+03   -0.88968E+00   -0.41490E+01 13392   0.381E+01    0.250E+01
DAV:   9    -0.484889697884E+03    0.27798E+01   -0.18239E+01 13256   0.210E+01    0.153E+01
DAV:  10    -0.484791827966E+03    0.97870E-01   -0.53042E+00 12888   0.113E+01    0.839E+00
DAV:  11    -0.484990271411E+03   -0.19844E+00   -0.89906E-01 12920   0.546E+00    0.261E+00
DAV:  12    -0.485041068389E+03   -0.50797E-01   -0.18529E-01 13392   0.315E+00    0.125E+00
DAV:  13    -0.485045889467E+03   -0.48211E-02   -0.22190E-02 13584   0.904E-01    0.984E-01
DAV:  14    -0.485053296991E+03   -0.74075E-02   -0.90819E-03 12128   0.412E-01    0.485E-01
DAV:  15    -0.485058099695E+03   -0.48027E-02   -0.66706E-03 12000   0.411E-01    0.116E-01
DAV:  16    -0.485058098277E+03    0.14176E-05   -0.73537E-04 12976   0.177E-01    0.734E-02
DAV:  17    -0.485058193801E+03   -0.95524E-04   -0.23273E-04 12984   0.659E-02    0.404E-02
DAV:  18    -0.485058188115E+03    0.56864E-05   -0.51277E-05 12712   0.431E-02    0.122E-02
DAV:  19    -0.485058182497E+03    0.56177E-05   -0.11575E-05 10128   0.213E-02    0.861E-03
DAV:  20    -0.485058176355E+03    0.61417E-05   -0.19612E-06  6152   0.141E-02    0.350E-03
DAV:  21    -0.485058174029E+03    0.23259E-05   -0.13736E-06  6064   0.123E-02    0.224E-03
DAV:  22    -0.485058173488E+03    0.54147E-06   -0.90270E-07  5952   0.112E-02
   1 F= -.48505817E+03 E0= -.48505817E+03  d E =-.204437E-78  mag=    11.9999
```

```
spin component  1
  0.3892  0.1344  0.2477  0.0054 -0.0474
  0.1344  0.5347  0.1109  0.2813  0.0628
  0.2477  0.1109  0.6748 -0.1588 -0.0021
  0.0054  0.2813 -0.1588  0.6327 -0.0438
 -0.0474  0.0628 -0.0021 -0.0438  0.8744
spin component  2
  0.1305 -0.0250 -0.0455 -0.0044  0.0101
 -0.0250  0.1037 -0.0193 -0.0497 -0.0134
 -0.0455 -0.0193  0.0783  0.0244 -0.0002
 -0.0044 -0.0497  0.0244  0.0729  0.0099
  0.0101 -0.0134 -0.0002  0.0099  0.0349
```

```
 total charge
# of ion       s       p       d       f       tot
    1        2.081   6.116   3.501   0.024  11.723
   46        2.081   6.116   3.501   0.024  11.723
   47        2.081   6.116   3.501   0.024  11.723
   48        2.081   6.116   3.501   0.024  11.723

 magnetization (x)
# of ion       s       p       d       f       tot
    1        0.011   0.016   2.673   0.000   2.700
   46        0.011   0.016   2.673   0.000   2.700
   47        0.011   0.016   2.673   0.000   2.700
   48        0.011   0.016   2.673   0.000   2.700
```

The two traces add to 3.1058 + 0.4203 = 3.5261 d electrons. The table of charges is a slightly different projection, and has 3.501. A run with the density held has this input, and a self-consistent one ICHARG = 1 in place of 11:

```
ENCUT = 500
LASPH = True
LMAXMIX = 6
EDIFF = 9.600000000000001e-07
ISMEAR = 0
SIGMA = 0.03
ISPIN = 2
METAGGA = R2SCAN
LDAU = True
LDAUTYPE = 3
LDAUL = 2 -1 -1 -1 2
LDAUU = 0.4 0.0 0.0 0.0 0.0
LDAUJ = 0.4 0.0 0.0 0.0 0.0
ISTART = 1
ICHARG = 11
```

With the density held, and LDAUU = 0 and LDAUJ = 0, which should give back the ground state:

```
DAV:   5    -0.485058173825E+03   -0.44813E-07   -0.44885E-07  5376   0.649E-03
DAV:   6    -0.485058173860E+03   -0.34976E-07   -0.35054E-07  5328   0.720E-03
   1 F= -.48505817E+03 E0= -.48505817E+03  d E =-.672781E-14  mag=    11.9999

 total charge
# of ion       s       p       d       f       tot
    1        2.081   6.116   3.501   0.024  11.723
   46        2.081   6.116   3.501   0.024  11.723
   47        2.081   6.116   3.501   0.024  11.723
   48        2.081   6.116   3.501   0.024  11.723

 magnetization (x)
# of ion       s       p       d       f       tot
    1        0.011   0.016   2.673   0.000   2.700
   46        0.011   0.016   2.673   0.000   2.700
   47        0.011   0.016   2.673   0.000   2.700
   48        0.011   0.016   2.673   0.000   2.700
```

With the density held, and LDAUU = 0.4 and LDAUJ = 0.4:

```
DAV:   5    -0.486483930799E+03   -0.22471E-06   -0.22501E-06  5832   0.146E-02
DAV:   6    -0.486483930955E+03   -0.15571E-06   -0.15540E-06  5736   0.102E-02
   1 F= -.48648393E+03 E0= -.48648393E+03  d E =-.779284E-15  mag=    11.9999

 total charge
# of ion       s       p       d       f       tot
    1        2.081   6.116   3.578   0.024  11.800
   46        2.081   6.116   3.501   0.024  11.723
   47        2.081   6.116   3.501   0.024  11.723
   48        2.081   6.116   3.500   0.024  11.722

 magnetization (x)
# of ion       s       p       d       f       tot
    1        0.011   0.016   2.687   0.000   2.714
   46        0.011   0.016   2.673   0.000   2.700
   47        0.011   0.016   2.673   0.000   2.700
   48        0.011   0.016   2.673   0.000   2.699
```

With the density held, and LDAUU = -0.4 and LDAUJ = -0.4:

```
DAV:   5    -0.483662196537E+03   -0.34861E-06   -0.34859E-06  5928   0.142E-02
DAV:   6    -0.483662196686E+03   -0.14914E-06   -0.14911E-06  5664   0.109E-02
   1 F= -.48366220E+03 E0= -.48366220E+03  d E =-.189323E-11  mag=    11.9999

 total charge
# of ion       s       p       d       f       tot
    1        2.081   6.116   3.430   0.024  11.652
   46        2.081   6.116   3.501   0.024  11.723
   47        2.081   6.116   3.501   0.024  11.723
   48        2.081   6.116   3.502   0.024  11.724

 magnetization (x)
# of ion       s       p       d       f       tot
    1        0.011   0.016   2.658   0.000   2.685
   46        0.011   0.016   2.673   0.000   2.700
   47        0.011   0.016   2.673   0.000   2.700
   48        0.011   0.016   2.673   0.000   2.700
```

Self-consistent, with LDAUU = 0.4 and LDAUJ = 0.4:

```
DAV:   9    -0.486474110513E+03    0.34039E-06   -0.95286E-07  5904   0.107E-02    0.305E-03
DAV:  10    -0.486474110399E+03    0.11472E-06   -0.10057E-06  5640   0.111E-02
   1 F= -.48647411E+03 E0= -.48647411E+03  d E =-.770885E-11  mag=    12.0000

spin component  1
  0.3948  0.1332  0.2455  0.0055 -0.0473
  0.1332  0.5381  0.1102  0.2791  0.0625
  0.2455  0.1102  0.6777 -0.1575 -0.0021
  0.0055  0.2791 -0.1575  0.6364 -0.0435
 -0.0473  0.0625 -0.0021 -0.0435  0.8757
spin component  2
  0.1337 -0.0255 -0.0465 -0.0046  0.0104
 -0.0255  0.1063 -0.0198 -0.0509 -0.0137
 -0.0465 -0.0198  0.0804  0.0249 -0.0003
 -0.0046 -0.0509  0.0249  0.0748  0.0102
  0.0104 -0.0137 -0.0003  0.0102  0.0358
```

The traces are 3.1227 + 0.4310 = 3.5537.

Self-consistent, with LDAUU = -0.4 and LDAUJ = -0.4:

```
DAV:   9    -0.483653154809E+03    0.10357E-05   -0.12362E-06  5976   0.129E-02    0.239E-03
DAV:  10    -0.483653154767E+03    0.41677E-07   -0.15081E-06  6224   0.101E-02
   1 F= -.48365315E+03 E0= -.48365315E+03  d E =-.286475E-35  mag=    12.0000

spin component  1
  0.3837  0.1356  0.2499  0.0054 -0.0475
  0.1356  0.5314  0.1116  0.2834  0.0631
  0.2499  0.1116  0.6718 -0.1602 -0.0022
  0.0054  0.2834 -0.1602  0.6291 -0.0441
 -0.0475  0.0631 -0.0022 -0.0441  0.8731
spin component  2
  0.1273 -0.0244 -0.0444 -0.0042  0.0098
 -0.0244  0.1012 -0.0189 -0.0486 -0.0130
 -0.0444 -0.0189  0.0763  0.0239 -0.0001
 -0.0042 -0.0486  0.0239  0.0712  0.0097
  0.0098 -0.0130 -0.0001  0.0097  0.0339
```

The traces are 3.0891 + 0.4099 = 3.4990.

With the density held, and LDAUU = 0.4 and LDAUJ = -0.4:

```
DAV:   5    -0.486147211032E+03   -0.21433E-06   -0.21359E-06  5832   0.139E-02
DAV:   6    -0.486147211177E+03   -0.14518E-06   -0.14568E-06  5624   0.105E-02
   1 F= -.48614721E+03 E0= -.48614721E+03  d E =-.436173E-15  mag=    11.9999

 total charge
# of ion       s       p       d       f       tot
    1        2.081   6.116   3.519   0.024  11.740
   46        2.081   6.116   3.501   0.024  11.723
   47        2.081   6.116   3.501   0.024  11.723
   48        2.081   6.116   3.501   0.024  11.723

 magnetization (x)
# of ion       s       p       d       f       tot
    1        0.011   0.016   2.747   0.000   2.773
   46        0.011   0.016   2.673   0.000   2.700
   47        0.011   0.016   2.673   0.000   2.700
   48        0.011   0.016   2.672   0.000   2.699
```

With the density held, and LDAUU = -0.4 and LDAUJ = 0.4:

```
DAV:   5    -0.483998916305E+03   -0.36010E-06   -0.36001E-06  5928   0.149E-02
DAV:   6    -0.483998916464E+03   -0.15866E-06   -0.15883E-06  5776   0.106E-02
   1 F= -.48399892E+03 E0= -.48399892E+03  d E =-.309152E-11  mag=    11.9999

 total charge
# of ion       s       p       d       f       tot
    1        2.081   6.116   3.489   0.024  11.711
   46        2.081   6.116   3.501   0.024  11.723
   47        2.081   6.116   3.501   0.024  11.723
   48        2.081   6.116   3.501   0.024  11.723

 magnetization (x)
# of ion       s       p       d       f       tot
    1        0.011   0.016   2.598   0.000   2.626
   46        0.011   0.016   2.673   0.000   2.700
   47        0.011   0.016   2.673   0.000   2.700
   48        0.011   0.016   2.674   0.000   2.700
```

Self-consistent, with LDAUU = 0.4 and LDAUJ = -0.4:

```
DAV:   9    -0.486151367911E+03    0.28336E-06   -0.61559E-07  5584   0.848E-03    0.913E-04
DAV:  10    -0.486151368039E+03   -0.12795E-06   -0.41819E-07  5448   0.723E-03
   1 F= -.48615137E+03 E0= -.48615137E+03  d E =-.569236E-11  mag=    12.0000

spin component  1
  0.4069  0.1304  0.2403  0.0055 -0.0465
  0.1304  0.5454  0.1085  0.2741  0.0617
  0.2403  0.1085  0.6837 -0.1545 -0.0021
  0.0055  0.2741 -0.1545  0.6433 -0.0428
 -0.0465  0.0617 -0.0021 -0.0428  0.8776
spin component  2
  0.1168 -0.0224 -0.0405 -0.0037  0.0087
 -0.0224  0.0935 -0.0175 -0.0448 -0.0119
 -0.0405 -0.0175  0.0701  0.0221  0.0003
 -0.0037 -0.0448  0.0221  0.0656  0.0089
  0.0087 -0.0119  0.0003  0.0089  0.0314
```

The traces are 3.1569 + 0.3774 = 3.5343.

Self-consistent, with LDAUU = -0.4 and LDAUJ = 0.4:

```
DAV:   9    -0.484003711203E+03   -0.96590E-06   -0.77555E-07  5840   0.887E-03    0.113E-03
DAV:  10    -0.484003711316E+03   -0.11348E-06   -0.49616E-07  5712   0.777E-03
   1 F= -.48400371E+03 E0= -.48400371E+03  d E =-.110530E-76  mag=    12.0000

spin component  1
  0.3719  0.1382  0.2548  0.0054 -0.0482
  0.1382  0.5240  0.1131  0.2880  0.0638
  0.2548  0.1131  0.6656 -0.1629 -0.0021
  0.0054  0.2880 -0.1629  0.6219 -0.0448
 -0.0482  0.0638 -0.0021 -0.0448  0.8706
spin component  2
  0.1457 -0.0278 -0.0509 -0.0052  0.0116
 -0.0278  0.1150 -0.0213 -0.0551 -0.0150
 -0.0509 -0.0213  0.0875  0.0269 -0.0007
 -0.0052 -0.0551  0.0269  0.0810  0.0111
  0.0116 -0.0150 -0.0007  0.0111  0.0387
```

The traces are 3.0540 + 0.4679 = 3.5219.

For shifts of ±0.4 eV, χ₀ = (3.578 − 3.430) / 0.8 = 0.18500 and χ = (3.5537 − 3.4990) / 0.8 = 0.06837 electrons per eV. So U = 1/χ − 1/χ₀ = 14.63 − 5.41 = 9.22 eV, which the rounding of the printed numbers leaves uncertain by 0.04.

The energy falls by Nα + χα²/2, so the last cycles' energies give the same quantities by another road: χ₀ = (2 × (-485.0581739) − (-486.4839310) − (-483.6621967)) / 0.4² = 0.18612, and χ = (2 × (-485.0581735) − (-486.4741104) − (-483.6531548)) / 0.4² = 0.06824. From these U = 9.28 eV.

For Hund's J the two spins are counted apart. With the density held they are half the sum and half the difference of the charge and the moment.

| Run | Lowering of ↑ (eV) | Of ↓ (eV) | ↑ electrons | ↓ electrons |
| --- | --- | --- | --- | --- |
| bare | 0.4 | 0.4 | 3.1325 | 0.4455 |
| bare | -0.4 | -0.4 | 3.0440 | 0.3860 |
| bare | 0.4 | -0.4 | 3.1330 | 0.3860 |
| bare | -0.4 | 0.4 | 3.0435 | 0.4455 |
| screened | 0.4 | 0.4 | 3.1227 | 0.4310 |
| screened | -0.4 | -0.4 | 3.0891 | 0.4099 |
| screened | 0.4 | -0.4 | 3.1569 | 0.3774 |
| screened | -0.4 | 0.4 | 3.0540 | 0.4679 |

Half the sum of the two kinds of shift's slopes is the answer to ↑ alone, and half their difference that to ↓ alone. With a row for each spin that answers and a column for each that is shifted, χ₀ = [[0.1112, -0.0006], [0.0000, 0.0744]] and χ = [[0.0853, -0.0433], [-0.0434, 0.0697]]. Then f = χ⁻¹ − χ₀⁻¹ = [[8.14, 10.56], [10.65, 7.51]] eV, and J = (f↑↓ + f↓↑ − f↑↑ − f↓↓) / 4 = 1.39 eV. With no numerical error f↑↓ and f↓↑ would be equal. That formula weighs the two spins equally. Under opposite shifts they really change by a = 0.1286 and b = -0.1131 per eV, and with those weights J = −((f↑↑ − f↓↑)a + (f↑↓ − f↓↓)b) / (2(a − b)) = 1.38 eV. The latter is the one quoted, and moving the printed numbers at random by their rounding moves it by 0.017 eV.

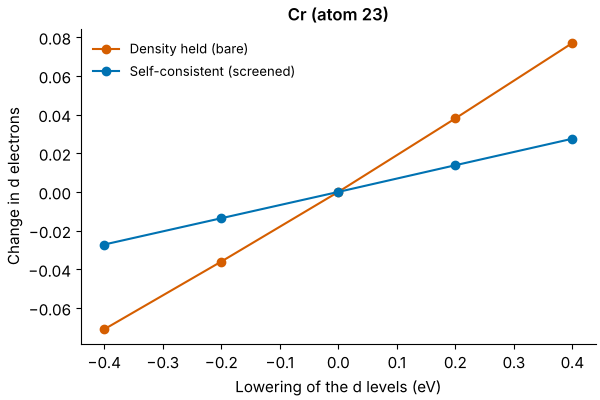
The electrons that one atom's shell gains as its levels are lowered, in the cell of 24 atoms. U is the inverse slope of the screened line less that of the bare one.

#### Results of the linear response

Cr (atom 23) has U = 9.22 eV in the cell of 48 atoms, from the counts. Its errors are 0.04 eV from the printed digits, 0.06 eV from the difference between counts and energies, 0.00 eV from halving the shift (by the energies), 0.00 eV from the change from the smaller cell, or 0.07 eV in quadrature. Its J is 1.38 ± 0.02 eV, with 0.02 from the printed digits, 0.01 from the weighting of the spins, 0.00 from the cell.

### The U that is adopted

All of this crystal's polymorphs share one U for each element, so that their results can be compared. It was fixed on polymorph S2, and is rounded to 0.1 eV. Cr takes the U that matches HSE06's moment, since a d shell's sharing of electrons with its neighbours sets bond lengths and magnetic couplings.

| Element | U (eV) | Fixed by |
| --- | --- | --- |
| Cr | 2.2 | HSE06's moment |


```
```

### Limits

The open shells' moments start parallel. That need not be the lowest spin order, so gaps in another order or on another k-mesh will differ. There is no spin–orbit coupling, and the atoms are held where r²SCAN+rVV10 put them. The runs leave out rVV10. A U belongs to the projectors on which it acts, here those of VASP's Cr_sv_GW, and doesn't carry over to another code or another PAW file. Only the atoms named were shifted. Any other kind of site may answer differently, which the errors leave out. A matched U is a fit to HSE06, and the linear response's is a curvature of r²SCAN's energy, so the two need not agree, and neither's error covers their difference.

## Elastic constants of K3CrB2O6, polymorph S2

The elastic tensor says how hard the crystal is to deform in each way, and so whether it is mechanically stable, how stiff a polycrystal or a film of it would be, and how fast sound travels in it. It is found here by straining the cell a little, relaxing the atoms and reading the stress.

### The set-up

The calculations are in VASP, with the projector augmented-wave method, plane waves up to 600 eV and r²SCAN+rVV10 with a Hubbard U of 2.2 eV on Cr's d shell (fitted to HSE06's moment). The cell has 24 atoms, and its k-mesh is 3×3×2, centred on Γ. There is no spin–orbit coupling. Every distorted cell keeps that mesh and the same Fourier grids, of which the finer is 90×100×144, so that the errors of the grids cancel between cells. VASP calculates one fixed geometry at a time, which is called a point, and a quasi-Newton optimiser outside it moves the atoms between points, with a first guess at the curvatures that it corrects as it goes. The U comes from a separate calculation on this compound, and is held fixed as the cell is strained. No error bar here covers its uncertainty. The spins are parallel, since no other order had been established for this structure in a cell of this size. The cell's moment is 6.00 μB, and the moments within the atoms' spheres are 2.50, 2.50 μB on Cr.

The U and these settings move the minimum a little, so the cell was relaxed again, from where an earlier relaxation had ended, and then the atoms alone. The points' volumes were 321.23, 327.69, 322.52, 322.56, 322.40, 321.88, 322.13, 320.49, 320.42, 320.34, 320.34, 320.34, 320.34, 320.34, 320.34, 320.34 and 320.34 Å³. The second is a deliberate change, which tests the stress against the energy. A soft crystal's stress depends strongly on where its atoms sit, so the limit on forces is 3 meV/Å, or 6 after eight points. VASP's input for the last of these points was:

```
ENCUT = 600
PREC = Normal
LASPH = True
GGA_COMPAT = False
LMAXMIX = 6
LREAL = False
ISIF = 2
ALGO = Normal
EDIFF = 1.2e-06
NELM = 100
NELMIN = 14
NBANDS = 108
ISMEAR = 0
SIGMA = 0.03
NGXF = 90
NGYF = 100
NGZF = 144
NGX = 40
NGY = 48
NGZ = 60
AMIX = 0.2
AMIX_MAG = 0.6
BMIX_MAG = 0.3
AMIN = 0.03
ISPIN = 2
MAGMOM = 0.0 0.0 0.0 0.0 0.0 0.0 0.0 0.0 0.0 0.0 0.0 0.0 0.0 0.0 0.0 0.0 0.0 0.0 0.0 0.0 0.0 0.0 2.697 2.697
LDAU = True
LDAUTYPE = 2
LDAUL = -1 -1 -1 2
LDAUU = 0.0 0.0 0.0 2.2
LDAUJ = 0 0 0 0
METAGGA = R2SCAN
LUSE_VDW = True
IVDW_NL = 2
BPARAM = 11.95
CPARAM = 0.0093
```

At the first point the electrons settled in these cycles, whose columns are the step, the energy in eV, its change, the change of the band energy, the number of evaluations, and the residuals of the orbitals and of the density:

```
DAV:   1     0.381939631189E+04    0.38194E+04   -0.74993E+04  4672   0.187E+03
DAV:   2     0.518491983542E+03   -0.33009E+04   -0.31840E+04  7380   0.102E+03
DAV:   3    -0.218560019910E+03   -0.73705E+03   -0.70027E+03  8628   0.477E+02
DAV:   4    -0.323246005611E+03   -0.10469E+03   -0.10215E+03  8640   0.188E+02
DAV:   5    -0.333837187434E+03   -0.10591E+02   -0.10207E+02  8640   0.728E+01
DAV:   6    -0.335588936589E+03   -0.17517E+01   -0.16735E+01  8640   0.237E+01    0.560E+01
DAV:   7    -0.233448811982E+03    0.10214E+03   -0.22264E+02  8160   0.850E+01    0.260E+01
DAV:   8    -0.236118795600E+03   -0.26700E+01   -0.18073E+01  8264   0.370E+01    0.192E+01
DAV:   9    -0.235400287062E+03    0.71851E+00   -0.96959E+00  8064   0.236E+01    0.109E+01
DAV:  10    -0.235495902890E+03   -0.95616E-01   -0.19875E+00  8376   0.824E+00    0.592E+00
DAV:  11    -0.235572163299E+03   -0.76260E-01   -0.32700E-01  8112   0.447E+00    0.230E+00
DAV:  12    -0.235619445614E+03   -0.47282E-01   -0.77626E-02  8344   0.336E+00    0.901E-01
DAV:  13    -0.235621239842E+03   -0.17942E-02   -0.14758E-02  8040   0.101E+00    0.698E-01
DAV:  14    -0.235626246373E+03   -0.50065E-02   -0.86996E-03  7792   0.597E-01    0.265E-01
DAV:  15    -0.235627089310E+03   -0.84294E-03   -0.29071E-03  7712   0.390E-01    0.709E-02
DAV:  16    -0.235627200246E+03   -0.11094E-03   -0.33358E-04  8544   0.177E-01    0.508E-02
DAV:  17    -0.235627205079E+03   -0.48324E-05   -0.77319E-05  7832   0.670E-02    0.308E-02
DAV:  18    -0.235627216379E+03   -0.11300E-04   -0.35329E-05  7832   0.494E-02    0.142E-02
DAV:  19    -0.235627218223E+03   -0.18448E-05   -0.54620E-06  5168   0.222E-02    0.769E-03
DAV:  20    -0.235627217540E+03    0.68326E-06   -0.31747E-06  4288   0.206E-02
```

For each point the next listing has VASP's last cycle, its energy in eV and its stress, and then the largest force. The stress is in kbar, in the order xx, yy, zz, xy, yz, zx, and is positive in compression. Below, stresses are multiplied by −0.1, to be in GPa and positive in tension, and are put in the order xx, yy, zz, yz, xz, xy.

```
point 1
DAV:  20    -0.235627217540E+03    0.68326E-06   -0.31747E-06  4288   0.206E-02
   1 F= -.23562722E+03 E0= -.23562722E+03  d E =-.378054E-39  mag=     6.0001
  in kB       0.32315     1.44250     0.86607    -0.00000     0.00000    -0.13710
  largest force 121.6 meV/Å
point 2
DAV:  13    -0.235613543378E+03   -0.80884E-06   -0.32965E-06  3704   0.228E-02
   1 F= -.23561354E+03 E0= -.23561354E+03  d E =-.339185E-49  mag=     6.0000
  in kB     -12.03607   -11.44003   -11.65394    -0.00000    -0.00000    -0.16414
  largest force 115.6 meV/Å
point 3
DAV:  13    -0.235632561661E+03   -0.10007E-05   -0.36383E-06  3968   0.222E-02
   1 F= -.23563256E+03 E0= -.23563256E+03  d E =-.290800E-62  mag=     6.0000
  in kB      -3.40350    -3.41949    -3.33973     0.00000    -0.00000     0.07415
  largest force 16.6 meV/Å
point 4
DAV:  14    -0.235634231884E+03    0.11385E-06   -0.17979E-06  3184   0.157E-02
   1 F= -.23563423E+03 E0= -.23563423E+03  d E =-.747942E-58  mag=     6.0000
  in kB      -3.83287    -4.43046    -4.29846    -0.00000    -0.00000     0.08754
  largest force 21.5 meV/Å
point 5
DAV:  15    -0.235641443600E+03    0.49527E-06   -0.11669E-05  6040   0.274E-02
   1 F= -.23564144E+03 E0= -.23564144E+03  d E =-.164807E-64  mag=     6.0000
  in kB      -5.38662    -8.14475    -7.60599     0.00000    -0.00000    -0.18278
  largest force 82.2 meV/Å
point 6
DAV:  16    -0.235625869271E+03    0.38654E-07   -0.30677E-06  3472   0.254E-02
   1 F= -.23562587E+03 E0= -.23562587E+03  d E =-.613140E-11  mag=     6.0000
  in kB      -9.39859   -16.82782   -14.69443    -0.00000    -0.00000    -1.51724
  largest force 231.8 meV/Å
point 7
DAV:  15    -0.235645523781E+03    0.11125E-05   -0.30303E-06  3792   0.202E-02
   1 F= -.23564552E+03 E0= -.23564552E+03  d E =-.238021E-56  mag=     6.0000
  in kB      -5.55048    -8.01727    -7.64485     0.00000    -0.00000    -0.24861
  largest force 81.5 meV/Å
point 8
DAV:  17    -0.235651390002E+03   -0.42002E-06   -0.67068E-06  4976   0.178E-02
   1 F= -.23565139E+03 E0= -.23565139E+03  d E =-.491480E-65  mag=     6.0000
  in kB      -5.70947    -8.39223    -7.04910    -0.00000    -0.00000    -0.51477
  largest force 92.3 meV/Å
point 9
DAV:  13    -0.235653467598E+03   -0.42213E-06   -0.31788E-06  3112   0.237E-02
   1 F= -.23565347E+03 E0= -.23565347E+03  d E =-.178743E-59  mag=     6.0000
  in kB      -3.71774    -4.62237    -4.71674    -0.00000    -0.00000    -0.04421
  largest force 29.6 meV/Å
point 10
DAV:   8    -0.235654004828E+03   -0.49658E-06   -0.28355E-06  4096   0.216E-02
   1 F= -.23565400E+03 E0= -.23565400E+03  d E =-.372119E-55  mag=     6.0000
  in kB      -3.95609    -4.04955    -4.00123    -0.00000    -0.00000    -0.03147
  largest force 10.7 meV/Å
point 11
DAV:   5    -0.235654009970E+03   -0.13729E-06   -0.44217E-07  2880   0.120E-02
   1 F= -.23565401E+03 E0= -.23565401E+03  d E =-.868575E-55  mag=     6.0000
  in kB      -3.99824    -4.06789    -4.04918    -0.00000    -0.00000    -0.06332
  largest force 9.0 meV/Å
point 12
DAV:   8    -0.235654000848E+03    0.72442E-06   -0.15306E-06  3648   0.217E-02
   1 F= -.23565400E+03 E0= -.23565400E+03  d E =-.721241E-55  mag=     6.0000
  in kB      -4.00719    -4.53962    -4.28199     0.00000    -0.00000     0.09451
  largest force 7.8 meV/Å
point 13
DAV:  15    -0.235649255700E+03    0.98895E-07   -0.46573E-06  3880   0.219E-02
   1 F= -.23564926E+03 E0= -.23564926E+03  d E =-.139643E-61  mag=     6.0000
  in kB      -3.96658    -7.99250    -6.23104     0.00000    -0.00000     1.11347
  largest force 47.6 meV/Å
point 14
DAV:  14    -0.235653934970E+03    0.91439E-07   -0.32490E-06  3528   0.212E-02
   1 F= -.23565393E+03 E0= -.23565393E+03  d E =-.416041E-53  mag=     6.0000
  in kB      -3.76599    -4.63659    -4.26791     0.00000    -0.00000     0.28502
  largest force 8.2 meV/Å
point 15
DAV:  14    -0.235654005478E+03   -0.13226E-07   -0.23300E-07  2816   0.706E-03
   1 F= -.23565401E+03 E0= -.23565401E+03  d E =-.635266E-52  mag=     6.0000
  in kB      -3.76444    -4.38627    -4.11955     0.00000    -0.00000     0.19056
  largest force 4.4 meV/Å
point 16
DAV:  14    -0.235654010775E+03   -0.10048E-07   -0.98583E-08  2400   0.529E-03
   1 F= -.23565401E+03 E0= -.23565401E+03  d E =-.200575E-51  mag=     6.0000
  in kB      -3.81965    -4.47912    -4.17757     0.00000    -0.00000     0.17123
  largest force 2.6 meV/Å
point 17
DAV:  14    -0.235654010844E+03   -0.34761E-08   -0.90298E-09  2400   0.154E-03
   1 F= -.23565401E+03 E0= -.23565401E+03  d E =-.113914E-50  mag=     6.0000
  in kB      -3.81625    -4.47378    -4.17612     0.00000    -0.00000     0.17143
  largest force 2.4 meV/Å
```

The last point's cell, and its atoms' positions in Å and forces in eV/Å, follow. The atoms are in the order 4 B, 12 O, 6 K and 2 Cr.

```
  volume of cell :      320.34
      direct lattice vectors                 reciprocal lattice vectors
     6.097678081  0.000000000  0.081602433     0.162957354  0.058128569  0.077675542
    -2.892748549  0.000000000  6.068765482    -0.002191173  0.000000000  0.163733710
     3.048839041 -8.601622390  0.040801217    -0.000000000 -0.116257138  0.000000000

 POSITION                                       TOTAL-FORCE (eV/Angst)
 -----------------------------------------------------------------------------------
      2.81273     -0.28542      6.10413         0.001347      0.000214     -0.000095
      7.30794     -8.31620      3.11055         0.001347     -0.000214     -0.000095
      2.01490     -4.18873      2.56582         0.000234      0.000523      0.000903
      3.61737     -4.41289      5.64101         0.000234     -0.000523      0.000903
      2.19138     -7.35293      3.27478         0.001056     -0.001874     -0.000575
      3.85308     -5.66820      6.11721        -0.001362      0.001075      0.001041
      2.25062     -2.93343      3.04202        -0.001362     -0.001075      0.001041
      0.58891     -1.24869      0.19959         0.001056      0.001874     -0.000575
      0.84993     -4.91141      2.76328        -0.001342     -0.001400      0.001420
      6.36160     -7.87034      2.19269        -0.000438      0.000074     -0.000678
      2.45239     -3.69021      5.83846        -0.001342      0.001400      0.001420
      1.86638     -0.73128      5.18627        -0.000438     -0.000074     -0.000678
      2.90805     -4.85711      1.72964         0.000551     -0.000411      0.000298
      2.72943     -7.64637      0.54415        -0.001364      0.001012     -0.000834
      4.51051     -3.74452      4.80482         0.000551      0.000411      0.000298
      4.33190     -0.95525      3.61933        -0.001364     -0.001012     -0.000834
      1.06679     -0.60477      2.69512         0.000114      0.000118      0.000544
      0.70267     -5.49774      5.31084         0.000924      0.000915      0.000233
      4.56509     -6.14065      3.30965         0.001563     -0.001422     -0.000992
      2.66925     -7.99685      5.77031         0.000114     -0.000118      0.000544
      5.19789     -3.10389      2.31726         0.000924     -0.000915      0.000233
      2.96262     -2.46098      0.23447         0.001563      0.001422     -0.000992
      3.17642     -2.21820      4.70147        -0.001284     -0.000664     -0.001264
      1.57395     -6.38342      1.62628        -0.001284      0.000664     -0.001264
 -----------------------------------------------------------------------------------
    total drift:                                0.007079     -0.000070      0.001097
```

This is the unstrained structure of polymorph S2. Reduced by its symmetry, with the conventional cell in Å and degrees and one atom of each site, it is:

```
Cc; a 6.098, b 17.203, c 6.723, α 90.0, β 114.7, γ 90.0
K 4a 0.117 0.465 0.561
K 4a 0.973 0.180 0.132
K 4a 0.499 0.143 0.468
Cr 4a 0.617 0.371 0.237
B 4a 0.568 0.483 0.007
B 4a 0.972 0.257 0.584
O 4a 0.889 0.073 0.469
O 4a 0.397 0.171 0.007
O 4a 0.147 0.215 0.549
O 4a 0.293 0.043 0.655
O 4a 0.892 0.218 0.723
O 4a 0.013 0.056 0.917
K has 6 or 7 O at 2.57–3.04 Å; Cr has 6 O at 2.00–2.04 Å; B has 3 O at 1.36–1.40 Å.
```

Tensors and directions refer to the frame that has y along b. In it the conventional cell's vectors, in Å, are:

```
a = -6.0977 0.0000 -0.0816
b = 0.0000 17.2032 0.0000
c = 2.8927 0.0000 -6.0688
```

### The strained cells

Hooke's law in Voigt's notation is σ = C ε, where the indices 1 to 6 stand for xx, yy, zz, yz, xz and xy, and a shear is the engineering strain, twice the tensor's entry. The symmetry of this cell leaves 13 independent constants. Each strain gives six stresses, and 4 strains fix them all. Each is taken with both signs, and half the difference of the two stresses is used, which cancels the stress at rest and the term of second order. In each run the first point has the atoms carried along by the strain, and the later ones relax them at a fixed cell. The last geometry is calculated again, from its own orbitals, since the stress settles later than the energy. The forces' change between such repeats is their noise, and can take them a little over the limit.

Strain 1 is ε₁ = 1%.

```
point 1
DAV:  20    -0.235634289987E+03    0.74120E-07   -0.80704E-07  3840   0.176E-02
   1 F= -.23563429E+03 E0= -.23563429E+03  d E =-.818207E-15  mag=     6.0001
  in kB     -22.82947   -11.76105   -10.43872     0.00000    -0.00000     0.21861
  largest force 366.4 meV/Å
point 2
DAV:  10    -0.235644670728E+03    0.10558E-06   -0.19210E-06  3936   0.225E-02
   1 F= -.23564467E+03 E0= -.23564467E+03  d E =-.377466E-59  mag=     6.0000
  in kB     -12.22423    -8.64905    -7.71916     0.00000    -0.00000     0.15979
  largest force 10.3 meV/Å
point 3
DAV:   6    -0.235644685492E+03    0.31749E-06   -0.67582E-06  5488   0.199E-02
   1 F= -.23564469E+03 E0= -.23564469E+03  d E =-.193870E-49  mag=     6.0000
  in kB     -12.41620    -8.51230    -7.77309     0.00000    -0.00000     0.14740
  largest force 5.7 meV/Å
point 4
DAV:   6    -0.235644672150E+03    0.55617E-06   -0.44399E-06  4584   0.180E-02
   1 F= -.23564467E+03 E0= -.23564467E+03  d E =-.104317E-45  mag=     6.0000
  in kB     -12.65372    -8.49319    -7.81459     0.00000    -0.00000     0.16903
  largest force 4.5 meV/Å
point 5
DAV:  14    -0.235644685445E+03   -0.58881E-08   -0.13317E-07  2848   0.606E-03
   1 F= -.23564469E+03 E0= -.23564469E+03  d E =-.359865E-42  mag=     6.0000
  in kB     -12.65167    -8.70699    -7.88022     0.00000    -0.00000     0.21846
  largest force 3.0 meV/Å
point 6
DAV:  14    -0.235644693339E+03   -0.22179E-07   -0.98407E-08  2592   0.542E-03
   1 F= -.23564469E+03 E0= -.23564469E+03  d E =-.225604E-40  mag=     6.0000
  in kB     -12.47532    -8.67777    -7.82597     0.00000    -0.00000     0.15869
  largest force 3.3 meV/Å
point 7
DAV:  14    -0.235644694376E+03   -0.11794E-07   -0.12245E-07  2472   0.578E-03
   1 F= -.23564469E+03 E0= -.23564469E+03  d E =-.296315E-39  mag=     6.0000
  in kB     -12.55882    -8.69206    -7.85705     0.00000    -0.00000     0.17644
  largest force 1.4 meV/Å
point 8
DAV:  14    -0.235644694391E+03   -0.54933E-09   -0.10469E-08  2400   0.166E-03
   1 F= -.23564469E+03 E0= -.23564469E+03  d E =-.275867E-38  mag=     6.0000
  in kB     -12.55892    -8.69308    -7.85507     0.00000    -0.00000     0.17827
  largest force 0.7 meV/Å
```

The last point's cell, positions and forces are:

```
  volume of cell :      323.54
      direct lattice vectors                 reciprocal lattice vectors
     6.158654900 -0.000000018  0.081602400     0.161343915  0.058128568  0.077675541
    -2.921676000  0.000000008  6.068765500    -0.002169478  0.000000000  0.163733710
     3.079327425 -8.601622409  0.040801200    -0.000000000 -0.116257138  0.000000000

 POSITION                                       TOTAL-FORCE (eV/Angst)
 -----------------------------------------------------------------------------------
      2.84260     -0.28370      6.10481        -0.000006     -0.000364     -0.000259
      7.38277     -8.31792      3.11123        -0.000006      0.000364     -0.000259
      2.03304     -4.18598      2.56704         0.000037     -0.000326     -0.000193
      3.65153     -4.41564      5.64222         0.000037      0.000326     -0.000193
      2.21214     -7.35925      3.27186         0.000223     -0.000049      0.000275
      3.89199     -5.66976      6.12005        -0.000049     -0.000354     -0.000010
      2.27350     -2.93187      3.04486        -0.000049      0.000354     -0.000010
      0.59365     -1.24237      0.19668         0.000223      0.000049      0.000275
      0.86519     -4.90624      2.76376        -0.000203      0.000495      0.000181
      6.43277     -7.86578      2.19852         0.000046     -0.000369      0.000439
      2.48368     -3.69538      5.83894        -0.000203     -0.000495      0.000181
      1.89261     -0.73585      5.19210         0.000046      0.000369      0.000439
      2.92540     -4.85664      1.73032        -0.000075      0.000360     -0.000084
      2.75163     -7.64357      0.54411         0.000108      0.000030      0.000134
      4.54389     -3.74498      4.80550        -0.000075     -0.000360     -0.000084
      4.37012     -0.95805      3.61929         0.000108     -0.000030      0.000134
      1.08387     -0.60129      2.69560         0.000316      0.000300     -0.000095
      0.71044     -5.49801      5.31109        -0.000098     -0.000597     -0.000189
      4.60754     -6.13495      3.29900        -0.000185      0.000398     -0.000494
      2.70236     -8.00033      5.77078         0.000316     -0.000300     -0.000095
      5.25061     -3.10361      2.31751        -0.000098      0.000597     -0.000189
      2.98906     -2.46667      0.22382        -0.000185     -0.000398     -0.000494
      3.20775     -2.21874      4.70262        -0.000115     -0.000130      0.000294
      1.58926     -6.38288      1.62744        -0.000115      0.000130      0.000294
 -----------------------------------------------------------------------------------
    total drift:                                0.003532     -0.000030      0.003311
```

Strain 1 reversed is ε₁ = −1%.

```
point 1
DAV:  21    -0.235634543226E+03    0.64978E-06   -0.14470E-06  3680   0.172E-02
   1 F= -.23563454E+03 E0= -.23563454E+03  d E =-.136439E-55  mag=     6.0000
  in kB      16.21110     3.37522     2.50649    -0.00000    -0.00000     0.03855
  largest force 396.4 meV/Å
point 2
DAV:  10    -0.235645220095E+03    0.62183E-06   -0.34980E-06  4312   0.271E-02
   1 F= -.23564522E+03 E0= -.23564522E+03  d E =-.160354E-23  mag=     6.0000
  in kB       5.38163     1.02806    -0.01950    -0.00000     0.00000    -0.17300
  largest force 21.2 meV/Å
point 3
DAV:   7    -0.235645235770E+03   -0.88003E-06   -0.41939E-06  4888   0.202E-02
   1 F= -.23564524E+03 E0= -.23564524E+03  d E =-.182499E-11  mag=     6.0000
  in kB       5.23175     1.26274     0.18494    -0.00000     0.00000    -0.21472
  largest force 6.0 meV/Å
point 4
DAV:   7    -0.235645258131E+03   -0.33172E-06   -0.12185E-06  3464   0.126E-02
   1 F= -.23564526E+03 E0= -.23564526E+03  d E =-.524695E-16  mag=     6.0000
  in kB       5.34969     1.23238     0.22111    -0.00000     0.00000    -0.18361
  largest force 4.5 meV/Å
point 5
DAV:  14    -0.235645226078E+03   -0.92723E-07   -0.61990E-07  2856   0.111E-02
   1 F= -.23564523E+03 E0= -.23564523E+03  d E =-.786521E-13  mag=     6.0000
  in kB       5.61664     0.87690     0.12773    -0.00000     0.00000    -0.09638
  largest force 9.1 meV/Å
point 6
DAV:  14    -0.235645266178E+03   -0.20580E-07   -0.24424E-07  2632   0.732E-03
   1 F= -.23564527E+03 E0= -.23564527E+03  d E =-.553511E-12  mag=     6.0000
  in kB       5.47230     1.05444     0.13387    -0.00000     0.00000    -0.14208
  largest force 2.5 meV/Å
point 7
DAV:  14    -0.235645258455E+03   -0.14554E-07   -0.13749E-07  2656   0.580E-03
   1 F= -.23564526E+03 E0= -.23564526E+03  d E =-.141185E-11  mag=     6.0000
  in kB       5.46416     0.83851     0.01221    -0.00000     0.00000    -0.07540
  largest force 2.6 meV/Å
point 8
DAV:  14    -0.235645265236E+03   -0.22774E-07   -0.13441E-07  2400   0.624E-03
   1 F= -.23564527E+03 E0= -.23564527E+03  d E =-.456722E-11  mag=     6.0000
  in kB       5.45644     0.96944     0.07488    -0.00000     0.00000    -0.12311
  largest force 1.1 meV/Å
point 9
DAV:  14    -0.235645265287E+03   -0.41200E-08   -0.15615E-08  2400   0.191E-03
   1 F= -.23564527E+03 E0= -.23564527E+03  d E =-.101089E-10  mag=     6.0000
  in kB       5.45281     0.96743     0.07263    -0.00000     0.00000    -0.12190
  largest force 0.8 meV/Å
```

The last point's cell, positions and forces are:

```
  volume of cell :      317.13
      direct lattice vectors                 reciprocal lattice vectors
     6.036701300 -0.000000018  0.081602400     0.164603389  0.058128568  0.077675541
    -2.863821000  0.000000008  6.068765500    -0.002213305  0.000000000  0.163733710
     3.018350625 -8.601622409  0.040801200    -0.000000000 -0.116257138  0.000000000

 POSITION                                       TOTAL-FORCE (eV/Angst)
 -----------------------------------------------------------------------------------
      2.78233     -0.28385      6.09868         0.000030      0.000048     -0.000053
      7.23259     -8.31777      3.10510         0.000030     -0.000048     -0.000053
      1.99665     -4.19467      2.56793        -0.000183     -0.000079      0.000148
      3.58309     -4.40695      5.64311        -0.000183      0.000079      0.000148
      2.17177     -7.35214      3.27328         0.000226      0.000405      0.000387
      3.81096     -5.66386      6.11742        -0.000682     -0.000306      0.000361
      2.22452     -2.93776      3.04224        -0.000682      0.000306      0.000361
      0.58533     -1.24948      0.19809         0.000226     -0.000405      0.000387
      0.83557     -4.92131      2.76669        -0.000314     -0.000431      0.000121
      6.28998     -7.87592      2.18312         0.000044      0.000179     -0.000241
      2.42201     -3.68031      5.84188        -0.000314      0.000431      0.000121
      1.83972     -0.72571      5.17670         0.000044     -0.000179     -0.000241
      2.89136     -4.85921      1.73218         0.000554     -0.000106     -0.000015
      2.70450     -7.64519      0.53749         0.000343      0.000060     -0.000128
      4.47780     -3.74241      4.80737         0.000554      0.000106     -0.000015
      4.29094     -0.95643      3.61267         0.000343     -0.000060     -0.000128
      1.05030     -0.61086      2.69156        -0.000072      0.000122      0.000098
      0.69761     -5.49292      5.31469         0.000097     -0.000133      0.000096
      4.52395     -6.15062      3.32611        -0.000099      0.000098     -0.000395
      2.63674     -7.99077      5.76674        -0.000072     -0.000122      0.000098
      5.14787     -3.10870      2.32111         0.000097      0.000133      0.000096
      2.93751     -2.45100      0.25093        -0.000099     -0.000098     -0.000395
      3.14476     -2.21680      4.69961         0.000059      0.000284     -0.000379
      1.55832     -6.38483      1.62443         0.000059     -0.000284     -0.000379
 -----------------------------------------------------------------------------------
    total drift:                                0.005987     -0.000038      0.000775
```

Strain 2 is ε₂ = 1%.

```
point 1
DAV:  20    -0.235623439761E+03   -0.78453E-08   -0.69821E-07  3840   0.158E-02
   1 F= -.23562344E+03 E0= -.23562344E+03  d E =-.176043E-36  mag=     6.0001
  in kB     -11.10103   -33.03082   -10.91642    -0.00000     0.00000    -0.00936
  largest force 382.3 meV/Å
point 2
DAV:  15    -0.235642040472E+03    0.20646E-06   -0.25041E-06  3296   0.226E-02
   1 F= -.23564204E+03 E0= -.23564204E+03  d E =-.110813E-78  mag=     6.0000
  in kB      -9.00981   -14.75938    -7.67315    -0.00000     0.00000    -1.62973
  largest force 31.7 meV/Å
point 3
DAV:  10    -0.235642249497E+03   -0.16371E-06   -0.30249E-06  3616   0.178E-02
   1 F= -.23564225E+03 E0= -.23564225E+03  d E =-.633533E-15  mag=     6.0000
  in kB      -8.47337   -14.89389    -7.21295    -0.00000     0.00000    -1.30832
  largest force 13.3 meV/Å
point 4
DAV:   7    -0.235642266639E+03    0.26772E-06   -0.99245E-06  6536   0.259E-02
   1 F= -.23564227E+03 E0= -.23564227E+03  d E =-.742733E-11  mag=     6.0000
  in kB      -8.57753   -14.67658    -7.25839    -0.00000     0.00000    -1.46956
  largest force 5.2 meV/Å
point 5
DAV:  14    -0.235640316713E+03   -0.27887E-07   -0.20913E-06  3120   0.233E-02
   1 F= -.23564032E+03 E0= -.23564032E+03  d E =-.228709E-49  mag=     6.0000
  in kB      -9.19391   -12.39280    -6.76647    -0.00000     0.00000    -2.46558
  largest force 41.9 meV/Å
point 6
DAV:  14    -0.235642155857E+03   -0.12912E-06   -0.23679E-06  3392   0.153E-02
   1 F= -.23564216E+03 E0= -.23564216E+03  d E =-.201867E-45  mag=     6.0000
  in kB      -8.67659   -13.93149    -7.02419    -0.00000     0.00000    -1.69052
  largest force 8.5 meV/Å
point 7
DAV:  14    -0.235642257650E+03   -0.96905E-07   -0.65712E-07  2872   0.115E-02
   1 F= -.23564226E+03 E0= -.23564226E+03  d E =-.483839E-45  mag=     6.0000
  in kB      -8.62794   -14.41997    -7.13874    -0.00000     0.00000    -1.52033
  largest force 5.2 meV/Å
point 8
DAV:  14    -0.235642270538E+03   -0.54079E-08   -0.99112E-08  2424   0.541E-03
   1 F= -.23564227E+03 E0= -.23564227E+03  d E =-.186927E-44  mag=     6.0000
  in kB      -8.65510   -14.49522    -7.16520    -0.00000     0.00000    -1.51804
  largest force 3.1 meV/Å
point 9
DAV:  14    -0.235642279114E+03   -0.13406E-07   -0.10623E-07  2400   0.586E-03
   1 F= -.23564228E+03 E0= -.23564228E+03  d E =-.539966E-44  mag=     6.0000
  in kB      -8.65441   -14.57873    -7.12367    -0.00000     0.00000    -1.51336
  largest force 2.1 meV/Å
point 10
DAV:  14    -0.235642279179E+03   -0.15480E-08   -0.98497E-09  2400   0.147E-03
   1 F= -.23564228E+03 E0= -.23564228E+03  d E =-.172345E-43  mag=     6.0000
  in kB      -8.65283   -14.57877    -7.12213    -0.00000     0.00000    -1.51064
  largest force 2.1 meV/Å
```

The last point's cell, positions and forces are:

```
  volume of cell :      323.54
      direct lattice vectors                 reciprocal lattice vectors
     6.097678100 -0.000000018  0.081602400     0.162957354  0.057553038  0.077675541
    -2.892748500  0.000000008  6.068765500    -0.002191172  0.000000000  0.163733710
     3.048839025 -8.687638609  0.040801200    -0.000000000 -0.115106077 -0.000000000

 POSITION                                       TOTAL-FORCE (eV/Angst)
 -----------------------------------------------------------------------------------
      2.80293     -0.27397      6.06813         0.000714      0.000220      0.000048
      7.29814     -8.41366      3.07455         0.000714     -0.000220      0.000048
      2.01924     -4.26174      2.58763         0.000399      0.000035      0.000204
      3.62171     -4.42589      5.66281         0.000399     -0.000035      0.000204
      2.20268     -7.47067      3.23836        -0.001999     -0.000128     -0.000274
      3.83875     -5.68861      6.13251         0.000107      0.000832     -0.000300
      2.23629     -2.99903      3.05733         0.000107     -0.000832     -0.000300
      0.60022     -1.21697      0.16317        -0.001999      0.000128     -0.000274
      0.86238     -4.99838      2.79117         0.000655      0.000746     -0.000997
      6.34854     -7.93273      2.17595         0.001830     -0.000638      0.000862
      2.46484     -3.68926      5.86635         0.000655     -0.000746     -0.000997
      1.85332     -0.75491      5.16954         0.001830      0.000638      0.000862
      2.91660     -4.92613      1.75310        -0.000305     -0.000004     -0.000134
      2.69470     -7.70876      0.48450         0.000124     -0.001831     -0.000438
      4.51907     -3.76151      4.82828        -0.000305      0.000004     -0.000134
      4.29716     -0.97887      3.55968         0.000124      0.001831     -0.000438
      1.07464     -0.62924      2.67562        -0.000197     -0.000655      0.000765
      0.72570     -5.52141      5.34877        -0.000255      0.000551     -0.000646
      4.57054     -6.21856      3.35436         0.000280     -0.000470      0.000165
      2.67710     -8.05840      5.75081        -0.000197      0.000655      0.000765
      5.22091     -3.16623      2.35519        -0.000255     -0.000551     -0.000646
      2.96808     -2.46908      0.27917         0.000280      0.000470      0.000165
      3.17536     -2.23463      4.69867        -0.001353      0.000790      0.000742
      1.57289     -6.45301      1.62348        -0.001353     -0.000790      0.000742
 -----------------------------------------------------------------------------------
    total drift:                                0.009179     -0.000089      0.003115
```

Strain 2 reversed is ε₂ = −1%.

```
point 1
DAV:  20    -0.235626021020E+03    0.25928E-06   -0.26694E-06  4144   0.193E-02
   1 F= -.23562602E+03 E0= -.23562602E+03  d E =-.308574E-28  mag=     6.0000
  in kB       4.06790    25.60751     3.07605     0.00000    -0.00000     0.32465
  largest force 414.7 meV/Å
point 2
DAV:  15    -0.235640242599E+03   -0.28309E-06   -0.96941E-06  5056   0.401E-02
   1 F= -.23564024E+03 E0= -.23564024E+03  d E =-.707820E-19  mag=     6.0000
  in kB       0.41806     2.32849    -2.01752     0.00000    -0.00000     1.74714
  largest force 61.3 meV/Å
point 3
DAV:  14    -0.235643466455E+03    0.50905E-06   -0.26981E-06  3512   0.214E-02
   1 F= -.23564347E+03 E0= -.23564347E+03  d E =-.207826E-13  mag=     6.0000
  in kB       1.13979     7.62143     0.18555     0.00000    -0.00000     1.35051
  largest force 38.1 meV/Å
point 4
DAV:   8    -0.235643884033E+03   -0.10492E-05   -0.27393E-06  4128   0.206E-02
   1 F= -.23564388E+03 E0= -.23564388E+03  d E =-.386406E-12  mag=     6.0000
  in kB       1.16519     8.13184    -0.03441     0.00000    -0.00000     1.29603
  largest force 13.2 meV/Å
point 5
DAV:  17    -0.235526605739E+03    0.44797E-06   -0.12229E-06  3072   0.160E-02
   1 F= -.23552661E+03 E0= -.23552661E+03  d E =-.309712E-76  mag=     6.0000
  in kB       0.15007     8.59884    -7.50868     0.00000    -0.00000     1.23410
  largest force 627.3 meV/Å
point 6
DAV:  17    -0.235643789502E+03    0.29778E-06   -0.14870E-06  3080   0.170E-02
   1 F= -.23564379E+03 E0= -.23564379E+03  d E =-.210551E-64  mag=     6.0000
  in kB       1.26443     7.93387    -0.30914     0.00000    -0.00000     1.35424
  largest force 33.2 meV/Å
point 7
DAV:  14    -0.235643923410E+03    0.46226E-07   -0.26612E-07  2880   0.801E-03
   1 F= -.23564392E+03 E0= -.23564392E+03  d E =-.636778E-61  mag=     6.0000
  in kB       1.08907     7.84318    -0.19347     0.00000    -0.00000     1.30919
  largest force 10.5 meV/Å
point 8
DAV:  14    -0.235643945642E+03   -0.67394E-08   -0.14079E-07  2768   0.599E-03
   1 F= -.23564395E+03 E0= -.23564395E+03  d E =-.115366E-58  mag=     6.0000
  in kB       1.11747     7.65499    -0.24598     0.00000    -0.00000     1.32147
  largest force 12.0 meV/Å
point 9
DAV:  14    -0.235643953530E+03   -0.49440E-08   -0.66670E-08  2400   0.424E-03
   1 F= -.23564395E+03 E0= -.23564395E+03  d E =-.342077E-56  mag=     6.0000
  in kB       1.12018     7.61257    -0.25653     0.00000    -0.00000     1.34411
  largest force 8.1 meV/Å
point 10
DAV:  14    -0.235643967740E+03   -0.12644E-07   -0.13838E-07  2424   0.665E-03
   1 F= -.23564397E+03 E0= -.23564397E+03  d E =-.657126E-55  mag=     6.0000
  in kB       1.13964     7.33662    -0.27971     0.00000    -0.00000     1.39640
  largest force 4.0 meV/Å
point 11
DAV:  14    -0.235643967795E+03   -0.26012E-08   -0.12840E-08  2400   0.182E-03
   1 F= -.23564397E+03 E0= -.23564397E+03  d E =-.788912E-55  mag=     6.0000
  in kB       1.14075     7.33525    -0.28143     0.00000    -0.00000     1.39494
  largest force 3.7 meV/Å
```

The last point's cell, positions and forces are:

```
  volume of cell :      317.13
      direct lattice vectors                 reciprocal lattice vectors
     6.097678100 -0.000000018  0.081602400     0.162957354  0.058715725  0.077675541
    -2.892748500  0.000000008  6.068765500    -0.002191172  0.000000000  0.163733710
     3.048839025 -8.515606209  0.040801200    -0.000000000 -0.117431452  0.000000000

 POSITION                                       TOTAL-FORCE (eV/Angst)
 -----------------------------------------------------------------------------------
      2.82277     -0.28901      6.12976        -0.000287      0.000385     -0.001017
      7.31798     -8.22660      3.13617        -0.000287     -0.000385     -0.001017
      2.00981     -4.12241      2.55153        -0.000786     -0.000067      0.000442
      3.61227     -4.39320      5.62672        -0.000786      0.000067      0.000442
      2.18491     -7.24867      3.29997        -0.000382      0.001263      0.000852
      3.86194     -5.64096      6.11015         0.000145      0.000764     -0.000250
      2.25947     -2.87465      3.03496         0.000145     -0.000764     -0.000250
      0.58244     -1.26694      0.22479        -0.000382     -0.001263      0.000852
      0.83910     -4.83480      2.74419         0.000165      0.000185     -0.000352
      6.37445     -7.81005      2.20360        -0.001349     -0.000640     -0.000880
      2.44156     -3.68081      5.81937         0.000165     -0.000185     -0.000352
      1.87924     -0.70556      5.19719        -0.001349      0.000640     -0.000880
      2.90023     -4.79119      1.71302         0.000352     -0.000188     -0.000926
      2.75870     -7.57451      0.58824         0.000185      0.000070      0.001599
      4.50269     -3.72441      4.78820         0.000352      0.000188     -0.000926
      4.36117     -0.94110      3.66342         0.000185     -0.000070      0.001599
      1.06007     -0.58733      2.70906        -0.000197      0.000459      0.000380
      0.67983     -5.46199      5.28250         0.000740      0.000101     -0.000690
      4.56278     -6.07202      3.27312        -0.000093      0.000888     -0.000596
      2.66253     -7.92828      5.78425        -0.000197     -0.000459      0.000380
      5.17504     -3.05362      2.28892         0.000740     -0.000101     -0.000690
      2.96031     -2.44359      0.19794        -0.000093     -0.000888     -0.000596
      3.17748     -2.19944      4.70363         0.001505     -0.003011      0.001438
      1.57502     -6.31617      1.62845         0.001505      0.003011      0.001438
 -----------------------------------------------------------------------------------
    total drift:                                0.002228     -0.000060      0.000636
```

Strain 3 is ε₃ = 1%, ε₄ = 1.5%.

```
point 1
DAV:  20    -0.235620448736E+03   -0.13828E-06   -0.99429E-07  3808   0.209E-02
   1 F= -.23562045E+03 E0= -.23562045E+03  d E =-.650649E-22  mag=     6.0001
  in kB      -9.95170   -10.93664   -18.75885    -0.11768   -11.60449    -0.75668
  largest force 307.5 meV/Å
point 2
DAV:  14    -0.235636506045E+03    0.39112E-06   -0.15332E-06  3032   0.201E-02
   1 F= -.23563651E+03 E0= -.23563651E+03  d E =-.114604E-60  mag=     6.0000
  in kB      -7.65708    -7.26393   -12.90791     0.69441    -5.15086    -0.61288
  largest force 17.9 meV/Å
point 3
DAV:  10    -0.235636557600E+03   -0.44294E-06   -0.26008E-06  4088   0.149E-02
   1 F= -.23563656E+03 E0= -.23563656E+03  d E =-.379936E-56  mag=     6.0000
  in kB      -7.59645    -6.84103   -12.33181     0.70313    -4.92298    -0.65575
  largest force 7.5 meV/Å
point 4
DAV:   7    -0.235636614451E+03   -0.23443E-06   -0.19409E-06  3992   0.163E-02
   1 F= -.23563661E+03 E0= -.23563661E+03  d E =-.488337E-55  mag=     6.0000
  in kB      -7.60504    -7.04540   -12.54099     0.63980    -5.10962    -0.60242
  largest force 2.6 meV/Å
point 5
DAV:  14    -0.235636592092E+03   -0.81807E-07   -0.71283E-07  2880   0.117E-02
   1 F= -.23563659E+03 E0= -.23563659E+03  d E =-.540921E-53  mag=     6.0000
  in kB      -7.61015    -7.47116   -12.90698     0.60966    -5.26196    -0.52701
  largest force 4.9 meV/Å
point 6
DAV:  14    -0.235636621711E+03   -0.23221E-07   -0.20284E-07  2664   0.686E-03
   1 F= -.23563662E+03 E0= -.23563662E+03  d E =-.757075E-50  mag=     6.0000
  in kB      -7.61721    -7.30400   -12.76374     0.63628    -5.16662    -0.55584
  largest force 2.2 meV/Å
point 7
DAV:  14    -0.235636612610E+03   -0.12717E-07   -0.13850E-07  2440   0.608E-03
   1 F= -.23563661E+03 E0= -.23563661E+03  d E =-.343748E-47  mag=     6.0000
  in kB      -7.59919    -7.46006   -12.81783     0.63317    -5.15799    -0.50093
  largest force 1.9 meV/Å
point 8
DAV:  14    -0.235636612686E+03   -0.14279E-08   -0.11454E-08  2400   0.166E-03
   1 F= -.23563661E+03 E0= -.23563661E+03  d E =-.140966E-44  mag=     6.0000
  in kB      -7.59934    -7.46180   -12.81953     0.63301    -5.15809    -0.50097
  largest force 1.4 meV/Å
```

The last point's cell, positions and forces are:

```
  volume of cell :      323.52
      direct lattice vectors                 reciprocal lattice vectors
     6.097678100  0.000612000  0.082418400     0.162957355  0.057554974  0.076479088
    -2.892748500  0.045515700  6.129453200    -0.002191172 -0.001215913  0.162121612
     3.048839000 -8.601316400 -0.023303000    -0.000000000 -0.116263613  0.000863343

 POSITION                                       TOTAL-FORCE (eV/Angst)
 -----------------------------------------------------------------------------------
      2.80869     -0.22858      6.13707        -0.000341     -0.000079      0.000126
      7.31389     -8.30482      3.07034        -0.000403     -0.000032      0.000083
      2.02009     -4.18025      2.57028        -0.000178      0.000045     -0.000082
      3.61375     -4.35857      5.68194        -0.000103      0.000005     -0.000211
      2.20409     -7.34976      3.23488         0.001036     -0.000695     -0.000692
      3.84345     -5.61305      6.16034        -0.000604      0.000315      0.000561
      2.25721     -2.93281      3.06880        -0.000333     -0.000496      0.000711
      0.59308     -1.23235      0.16086         0.000809      0.000684     -0.000829
      0.85573     -4.90874      2.76000         0.000298     -0.000752      0.001005
      6.36177     -7.85063      2.16151        -0.000050     -0.000312     -0.000526
      2.45367     -3.62947      5.88528         0.000245      0.001045      0.000764
      1.87309     -0.67176      5.20309         0.000526      0.000367     -0.000656
      2.91021     -4.83909      1.71934         0.000087     -0.000539      0.000437
      2.70322     -7.64427      0.47720        -0.000367      0.000362     -0.000734
      4.50914     -3.70031      4.84042         0.000081      0.000320      0.000813
      4.33911     -0.94908      3.62954        -0.000320     -0.000841     -0.000751
      1.06241     -0.60346      2.69044        -0.000261      0.000066     -0.000348
      0.69450     -5.42731      5.33993        -0.000125      0.000306      0.000381
      4.56964     -6.13401      3.33388        -0.000281      0.000060      0.000174
      2.68279     -7.93667      5.76810         0.000036      0.000068     -0.000250
      5.17911     -3.10827      2.32216         0.000079     -0.000568      0.000355
      2.96049     -2.45202      0.20915        -0.000106      0.000277      0.000166
      3.17805     -2.17374      4.72844         0.000910      0.000458     -0.000927
      1.57464     -6.37019      1.59900        -0.000634     -0.000064      0.000429
 -----------------------------------------------------------------------------------
    total drift:                                0.004992      0.005263     -0.008490
```

Strain 3 reversed is ε₃ = −1%, ε₄ = −1.5%.

```
point 1
DAV:  19    -0.235621029045E+03   -0.92245E-06   -0.41679E-06  4632   0.211E-02
   1 F= -.23562103E+03 E0= -.23562103E+03  d E =-.302728E-11  mag=     6.0000
  in kB       2.94932     2.98994    11.74908     0.06393    12.23220     1.21785
  largest force 326.9 meV/Å
point 2
DAV:  13    -0.235636844214E+03   -0.74023E-06   -0.45617E-06  3880   0.246E-02
   1 F= -.23563684E+03 E0= -.23563684E+03  d E =-.731197E-49  mag=     6.0000
  in kB       0.16941    -1.49970     4.87885    -0.95406     4.89458     0.76191
  largest force 41.6 meV/Å
point 3
DAV:  14    -0.235636756584E+03   -0.96063E-07   -0.26886E-06  3448   0.176E-02
   1 F= -.23563676E+03 E0= -.23563676E+03  d E =-.236564E-74  mag=     6.0000
  in kB       0.25444     0.38295     5.31052    -0.67291     4.90885     0.41089
  largest force 28.0 meV/Å
point 4
DAV:  14    -0.235637566573E+03   -0.14007E-06   -0.20564E-06  3144   0.156E-02
   1 F= -.23563757E+03 E0= -.23563757E+03  d E =-.668362E-14  mag=     6.0000
  in kB       0.46057    -0.56319     5.30198    -0.92519     5.07018     0.63344
  largest force 5.2 meV/Å
point 5
DAV:  14    -0.235637568385E+03   -0.19445E-08   -0.94653E-08  2704   0.501E-03
   1 F= -.23563757E+03 E0= -.23563757E+03  d E =-.169146E-13  mag=     6.0000
  in kB       0.43275    -0.59862     5.28922    -0.90963     5.05720     0.62949
  largest force 4.3 meV/Å
point 6
DAV:  14    -0.235637555699E+03   -0.27787E-07   -0.40748E-07  2880   0.990E-03
   1 F= -.23563756E+03 E0= -.23563756E+03  d E =-.297562E-13  mag=     6.0000
  in kB       0.31798    -0.77782     5.20473    -0.80819     5.07554     0.63534
  largest force 16.6 meV/Å
point 7
DAV:  14    -0.235637601797E+03   -0.29640E-07   -0.23960E-07  2736   0.785E-03
   1 F= -.23563760E+03 E0= -.23563760E+03  d E =-.493903E-13  mag=     6.0000
  in kB       0.39107    -0.59453     5.27815    -0.87568     5.07419     0.61886
  largest force 5.2 meV/Å
point 8
DAV:  14    -0.235637620002E+03   -0.13444E-07   -0.15401E-07  2456   0.591E-03
   1 F= -.23563762E+03 E0= -.23563762E+03  d E =-.659411E-13  mag=     6.0000
  in kB       0.41601    -0.53181     5.32098    -0.84614     5.09851     0.61891
  largest force 3.9 meV/Å
point 9
DAV:  14    -0.235637638279E+03   -0.86893E-08   -0.10229E-07  2600   0.539E-03
   1 F= -.23563764E+03 E0= -.23563764E+03  d E =-.112377E-12  mag=     6.0000
  in kB       0.39388    -0.42857     5.36860    -0.83541     5.11591     0.59030
  largest force 2.0 meV/Å
point 10
DAV:  14    -0.235637638311E+03   -0.12806E-08   -0.74515E-09  2400   0.141E-03
   1 F= -.23563764E+03 E0= -.23563764E+03  d E =-.139601E-12  mag=     6.0000
  in kB       0.39435    -0.42788     5.36967    -0.83560     5.11608     0.59009
  largest force 2.2 meV/Å
```

The last point's cell, positions and forces are:

```
  volume of cell :      317.12
      direct lattice vectors                 reciprocal lattice vectors
     6.097678100 -0.000612000  0.080786400     0.162957354  0.058720356  0.078904993
    -2.892748500 -0.045515700  6.008077800    -0.002191173  0.001240478  0.165396984
     3.048839000 -8.601928400  0.104905400     0.000000000 -0.116263744 -0.000880785

 POSITION                                       TOTAL-FORCE (eV/Angst)
 -----------------------------------------------------------------------------------
      2.81957     -0.33855      6.06811        -0.000029     -0.000295     -0.000110
      7.30243     -8.33207      3.14355         0.000058      0.000012     -0.000084
      2.00475     -4.20105      2.56623         0.000226      0.000295      0.000303
      3.62159     -4.46497      5.60354        -0.000113      0.000086      0.000062
      2.18251     -7.36438      3.30667        -0.000351      0.000385      0.000033
      3.86245     -5.72182      6.07507        -0.001292      0.000364     -0.000013
      2.23157     -2.93866      3.02425         0.001738     -0.000770     -0.000301
      0.58915     -1.25954      0.23454        -0.000363      0.000240     -0.000590
      0.84157     -4.92286      2.76883         0.000589      0.000855     -0.000202
      6.36309     -7.89155      2.21718        -0.000062      0.000097      0.000952
      2.45299     -3.74749      5.79883        -0.000378     -0.000091     -0.000349
      1.85935     -0.79016      5.17152        -0.000127     -0.000199     -0.000681
      2.90392     -4.87297      1.74403        -0.000060      0.000345     -0.000581
      2.75885     -7.64372      0.60291        -0.001425     -0.000281      0.000306
      4.51156     -3.78642      4.77209        -0.000289     -0.000314      0.000194
      4.31838     -0.96623      3.60111         0.000733     -0.000111      0.000289
      1.07604     -0.60614      2.69947         0.000013     -0.000366      0.001071
      0.70806     -5.55833      5.28526         0.001698     -0.000994      0.000239
      4.56335     -6.15231      3.28253        -0.000535     -0.000057      0.000179
      2.65565     -8.05294      5.76821         0.000322     -0.000559     -0.000725
      5.22113     -3.10144      2.31901        -0.000948      0.000538     -0.000452
      2.96636     -2.46523      0.26592         0.000950     -0.000095     -0.000232
      3.17293     -2.26262      4.67652         0.001394      0.000202     -0.000478
      1.57456     -6.39824      1.65091        -0.001750      0.000710      0.001168
 -----------------------------------------------------------------------------------
    total drift:                                0.005783     -0.003927      0.011776
```

Strain 4 is ε₅ = 1.5%, ε₆ = 1.5%.

```
point 1
DAV:  19    -0.235616356114E+03   -0.38298E-06   -0.20874E-06  3904   0.210E-02
   1 F= -.23561636E+03 E0= -.23561636E+03  d E =-.259807E-40  mag=     6.0001
  in kB      -3.16016    -4.22673    -5.38188   -14.10506     0.05383   -11.13914
  largest force 469.0 meV/Å
point 2
DAV:  14    -0.235640872698E+03   -0.12508E-06   -0.24206E-06  3608   0.203E-02
   1 F= -.23564087E+03 E0= -.23564087E+03  d E =-.263194E-14  mag=     6.0000
  in kB      -3.20194    -6.49108    -4.61415    -5.05101     0.88135    -3.22769
  largest force 44.8 meV/Å
point 3
DAV:  11    -0.235641130270E+03    0.73687E-06   -0.11484E-05  5856   0.238E-02
   1 F= -.23564113E+03 E0= -.23564113E+03  d E =-.272500E-17  mag=     6.0000
  in kB      -3.16228    -6.00768    -4.57860    -5.12271     0.64964    -3.29435
  largest force 11.7 meV/Å
point 4
DAV:  11    -0.235641219459E+03    0.55162E-06   -0.23846E-06  3344   0.162E-02
   1 F= -.23564122E+03 E0= -.23564122E+03  d E =-.235193E-14  mag=     6.0000
  in kB      -3.30285    -5.99611    -4.61383    -5.10402     0.71618    -3.42586
  largest force 4.9 meV/Å
point 5
DAV:  14    -0.235641225891E+03   -0.26084E-07   -0.18247E-07  2736   0.655E-03
   1 F= -.23564123E+03 E0= -.23564123E+03  d E =-.126380E-12  mag=     6.0000
  in kB      -3.32092    -6.13345    -4.70503    -5.17041     0.65183    -3.42859
  largest force 5.0 meV/Å
point 6
DAV:  14    -0.235641230637E+03   -0.10412E-07   -0.11478E-07  2504   0.540E-03
   1 F= -.23564123E+03 E0= -.23564123E+03  d E =-.313634E-11  mag=     6.0000
  in kB      -3.32546    -5.96210    -4.62862    -5.15557     0.67413    -3.45478
  largest force 3.4 meV/Å
point 7
DAV:  14    -0.235641232209E+03   -0.31505E-08   -0.12856E-07  2424   0.606E-03
   1 F= -.23564123E+03 E0= -.23564123E+03  d E =-.176165E-64  mag=     6.0000
  in kB      -3.30890    -6.09294    -4.67119    -5.14481     0.69102    -3.41364
  largest force 1.5 meV/Å
point 8
DAV:  14    -0.235641232276E+03   -0.11969E-08   -0.12753E-08  2400   0.170E-03
   1 F= -.23564123E+03 E0= -.23564123E+03  d E =-.221047E-60  mag=     6.0000
  in kB      -3.30674    -6.09218    -4.66939    -5.14492     0.69090    -3.41365
  largest force 1.2 meV/Å
```

The last point's cell, positions and forces are:

```
  volume of cell :      320.30
      direct lattice vectors                 reciprocal lattice vectors
     6.098290100  0.045732600  0.127335000     0.161957044  0.056913889  0.076460864
    -2.847232800 -0.021695600  6.047069900    -0.003419560  0.000025647  0.163759356
     2.984632800 -8.578756100  0.063667500     0.000872027 -0.116263678 -0.000006540

 POSITION                                       TOTAL-FORCE (eV/Angst)
 -----------------------------------------------------------------------------------
      2.85157     -0.26859      6.12803         0.000465     -0.000097      0.000196
      7.27169     -8.25560      3.17812        -0.000200     -0.000036     -0.000121
      2.01419     -4.16833      2.57649        -0.000173     -0.000006      0.000228
      3.62195     -4.38994      5.66824         0.000093      0.000198      0.000060
      2.15309     -7.33597      3.30207         0.000220     -0.000489     -0.000422
      3.85405     -5.63848      6.16233        -0.000448      0.000014     -0.000031
      2.27910     -2.91793      3.05428        -0.000457     -0.000159      0.000145
      0.56721     -1.26790      0.20546         0.000320     -0.000232      0.000560
      0.83936     -4.87471      2.77637        -0.000464     -0.001016     -0.000312
      6.32705     -7.80809      2.25881         0.000110     -0.000283     -0.000926
      2.45144     -3.67144      5.84032        -0.000018     -0.000097      0.000334
      1.89870     -0.70416      5.21034        -0.000296      0.000206      0.000051
      2.89217     -4.85183      1.73694        -0.000348      0.000363      0.000180
      2.68183     -7.62966      0.56030         0.000339      0.000811     -0.000585
      4.52291     -3.72605      4.83712         0.000108      0.000205      0.000353
      4.35963     -0.92016      3.65922        -0.000447     -0.000143      0.000051
      1.08871     -0.60171      2.70410         0.000109      0.000097      0.000150
      0.70385     -5.49847      5.30008         0.000109      0.000373     -0.000009
      4.54054     -6.10306      3.35280        -0.000098     -0.000074      0.000017
      2.64066     -7.96582      5.81893         0.000148     -0.000152     -0.000709
      5.17170     -3.06070      2.33015         0.000739      0.000286      0.000696
      2.93799     -2.45399      0.21481        -0.000151      0.000414      0.000483
      3.19657     -2.19764      4.72250         0.000384     -0.000022      0.000212
      1.54197     -6.36504      1.64553        -0.000045     -0.000161     -0.000602
 -----------------------------------------------------------------------------------
    total drift:                                0.001722      0.000488      0.000325
```

Strain 4 reversed is ε₅ = −1.5%, ε₆ = −1.5%.

```
point 1
DAV:  20    -0.235615516689E+03    0.21730E-06   -0.25794E-06  4120   0.199E-02
   1 F= -.23561552E+03 E0= -.23561552E+03  d E =-.171280E-25  mag=     6.0000
  in kB      -3.38890    -3.72483    -2.39429    14.02987     0.23943    11.54421
  largest force 489.7 meV/Å
point 2
DAV:  14    -0.235641076953E+03    0.53224E-07   -0.11937E-06  3168   0.205E-02
   1 F= -.23564108E+03 E0= -.23564108E+03  d E =-.238483E-64  mag=     6.0000
  in kB      -3.65376    -1.28098    -2.78731     5.15864    -0.75623     3.18310
  largest force 40.9 meV/Å
point 3
DAV:  10    -0.235641321382E+03   -0.23663E-06   -0.41124E-06  4392   0.178E-02
   1 F= -.23564132E+03 E0= -.23564132E+03  d E =-.536493E-59  mag=     6.0000
  in kB      -3.74492    -1.84041    -2.87881     4.92292    -0.72578     3.22985
  largest force 10.8 meV/Å
point 4
DAV:   8    -0.235641360711E+03    0.18429E-06   -0.10152E-06  3344   0.150E-02
   1 F= -.23564136E+03 E0= -.23564136E+03  d E =-.220021E-56  mag=     6.0000
  in kB      -3.81146    -1.64773    -2.89599     5.05058    -0.75239     3.29683
  largest force 7.2 meV/Å
point 5
DAV:  14    -0.235641364241E+03   -0.63010E-08   -0.10661E-07  2680   0.558E-03
   1 F= -.23564136E+03 E0= -.23564136E+03  d E =-.526587E-54  mag=     6.0000
  in kB      -3.81653    -1.64118    -2.88417     5.06214    -0.76267     3.35427
  largest force 3.4 meV/Å
point 6
DAV:  14    -0.235641369478E+03    0.34561E-09   -0.11057E-07  2496   0.533E-03
   1 F= -.23564137E+03 E0= -.23564137E+03  d E =-.829578E-53  mag=     6.0000
  in kB      -3.81733    -1.72057    -2.87899     5.04870    -0.75229     3.35785
  largest force 1.8 meV/Å
point 7
DAV:  14    -0.235641369518E+03   -0.18736E-08   -0.97308E-09  2400   0.149E-03
   1 F= -.23564137E+03 E0= -.23564137E+03  d E =-.920833E-52  mag=     6.0000
  in kB      -3.81565    -1.72012    -2.87704     5.04883    -0.75151     3.35803
  largest force 1.5 meV/Å
```

The last point's cell, positions and forces are:

```
  volume of cell :      320.30
      direct lattice vectors                 reciprocal lattice vectors
     6.097066100 -0.045732600  0.035869800     0.163994334  0.059358526  0.078905497
    -2.938264200  0.021695600  6.090461100    -0.000963278 -0.000007225  0.163726486
     3.113045200 -8.624488700  0.017934900    -0.000872027 -0.116263678 -0.000006541

 POSITION                                       TOTAL-FORCE (eV/Angst)
 -----------------------------------------------------------------------------------
      2.77344     -0.29766      6.07327         0.000424     -0.000260      0.000135
      7.34517     -8.38250      3.03606        -0.000362     -0.000276     -0.000112
      2.01504     -4.21349      2.56005         0.000087     -0.000196     -0.000305
      3.61264     -4.43150      5.61889        -0.000236      0.000205      0.000203
      2.23324     -7.37855      3.24043        -0.000598     -0.000104      0.000475
      3.84825     -5.69350      6.07759        -0.000179     -0.000015      0.000029
      2.21564     -2.95322      3.03480         0.000215      0.000330      0.000009
      0.61211     -1.22181      0.18720         0.000012      0.000246      0.000188
      0.86230     -4.95541      2.75596        -0.000235     -0.000076     -0.000216
      6.39694     -7.93521      2.12150        -0.000670     -0.000290     -0.000300
      2.45488     -3.70296      5.84187         0.000591     -0.000107     -0.000179
      1.83332     -0.75736      5.15735         0.000049      0.000193     -0.000372
      2.92476     -4.86379      1.72735        -0.000531      0.000476      0.000154
      2.77373     -7.65788      0.51829        -0.000200     -0.000251      0.000204
      4.49890     -3.76074      4.77753         0.000300      0.000377     -0.000238
      4.30218     -0.99711      3.56997         0.000212     -0.000065     -0.000215
      1.04507     -0.61097      2.68157         0.000335     -0.000340      0.000017
      0.70035     -5.48780      5.32730         0.000658      0.000181      0.000475
      4.59026     -6.18350      3.27203        -0.000618     -0.000265     -0.000154
      2.70032     -8.02346      5.71755         0.000575     -0.000127     -0.000253
      5.22802     -3.15546      2.30993         0.000163      0.000519     -0.000172
      2.98713     -2.45891      0.26232        -0.000315      0.000092      0.000345
      3.15578     -2.23780      4.67971        -0.001134     -0.000002      0.000181
      1.60624     -6.40310      1.60641         0.001458     -0.000247      0.000102
 -----------------------------------------------------------------------------------
    total drift:                                0.008770     -0.000610      0.003845
```

### From the stresses to their changes

With a finite basis, VASP's normal stresses carry an offset, which its energies don't, and which falls as one over the volume. It can be read from any strain that changes the volume, provided that both its cells settled and stayed in the same state. Between the two signs, Simpson's rule gives the work per volume as (σ₊ + 4σ₀ + σ₋)·ε/3, and the excess of that over the rise in energy per volume, divided by the change in relative volume, is the offset.

| strain | work (MPa) | rise in energy (MPa) | change in relative volume | offset (GPa) |
| --- | --- | --- | --- | --- |
| 1 | 7.46 | 0.29 | 0.020 | 0.359 |
| 2 | 8.38 | 0.84 | 0.020 | 0.377 |
| 3 | 8.07 | 0.51 | 0.020 | 0.378 |

Their median, 0.377 GPa, times the unstrained volume over the cell's own, is taken off every normal stress from here on. The values span 0.019 GPa. That leaves the unstrained cell with a stress of 0.005 0.071 0.041 0.000 -0.017 0.000 GPa.

Strain 1. Less the offset, the relaxed stress is 0.883 0.496 0.412 0.000 -0.018 0.000 GPa, and the opposite strain's -0.926 -0.477 -0.388 0.000 0.012 0.000. Half their difference is 0.904 0.487 0.400 0.000 -0.015 0.000 GPa. From the first points, with the atoms clamped, it is 1.956 0.761 0.651 0.000 -0.009 0.000 GPa. The atoms relaxed away from where the strain put them. Taking half the difference between the two signs, the root mean square and the largest shift of each element are, in mÅ: B 4.3 and 4.8; O 8.6 and 12.2; K 10.6 and 16.1; Cr 1.8 and 1.8.

Strain 2. Less the offset, the relaxed stress is 0.492 1.085 0.339 0.000 0.151 0.000 GPa, and the opposite strain's -0.495 -1.114 -0.352 0.000 -0.139 0.000. Half their difference is 0.493 1.099 0.346 0.000 0.145 0.000 GPa. From the first points, with the atoms clamped, it is 0.762 2.936 0.703 0.000 0.017 0.000 GPa. The atoms relaxed away from where the strain put them. Taking half the difference between the two signs, the root mean square and the largest shift of each element are, in mÅ: B 33.7 and 34.0; O 42.5 and 61.7; K 39.3 and 47.6; Cr 5.3 and 5.3.

Strain 3. Less the offset, the relaxed stress is 0.387 0.373 0.909 0.516 0.050 -0.063 GPa, and the opposite strain's -0.420 -0.338 -0.918 -0.512 -0.059 0.084. Half their difference is 0.403 0.355 0.913 0.514 0.055 -0.073 GPa. From the first points, with the atoms clamped, it is 0.649 0.700 1.529 1.192 0.099 0.009 GPa. The atoms relaxed away from where the strain put them. Taking half the difference between the two signs, the root mean square and the largest shift of each element are, in mÅ: B 19.0 and 26.7; O 24.4 and 37.4; K 29.7 and 41.8; Cr 8.5 and 10.5.

Strain 4. Less the offset, the relaxed stress is -0.046 0.232 0.090 -0.069 0.341 0.514 GPa, and the opposite strain's 0.005 -0.205 -0.089 0.075 -0.336 -0.505. Half their difference is -0.025 0.219 0.090 -0.072 0.339 0.510 GPa. From the first points, with the atoms clamped, it is -0.011 0.025 0.149 0.009 1.134 1.407 GPa. The atoms relaxed away from where the strain put them. Taking half the difference between the two signs, the root mean square and the largest shift of each element are, in mÅ: B 13.7 and 18.5; O 23.6 and 34.5; K 31.0 and 50.7; Cr 8.6 and 11.2.

### Checks

The energies give a second estimate of each strain's stiffness, ε·Cε/|ε|², which owes nothing to the stresses. It can be much noisier, since the number of plane waves changes in steps with the cell, and so is only a check against gross errors. The sag is the work done on a cell, by the trapezoid rule, less its rise in energy, as a mean over the two signs. It is near zero if the response is linear, and large if the atoms or electrons fell into another state.

| strain | stiffness from the stresses (GPa) | from the energies (GPa) | mean sag (meV/atom) | largest shift of an atom (mÅ) | largest stress that the fit misses (GPa) |
| --- | --- | --- | --- | --- | --- |
| 1 | 90.4 | 90.3 | 0.000 | 19.8 | 0.003 |
| 2 | 109.9 | 108.9 | 0.004 | 70.4 | 0.005 |
| 3 | 51.8 | 52.0 | -0.002 | 42.2 | 0.005 |
| 4 | 28.3 | 28.3 | 0.000 | 56.2 | 0.002 |

To test the k-mesh, strain 1's relaxed cells were calculated again on a 5×4×3 mesh, without relaxing further. Less the offset, the stress came out, in GPa, as:

```
strain 1          0.8824 0.4970 0.4128 0.0000 -0.0175 0.0000
strain 1 reversed -0.9246 -0.4749 -0.3857 0.0000 0.0124 0.0000
```

Divided by the strain's smallest component, 1%, the change in half their difference moves a constant by at most 0.09 GPa.

To test the strain's size, strain 4 was repeated at half of it.

For ε₅ = 0.75%, ε₆ = 0.75%, the points were:

```
point 1
DAV:  19    -0.235644671857E+03   -0.80876E-06   -0.30780E-06  4112   0.212E-02
   1 F= -.23564467E+03 E0= -.23564467E+03  d E =-.231961E-45  mag=     6.0000
  in kB      -3.64811    -4.48775    -4.88776    -7.04664    -0.01284    -5.49516
  largest force 230.5 meV/Å
point 2
DAV:  11    -0.235650776445E+03    0.65312E-06   -0.65807E-06  5208   0.220E-02
   1 F= -.23565078E+03 E0= -.23565078E+03  d E =-.191588E-16  mag=     6.0000
  in kB      -3.63495    -5.33382    -4.39371    -2.55435     0.42494    -1.59413
  largest force 19.5 meV/Å
point 3
DAV:  11    -0.235650838381E+03    0.44432E-06   -0.17996E-06  3192   0.142E-02
   1 F= -.23565084E+03 E0= -.23565084E+03  d E =-.691011E-11  mag=     6.0000
  in kB      -3.62779    -5.12289    -4.37317    -2.56126     0.29747    -1.61266
  largest force 5.6 meV/Å
point 4
DAV:   7    -0.235650850938E+03   -0.52551E-06   -0.10026E-06  3296   0.118E-02
   1 F= -.23565085E+03 E0= -.23565085E+03  d E =-.196917E-62  mag=     6.0000
  in kB      -3.64983    -5.11513    -4.35806    -2.58503     0.34090    -1.66005
  largest force 4.3 meV/Å
point 5
DAV:  15    -0.235628491496E+03    0.94367E-07   -0.15096E-06  3008   0.206E-02
   1 F= -.23562849E+03 E0= -.23562849E+03  d E =-.183343E-54  mag=     6.0000
  in kB      -4.38932    -6.15522    -3.96073    -3.07870     2.02829    -3.64745
  largest force 159.0 meV/Å
point 6
DAV:  15    -0.235650831274E+03    0.91468E-07   -0.25386E-06  3160   0.228E-02
   1 F= -.23565083E+03 E0= -.23565083E+03  d E =-.211012E-55  mag=     6.0000
  in kB      -3.64702    -5.02727    -4.30191    -2.59106     0.40683    -1.71267
  largest force 7.2 meV/Å
point 7
DAV:  14    -0.235650850859E+03   -0.16586E-07   -0.15097E-07  2872   0.588E-03
   1 F= -.23565085E+03 E0= -.23565085E+03  d E =-.247396E-53  mag=     6.0000
  in kB      -3.64700    -5.15401    -4.37858    -2.61628     0.35804    -1.68729
  largest force 4.0 meV/Å
point 8
DAV:  14    -0.235650845815E+03   -0.15354E-07   -0.12074E-07  2552   0.565E-03
   1 F= -.23565085E+03 E0= -.23565085E+03  d E =-.880446E-51  mag=     6.0000
  in kB      -3.67432    -4.99059    -4.32695    -2.58739     0.35450    -1.71220
  largest force 3.3 meV/Å
point 9
DAV:  14    -0.235650851745E+03   -0.25047E-08   -0.14132E-07  2400   0.599E-03
   1 F= -.23565085E+03 E0= -.23565085E+03  d E =-.483685E-49  mag=     6.0000
  in kB      -3.66010    -5.12144    -4.36954    -2.57681     0.36223    -1.67726
  largest force 3.3 meV/Å
point 10
DAV:  14    -0.235650851808E+03   -0.23756E-08   -0.12619E-08  2400   0.176E-03
   1 F= -.23565085E+03 E0= -.23565085E+03  d E =-.886642E-48  mag=     6.0000
  in kB      -3.65706    -5.12040    -4.36681    -2.57684     0.36214    -1.67799
  largest force 3.3 meV/Å
```

For ε₅ = −0.75%, ε₆ = −0.75%, the points were:

```
point 1
DAV:  20    -0.235644183684E+03    0.41162E-06   -0.83760E-07  3840   0.154E-02
   1 F= -.23564418E+03 E0= -.23564418E+03  d E =-.467797E-26  mag=     6.0001
  in kB      -3.73179    -4.21695    -3.35873     7.01495     0.08070     5.84754
  largest force 240.3 meV/Å
point 2
DAV:  11    -0.235650646691E+03   -0.48185E-06   -0.77252E-06  6120   0.223E-02
   1 F= -.23565065E+03 E0= -.23565065E+03  d E =-.874547E-16  mag=     6.0000
  in kB      -3.87449    -2.70862    -3.44834     2.57326    -0.38844     1.64748
  largest force 18.2 meV/Å
point 3
DAV:   8    -0.235650711361E+03    0.46053E-06   -0.61864E-07  3520   0.141E-02
   1 F= -.23565071E+03 E0= -.23565071E+03  d E =-.726057E-14  mag=     6.0000
  in kB      -3.88043    -3.10315    -3.54014     2.50245    -0.33888     1.73354
  largest force 5.4 meV/Å
point 4
DAV:  11    -0.235649876477E+03    0.52729E-06   -0.77573E-06  5960   0.203E-02
   1 F= -.23564988E+03 E0= -.23564988E+03  d E =-.145891E-12  mag=     6.0000
  in kB      -3.93988    -4.54729    -4.01225     2.52831    -0.20092     2.08062
  largest force 26.6 meV/Å
point 5
DAV:  14    -0.235650682127E+03   -0.61165E-07   -0.60995E-07  2920   0.124E-02
   1 F= -.23565068E+03 E0= -.23565068E+03  d E =-.172809E-11  mag=     6.0000
  in kB      -3.90812    -3.33566    -3.63923     2.55327    -0.32625     1.82861
  largest force 4.6 meV/Å
point 6
DAV:  14    -0.235650704025E+03   -0.19290E-07   -0.13573E-07  2656   0.610E-03
   1 F= -.23565070E+03 E0= -.23565070E+03  d E =-.369285E-65  mag=     6.0000
  in kB      -3.91095    -3.21366    -3.59516     2.54627    -0.34431     1.79306
  largest force 2.2 meV/Å
point 7
DAV:  14    -0.235650704063E+03   -0.22028E-08   -0.12033E-08  2400   0.174E-03
   1 F= -.23565070E+03 E0= -.23565070E+03  d E =-.136589E-62  mag=     6.0000
  in kB      -3.91265    -3.21429    -3.59683     2.54655    -0.34454     1.79312
  largest force 2.2 meV/Å
```

Less the offset, the relaxed stress is -0.011 0.135 0.060 -0.036 0.168 0.258 GPa, and the opposite strain's 0.015 -0.055 -0.017 0.034 -0.179 -0.255. Half their difference is -0.013 0.095 0.038 -0.035 0.174 0.256 GPa. Doubled, that is -0.026 0.191 0.077 -0.071 0.347 0.512 GPa, against the whole strain's -0.025 0.219 0.090 -0.072 0.339 0.510. The difference has a part of 0.0136 GPa that is common to the three normal stresses, and at most 0.0144 GPa besides. The first is read as noise in the pressure, which any strain would have, and over a normal strain of 1% it is 1.36 GPa in a constant. The second holds noise as well as any curvature, and over the whole strain's smallest component, 1.5%, it is 0.96 GPa.

### The tensor

A least-squares fit of a tensor with the crystal's symmetry to all these stresses has 7 to spare. It leaves at most 0.48 GPa unexplained in a constant, and a standard deviation of 0.36 GPa. With the atoms relaxed it is, in GPa:

```
    90.4     49.0     40.2      0.0     -1.6      0.0
    49.0    109.9     35.1      0.0     14.6      0.0
    40.2     35.1     91.3      0.0      5.8      0.0
     0.0      0.0      0.0     34.2      0.0     -4.9
    -1.6     14.6      5.8      0.0     22.6      0.0
     0.0      0.0      0.0     -4.9      0.0     34.0
```

With the atoms clamped it is:

```
   195.6     76.1     65.0      0.0     -0.8      0.0
    76.1    293.6     70.2      0.0      1.7      0.0
    65.0     70.2    152.9      0.0      9.9      0.0
     0.0      0.0      0.0     79.5      0.0      0.6
    -0.8      1.7      9.9      0.0     75.6      0.0
     0.0      0.0      0.0      0.6      0.0     93.8
```

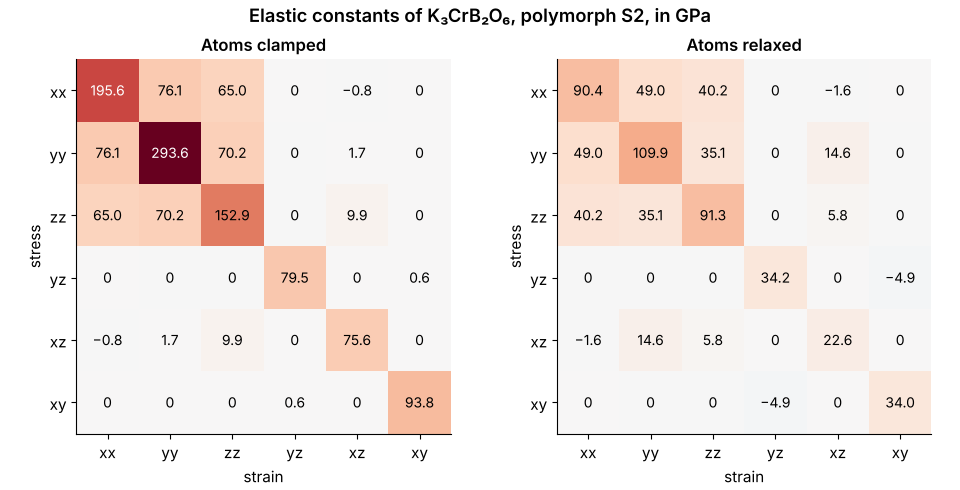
The elastic constants of polymorph S2 in GPa, with the atoms carried along by the strain (left) and after they relax (right). The atoms' own relaxation lowers the six diagonal constants by 40 to 70%.

The error bar of a constant is taken as the root of the summed squares of the fit's scatter, the change with the mesh and the change with the size of the strain, which is √(0.36² + 0.09² + 0.96²) = 1.03 GPa. A constant with an index of 1, 2 or 3 also has the noise in the pressure, which makes √(1.03² + 1.36²) = 1.71 GPa. It covers those alone, as far as the runs here test them. It leaves out the cutoff, the Fourier grids, the limit on forces, the stress left in the unstrained cell, the functional's error and the effect of temperature.

A crystal is mechanically stable if every strain costs energy, which needs all six eigenvalues to be positive in Kelvin's form, where each shear's row and column is multiplied by √2. They are 30.3, 55.7, 58.5, 67.8, 77.9 and 183.1 GPa. It is mechanically stable, since the tensor's least eigenvalue is 30.3 GPa, for a strain in the proportions ε₁ = 0.46, ε₂ = −0.39, ε₃ = −0.18, ε₅ = 1. This tests uniform strains only. The atoms relax within each strained cell's own size and symmetry, so an unstable vibration need not show.

### A polycrystal's moduli

The compliance is the tensor's inverse. In 1/TPa it is:

```
   17.37    -6.96    -5.42     0.00     7.14     0.00
   -6.96    13.94    -1.72     0.00    -9.06     0.00
   -5.42    -1.72    14.18     0.00    -2.94     0.00
    0.00     0.00     0.00    29.80     0.00     4.26
    7.14    -9.06    -2.94     0.00    51.42     0.00
    0.00     0.00     0.00     4.26     0.00    30.04
```

Voigt's bound gives every grain the same strain. With A = C₁₁ + C₂₂ + C₃₃ = 291.7, B = C₁₂ + C₁₃ + C₂₃ = 124.3 and D = C₄₄ + C₅₅ + C₆₆ = 90.8 GPa, the bulk modulus is (A + 2B)/9 = 60.0 GPa and the shear modulus (A − B + 3D)/15 = 29.3 GPa. Reuss's bound gives every grain the same stress. The same sums of the compliance are A′ = 45.49, B′ = -14.10 and D′ = 111.26 per TPa, so the bulk modulus is 1/(A′ + 2B′) = 57.8 GPa and the shear modulus 15/(4A′ − 4B′ + 3D′) = 26.2 GPa.

Hill's means of the two bounds are K = 58.9 GPa and G = 27.8 GPa. Young's modulus is then 9KG/(3K + G) = 72.0 GPa, and Poisson's ratio (3K − 2G)/(6K + 2G) = 0.296. The universal index of anisotropy comes from the ratios of the bounds, as 5 × 29.323/26.217 + 60.024/57.813 − 6 = 0.63, where an isotropic solid has 0.

Pugh's ratio K/G is 2.12. The larger it is, the more easily the crystal shears for its resistance to compression.

### How it depends on direction

Written with four indices, C_ijkl is the entry of Voigt's matrix, and S_ijkl is that of the compliance above, halved for each of its two pairs of indices that is a shear. Along a unit vector n, Young's modulus is 1/(S_ijkl n_i n_j n_k n_l), and the linear compressibility, by which a pressure shortens that direction, is S_ijkk n_i n_j. The shear modulus and Poisson's ratio also depend on a second direction at right angles, so the table has their ranges. The squares of the three sound speeds are the eigenvalues of C_ijkl n_j n_l over the density. The directions are those of the conventional cell.

| direction | Young's modulus (GPa) | linear compressibility (1/TPa) | shear modulus (GPa) | Poisson's ratio | sound speeds (km/s) |
| --- | --- | --- | --- | --- | --- |
| [1 0 0] | 56.9 | 4.92 | 19.7 to 33.2 | 0.32 to 0.40 | 2.76, 3.37, 5.51 |
| [0 1 0] | 71.7 | 5.27 | 29.3 to 39.0 | -0.06 to 0.69 | 3.14, 3.62, 6.08 |
| [0 0 1] | 58.9 | 8.55 | 27.7 to 37.7 | -0.05 to 0.55 | 3.06, 3.57, 5.27 |
| [1 1 0] | 78.1 | 5.23 | 24.4 to 36.6 | -0.01 to 0.61 | 2.98, 3.54, 6.11 |
| [1 0 1] | 63.6 | 4.61 | 18.2 to 30.0 | 0.29 to 0.42 | 2.65, 3.19, 5.69 |
| [1 0 −1] | 68.6 | 7.86 | 19.6 to 38.4 | 0.08 to 0.38 | 2.72, 3.60, 5.42 |
| [0 1 1] | 71.3 | 5.70 | 29.2 to 36.7 | -0.09 to 0.68 | 3.14, 3.53, 6.02 |
| [1 1 1] | 76.6 | 5.18 | 24.4 to 36.7 | 0.01 to 0.60 | 3.00, 3.54, 6.08 |
| [1 1 −1] | 76.1 | 6.00 | 25.2 to 34.6 | -0.08 to 0.62 | 2.99, 3.44, 6.02 |

Over all directions, given as Cartesian unit vectors, Young's modulus runs from 44.9 GPa along (0.88, 0.00, 0.47) to 85.7 GPa along (-0.61, 0.79, -0.02), and the linear compressibility runs from 3.38 per TPa along (0.83, 0.00, 0.55) to 8.65 per TPa along (-0.55, 0.00, 0.83). The shear modulus runs from 17.3 to 39.0 GPa, and Poisson's ratio from -0.11 to 0.69. For some directions of pull it widens sideways, with a negative Poisson's ratio.

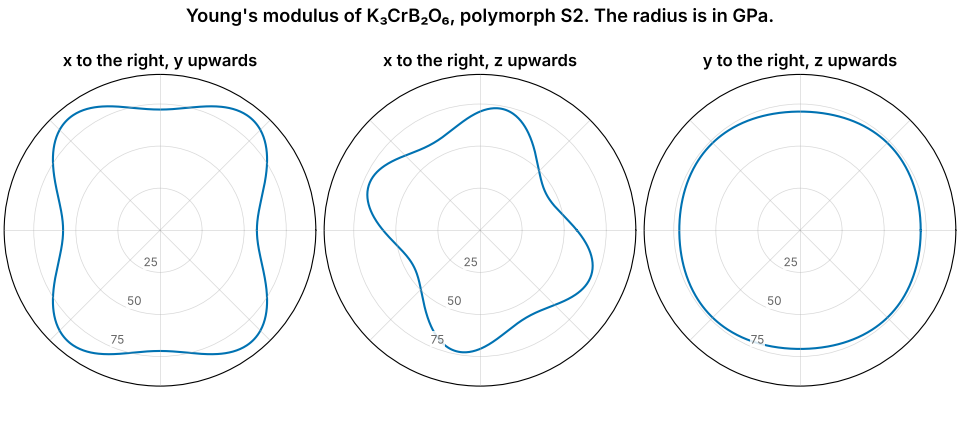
Young's modulus of polymorph S2 along each direction in the three Cartesian planes. An isotropic solid would give three equal circles. Over all directions, in these planes or not, it runs from 44.9 to 85.7 GPa.

### Sound and the Debye temperature

With the standard atomic masses, the cell's 573.81 u in 320.34 Å³ make a density ρ of 2.974 g/cm³. In a polycrystal the longitudinal speed is √((K + 4G/3)/ρ) = 5.679 km/s and the transverse √(G/ρ) = 3.055 km/s. With these as v_l and v_t, Debye's mean speed is v = [(2/v_t³ + 1/v_l³)/3]^(−1/3) = 3.411 km/s. Averaging the single crystal's own 1/v³ over directions gives 3.412 km/s instead. With 24 atoms in the cell, Debye's wave number is k_D = (6π² N/V)^(1/3) = 1.6432 per Å, and the Debye temperature is ħ k_D v/k_B = 428 K. It governs the lattice's heat capacity at low temperatures, and ignores the optical branches.

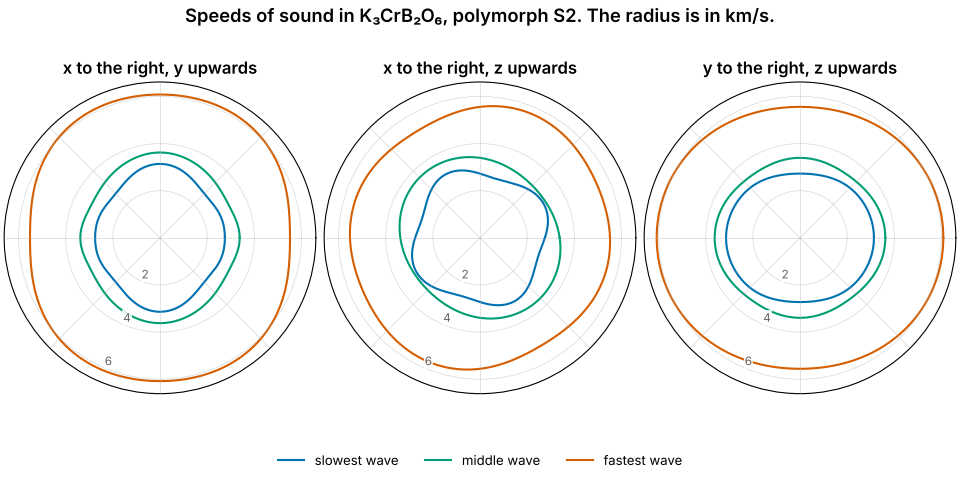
The phase speeds of the three sound waves of polymorph S2 along each direction in the three Cartesian planes. In these planes the slowest falls to 2.59 km/s, and the fastest reaches 6.12 km/s.

For error bars, the working above was repeated on 1,000 tensors. In each, every independent constant was shifted by a Gaussian draw with a standard deviation of 1.03 GPa. The noise in the pressure, 1.36 GPa, was drawn once for all the constants whose indices are both at most 3, and separately for each that has one such index. Half the range that holds the middle 68% of the results gives K = 58.9 ± 1.5 GPa, G = 27.8 ± 0.5 GPa, a Young's modulus of 72.0 ± 1.2 GPa, a Poisson's ratio of 0.296 ± 0.005, a longitudinal speed of 5.68 ± 0.05 km/s, a transverse speed of 3.06 ± 0.03 km/s and a Debye temperature of 428 ± 4 K. These leave out the uncertainty of Hill's mean itself, which the bounds put within ±1.1 GPa for K and ±1.6 GPa for G.

### Films

A film that is held to a substrate has an equal strain e in its plane and no stress on its faces. Its energy per volume is M e², where M is the plane's biaxial modulus, and its strain along the normal is proportional to e. The tensor gives these for the low-index planes:

| plane | biaxial modulus (GPa) | normal strain over e | energy at a misfit of 2% (meV/atom) |
| --- | --- | --- | --- |
| (1 0 0) | 62.0 | -1.16 | 2.1 |
| (0 1 0) | 98.9 | -0.76 | 3.3 |
| (0 0 1) | 117.2 | -0.80 | 3.9 |
| (1 1 0) | 68.9 | -1.09 | 2.3 |
| (1 0 1) | 76.4 | -1.00 | 2.5 |
| (1 0 −1) | 121.1 | -0.80 | 4.0 |
| (0 1 1) | 116.1 | -0.78 | 3.9 |
| (1 1 1) | 78.9 | -0.98 | 2.6 |
| (1 1 −1) | 122.3 | -0.76 | 4.1 |

### How far to trust it

These are the constants of a perfect crystal at 0 K without vibrations. Warming usually softens a crystal, and pores soften a polycrystal much more. No error bar here covers the functional's own error. The cell has no centre of inversion, so a strain may polarise it. These constants are at zero electric field, and the sound speeds leave out the stiffening that such a polarisation would bring.

## Ideal strength of K3CrB2O6, polymorph S2

The ideal strength is the highest stress that a perfect crystal bears before it gives way. A real one fails at its flaws far sooner, but the ideal strength sets the limit, and shows which bonds go first and whether shear or tension is the easier way to fail.

The settings and the unstrained structure are those of the elastic constants: VASP with plane waves up to 600 eV and r²SCAN+rVV10 with a Hubbard U of 2.2 eV on Cr's d shell (fitted to HSE06's moment), in a cell of 24 atoms with a 3×3×2 k-mesh. There is no spin–orbit coupling. The spins are parallel, since no other order had been established for this structure in a cell of this size. A load is applied in steps, each to the last one's relaxed cell. One strain is imposed, and the other five and the atoms relax until those stresses match the unstrained cell's, to forces under 10 meV/Å, or 20 after eight points. A relaxation starts from a guess in the open learned potential PET-OMat, where that stays near the start. That guess could break a bond too soon, so where the stress falls by over 3% straight after its highest, the step is done again without it. A load ends once its stress has fallen by about 2% from its highest, or after twelve steps, or at a step that doesn't settle. So only the first peak is found, which may be a slip or a change of structure rather than a fracture. The first pull is across the most widely spaced planes. The shear slides the most widely spaced planes along their shortest repeat, in one sense only. The cell keeps whatever symmetry the load leaves it, so a weaker way of failing that breaks that symmetry, or needs a larger cell, would be missed. The numbers of k-points and of points in the Fourier grids stay as they were, so along a stretch the k-mesh gets finer and the grids coarser.

For each point the listings have VASP's last cycle, its energy in eV and its stress, and then the largest force. The stress is in kbar, in the order xx, yy, zz, xy, yz, zx, and is positive in compression. In the tables it is multiplied by −0.1 and resolved on the load. It is the true stress, and the strain is the engineering one. Normal stresses first have the finite basis's offset taken off, which is 0.377 GPa, with tension positive, times the unstrained volume over the cell's own. The unstrained cell keeps a stress of 0.005 0.071 0.041 0.000 -0.017 0.000 GPa, with tension positive and in the order xx, yy, zz, yz, xz, xy. Indices are the conventional cell's, and Cartesian directions refer to the frame that has y along b. The unstrained cell's last point was:

```
DAV:  14    -0.235654010844E+03   -0.34761E-08   -0.90298E-09  2400   0.154E-03
   1 F= -.23565401E+03 E0= -.23565401E+03  d E =-.113914E-50  mag=     6.0000
  in kB      -3.81625    -4.47378    -4.17612     0.00000    -0.00000     0.17143
```

Gaps are followed on the k-mesh alone, whose points are in the calculated cell's reciprocal vectors, so the true one may be smaller.

The levels, in eV, are:

```
on the mesh  k = -0.3333 0.3333 0.5000  spin 1  highest filled 2.9607  lowest empty 7.2621
on the mesh  k = 0.0000 0.0000 0.0000  spin 1  highest filled 2.9155  lowest empty 7.2297
```

The gap is 7.2297 − 2.9607 = 4.2690 eV.

### The pull along [0 1 0]

In Cartesian axes the pull is along (0.00, 1.00, 0.00). Each step adds a strain of 3% to the last cell. Step 5, where the stress falls, started without a guess.

Step 1:

```
point 1
DAV:  20    -0.235398130870E+03    0.25932E-06   -0.78686E-07  3792   0.141E-02
   1 F= -.23539813E+03 E0= -.23539813E+03  d E =-.998973E-25  mag=     6.0001
  in kB     -24.02833   -85.90202   -22.92540    -0.00000     0.00000    -0.42674
  largest force 1063.8 meV/Å
point 2
DAV:  17    -0.235580492772E+03   -0.20013E-07   -0.96102E-07  3008   0.178E-02
   1 F= -.23558049E+03 E0= -.23558049E+03  d E =-.168585E-20  mag=     6.0000
  in kB      -5.71847   -31.79286    -5.41881    -0.00000     0.00000    -1.43474
  largest force 102.7 meV/Å
point 3
DAV:  14    -0.235589792229E+03   -0.61268E-06   -0.51653E-06  4152   0.306E-02
   1 F= -.23558979E+03 E0= -.23558979E+03  d E =-.823436E-76  mag=     6.0000
  in kB      -4.13202   -29.23814    -5.17273    -0.00000     0.00000    -0.22675
  largest force 38.8 meV/Å
point 4
DAV:  15    -0.235598165846E+03   -0.10570E-06   -0.92658E-06  5928   0.226E-02
   1 F= -.23559817E+03 E0= -.23559817E+03  d E =-.130002E-13  mag=     6.0000
  in kB      -4.33603   -24.32416    -7.63240    -0.00000    -0.00000     0.69407
  largest force 86.4 meV/Å
point 5
DAV:  13    -0.235603333910E+03   -0.32715E-06   -0.87669E-06  4776   0.397E-02
   1 F= -.23560333E+03 E0= -.23560333E+03  d E =-.868908E-63  mag=     6.0000
  in kB      -3.15808   -21.67573    -4.73490    -0.00000    -0.00000     0.77104
  largest force 46.5 meV/Å
point 6
DAV:  16    -0.235607019446E+03   -0.13419E-06   -0.41436E-06  4168   0.155E-02
   1 F= -.23560702E+03 E0= -.23560702E+03  d E =-.134230E-53  mag=     6.0000
  in kB      -3.59399   -19.09947    -5.37386    -0.00000    -0.00000     0.32131
  largest force 50.4 meV/Å
point 7
DAV:  12    -0.235608399553E+03    0.52270E-06   -0.13495E-06  3136   0.218E-02
   1 F= -.23560840E+03 E0= -.23560840E+03  d E =-.249502E-46  mag=     6.0000
  in kB      -3.82496   -19.13882    -3.53976    -0.00000     0.00000    -0.04995
  largest force 21.9 meV/Å
point 8
DAV:  14    -0.235609074324E+03   -0.70299E-06   -0.42853E-06  3928   0.184E-02
   1 F= -.23560907E+03 E0= -.23560907E+03  d E =-.151871E-44  mag=     6.0000
  in kB      -3.46247   -19.07623    -3.85270    -0.00000    -0.00000     0.20454
  largest force 29.8 meV/Å
point 9
DAV:  15    -0.235601282767E+03    0.20079E-06   -0.38637E-06  4240   0.199E-02
   1 F= -.23560128E+03 E0= -.23560128E+03  d E =-.308637E-54  mag=     6.0000
  in kB      -3.12618   -20.33778    -6.38606    -0.00000    -0.00000     0.78335
  largest force 68.5 meV/Å
point 10
DAV:  15    -0.235609185427E+03    0.86800E-07   -0.29474E-06  3856   0.220E-02
   1 F= -.23560919E+03 E0= -.23560919E+03  d E =-.523319E-42  mag=     6.0000
  in kB      -3.71207   -19.50345    -4.16396    -0.00000    -0.00000     0.30320
  largest force 13.1 meV/Å
```

The last point's cell, positions and forces are:

```
  volume of cell :      323.82
      direct lattice vectors                 reciprocal lattice vectors
     5.964164323 -0.000000017 -0.036587019     0.168162879  0.056435503  0.080658168
    -2.948077273  0.000000008  6.146397455     0.001001006 -0.000000000  0.163177056
     2.982082136 -8.859671108 -0.018293510    -0.000000000 -0.112871007  0.000000000

 POSITION                                       TOTAL-FORCE (eV/Angst)
 -----------------------------------------------------------------------------------
      2.59883     -0.11538      5.79098         0.000176      0.012366      0.004161
      7.05495     -8.74429      2.69949         0.000176     -0.012366      0.004161
      1.95049     -4.54762      2.73371         0.001630      0.001498      0.003458
      3.45854     -4.31205      5.78862         0.001630     -0.001498      0.003458
      2.18457     -7.91405      2.96489         0.005560      0.001569      0.006391
      6.49663     -5.59687      0.08749        -0.000589      0.004274     -0.006688
      2.04051     -3.26281      3.17898        -0.000589     -0.004274     -0.006688
     -2.27155     -0.94562      6.05638         0.005560     -0.001569      0.006391
      0.85980     -5.37890      2.97512         0.005536      0.004647      0.001711
      6.11426     -8.13444      1.87636        -0.009547      0.004114     -0.001405
      2.36784     -3.48077      6.03003         0.005536     -0.004647      0.001711
      1.65814     -0.72523      4.96785        -0.009547     -0.004114     -0.001405
      2.88273     -5.15678      1.89981        -0.007127      0.003291     -0.000183
      8.44263     -7.68988      0.07202        -0.000197     -0.007457      0.003503
      4.39078     -3.70289      4.95472        -0.007127     -0.003291     -0.000183
      3.98651     -1.16979      3.16352        -0.000197      0.007457      0.003503
      0.96774     -0.88332      2.50346        -0.001617      0.001508     -0.000413
      0.59509     -5.30694      5.57270         0.001211     -0.004947     -0.003504
      4.50751     -6.64769      3.51171         0.004271     -0.001524     -0.001924
      2.47579     -7.97635      5.55836        -0.001617     -0.001508     -0.000413
      5.05121     -3.55273      2.48121         0.001211      0.004947     -0.003504
      2.99946     -2.21198      0.45680         0.004271      0.001524     -0.001924
      3.02239     -2.21463      4.63766         0.000691      0.004550     -0.005108
      1.51435     -6.64504      1.58275         0.000691     -0.004550     -0.005108
 -----------------------------------------------------------------------------------
    total drift:                               -0.008401      0.000003      0.000475
```

The levels, in eV, are:

```
on the mesh  k = 0.3333 0.0000 0.5000  spin 1  highest filled 2.8198  lowest empty 7.1194
on the mesh  k = 0.3333 0.3333 0.5000  spin 1  highest filled 2.7937  lowest empty 7.1007
```

The gap is 7.1007 − 2.8198 = 4.2809 eV.

Step 2:

```
point 1
DAV:  21    -0.235403143995E+03    0.28047E-06   -0.66420E-07  3616   0.147E-02
   1 F= -.23540314E+03 E0= -.23540314E+03  d E =-.111152E-13  mag=     6.0000
  in kB      -2.71243   -55.10605    -2.73237    -0.00000    -0.00000     0.31881
  largest force 30.6 meV/Å
point 2
DAV:  12    -0.235403846722E+03   -0.19463E-06   -0.40979E-06  4408   0.243E-02
   1 F= -.23540385E+03 E0= -.23540385E+03  d E =-.386331E-15  mag=     6.0000
  in kB      -3.59280   -57.03919    -4.07414    -0.00000    -0.00000     0.17935
  largest force 7.1 meV/Å
```

The last point's cell, positions and forces are:

```
  volume of cell :      326.30
      direct lattice vectors                 reciprocal lattice vectors
     5.886731047  0.000000000 -0.036872051     0.170383381  0.054791751  0.081393397
    -2.910428830 -0.000000017  6.092493046     0.001031168 -0.000000000  0.164629017
     2.943365524 -9.125461200 -0.018436050    -0.000000000 -0.109583502 -0.000000000

 POSITION                                       TOTAL-FORCE (eV/Angst)
 -----------------------------------------------------------------------------------
      2.53029     -0.15052      5.73317        -0.000420      0.000014     -0.001229
      6.92887     -8.97494      2.66849        -0.000420     -0.000014     -0.001229
      1.95862     -4.71411      2.70098         0.000791     -0.000721     -0.001845
      3.44677     -4.41135      5.72879         0.000791      0.000721     -0.001845
      2.14658     -8.15203      2.93448        -0.003762     -0.003559     -0.002113
      6.46048     -5.71294      0.04888         0.004504      0.003418     -0.003244
      2.06190     -3.41253      3.11356         0.004504     -0.003418     -0.003244
     -2.25200     -0.97343      5.99917        -0.003762      0.003559     -0.002113
      0.85835     -5.53858      2.94449         0.003384      0.005249     -0.003430
      5.98790     -8.32143      1.87882         0.002669      0.002596      0.003986
      2.34650     -3.58688      5.97231         0.003384     -0.005249     -0.003430
      1.58932     -0.80403      4.94350         0.002669     -0.002596      0.003986
      2.89042     -5.36636      1.89941        -0.003026     -0.002435      0.005155
      8.28380     -7.97469      0.03661        -0.003918     -0.003341     -0.003469
      4.37857     -3.75911      4.92722        -0.003026      0.002435      0.005155
      3.88522     -1.15077      3.10130        -0.003918      0.003341     -0.003469
      0.93163     -0.90962      2.49239        -0.001759      0.000173      0.000141
      0.61260     -5.47183      5.53416         0.001593      0.000495     -0.000176
      4.44870     -6.84467      3.51225         0.000393     -0.000312     -0.000051
      2.41978     -8.21584      5.52020        -0.001759     -0.000173      0.000141
      5.01118     -3.65363      2.46948         0.001593     -0.000495     -0.000176
      2.96055     -2.28079      0.48444         0.000393      0.000312     -0.000051
      2.98234     -2.28115      4.60078        -0.000449      0.000744      0.006275
      1.49419     -6.84431      1.57297        -0.000449     -0.000744      0.006275
 -----------------------------------------------------------------------------------
    total drift:                               -0.001377     -0.000039      0.002697
```

The levels, in eV, are:

```
on the mesh  k = -0.3333 0.3333 0.5000  spin 1  highest filled 2.6361  lowest empty 6.8391
on the mesh  k = 0.3333 0.3333 0.5000  spin 1  highest filled 2.5934  lowest empty 6.8200
```

The gap is 6.8200 − 2.6361 = 4.1839 eV.

Step 3:

```
point 1
DAV:  19    -0.234977026664E+03   -0.65631E-06   -0.20415E-06  3952   0.176E-02
   1 F= -.23497703E+03 E0= -.23497703E+03  d E =-.254342E-17  mag=     6.0002
  in kB      -2.62669   -90.01764    -2.32771    -0.00000    -0.00000     0.18053
  largest force 37.5 meV/Å
point 2
DAV:  10    -0.234977612722E+03   -0.91135E-06   -0.14461E-06  3368   0.243E-02
   1 F= -.23497761E+03 E0= -.23497761E+03  d E =-.112021E-34  mag=     6.0000
  in kB      -3.66356   -90.92316    -4.01988    -0.00000    -0.00000     0.16395
  largest force 5.3 meV/Å
```

The last point's cell, positions and forces are:

```
  volume of cell :      329.94
      direct lattice vectors                 reciprocal lattice vectors
     5.820338098  0.000000000 -0.036016064     0.172318478  0.053195875  0.081957999
    -2.876991345 -0.000000016  6.048936994     0.001026004 -0.000000000  0.165806291
     2.910169049 -9.399225000 -0.018008057     0.000000000 -0.106391750 -0.000000000

 POSITION                                       TOTAL-FORCE (eV/Angst)
 -----------------------------------------------------------------------------------
      2.46500     -0.19306      5.68468        -0.000850      0.000448     -0.001061
      6.81367     -9.20616      2.64220        -0.000850     -0.000448     -0.001061
      1.97411     -4.89230      2.67221         0.000983      0.000287     -0.000540
      3.44579     -4.50693      5.67867         0.000983     -0.000287     -0.000540
      2.10814     -8.38924      2.90887        -0.002400     -0.000473     -0.002963
      6.43984     -5.82044      0.01781        -0.000834      0.002570     -0.001752
      2.09117     -3.57878      3.06029        -0.000834     -0.002570     -0.001752
     -2.24052     -1.00999      5.95135        -0.002400      0.000473     -0.002963
      0.86259     -5.70967      2.91667         0.002357     -0.000006     -0.003049
      5.87591     -8.51337      1.88183         0.002486      0.001673      0.002144
      2.33426     -3.68955      5.92313         0.002357      0.000006     -0.003049
      1.52725     -0.88585      4.92431         0.002486     -0.001673      0.002144
      2.90301     -5.58465      1.90067        -0.002528     -0.001659      0.002236
      8.13893     -8.27901      0.00770         0.000509     -0.002416     -0.000921
      4.37468     -3.81457      4.90713        -0.002528      0.001659      0.002236
      3.79027     -1.12021      3.05017         0.000509      0.002416     -0.000921
      0.88753     -0.91266      2.48141        -0.002573     -0.000822      0.000455
      0.63983     -5.61326      5.49974         0.002617     -0.000942      0.000373
      4.39897     -7.04952      3.53219        -0.000035      0.000122     -0.000193
      2.35920     -8.48656      5.48787        -0.002573      0.000822      0.000455
      4.98850     -3.78596      2.45726         0.002617      0.000942      0.000373
      2.92729     -2.34970      0.52573        -0.000035     -0.000122     -0.000193
      2.94914     -2.34990      4.57301         0.000268      0.000261      0.005272
      1.47747     -7.04933      1.56655         0.000268     -0.000261      0.005272
 -----------------------------------------------------------------------------------
    total drift:                                0.000557     -0.000029      0.001905
```

The levels, in eV, are:

```
on the mesh  k = -0.3333 0.3333 0.5000  spin 1  highest filled 2.4435  lowest empty 6.5316
on the mesh  k = 0.3333 0.3333 0.0000  spin 1  highest filled 2.4011  lowest empty 6.5162
```

The gap is 6.5162 − 2.4435 = 4.0727 eV.

Step 4:

```
point 1
DAV:  20    -0.234360173236E+03   -0.74593E-06   -0.15367E-06  3680   0.155E-02
   1 F= -.23436017E+03 E0= -.23436017E+03  d E =-.188887E-20  mag=     6.0000
  in kB      -2.12110  -115.90189    -1.66005    -0.00000    -0.00000     0.17873
  largest force 65.8 meV/Å
point 2
DAV:  11    -0.234361114463E+03   -0.58194E-06   -0.69846E-07  2880   0.139E-02
   1 F= -.23436111E+03 E0= -.23436111E+03  d E =-.112457E-46  mag=     6.0000
  in kB      -3.50086  -115.76840    -3.85601    -0.00000    -0.00000     0.17750
  largest force 6.9 meV/Å
```

The last point's cell, positions and forces are:

```
  volume of cell :      334.76
      direct lattice vectors                 reciprocal lattice vectors
     5.763539341 -0.000000015 -0.036245295     0.174022703  0.051646480  0.082402198
    -2.849348341 -0.000000008  6.017452334     0.001048202 -0.000000000  0.166679624
     2.881769645 -9.681201807 -0.018122672    -0.000000000 -0.103292961 -0.000000000

 POSITION                                       TOTAL-FORCE (eV/Angst)
 -----------------------------------------------------------------------------------
      2.40036     -0.24814      5.64434        -0.000745      0.002566     -0.001306
      6.70681     -9.43306      2.61750        -0.000745     -0.002566     -0.001306
      1.99463     -5.08719      2.64725         0.000842      0.002466     -0.001733
      3.45173     -4.59401      5.63786         0.000842     -0.002466     -0.001733
      2.06831     -8.62061      2.88913        -0.004796      0.000999     -0.003141
      6.42838     -5.91429     -0.01014         0.000136      0.005484     -0.001503
      2.12193     -3.76691      3.01671         0.000136     -0.005484     -0.001503
     -2.23814     -1.06059      5.91598        -0.004796     -0.000999     -0.003141
      0.87304     -5.90010      2.89667         0.004734     -0.000395     -0.003825
      5.77523     -8.70422      1.88151         0.004453     -0.000985      0.002356
      2.33013     -3.78110      5.88727         0.004734      0.000395     -0.003825
      1.46879     -0.97698      4.90836         0.004453      0.000985      0.002356
      2.91752     -5.81510      1.89971        -0.004888      0.001434      0.003798
      8.00758     -8.60939     -0.01983        -0.000160     -0.005181     -0.001264
      4.37462     -3.86610      4.89031        -0.004888     -0.001434      0.003798
      3.70113     -1.07181      3.00701        -0.000160      0.005181     -0.001264
      0.83854     -0.88278      2.46975        -0.001502     -0.000021     -0.000001
      0.67451     -5.72730      5.47220         0.001381      0.000290      0.000345
      4.35585     -7.26011      3.56840         0.000240     -0.000216     -0.000569
      2.29563     -8.79842      5.46036        -0.001502      0.000021     -0.000001
      4.98095     -3.95390      2.44536         0.001381     -0.000290      0.000345
      2.89875     -2.42109      0.57779         0.000240      0.000216     -0.000569
      2.91974     -2.42093      4.55641         0.000305      0.000114      0.006845
      1.46264     -7.26027      1.56580         0.000305     -0.000114      0.006845
 -----------------------------------------------------------------------------------
    total drift:                                0.001147      0.000040      0.003030
```

The levels, in eV, are:

```
on the mesh  k = -0.3333 0.3333 0.5000  spin 1  highest filled 2.2386  lowest empty 6.1974
on the mesh  k = 0.0000 0.0000 0.0000  spin 1  highest filled 2.2299  lowest empty 6.1613
```

The gap is 6.1613 − 2.2386 = 3.9227 eV.

Step 5:

```
point 1
DAV:  19    -0.233414231213E+03   -0.81279E-06   -0.25347E-06  4008   0.234E-02
   1 F= -.23341423E+03 E0= -.23341423E+03  d E =-.705932E-53  mag=     6.0001
  in kB     -19.39929  -190.73620   -15.98104    -0.00000    -0.00000     0.19545
  largest force 1163.2 meV/Å
point 2
DAV:  15    -0.233622412230E+03    0.79994E-06   -0.19342E-06  3600   0.223E-02
   1 F= -.23362241E+03 E0= -.23362241E+03  d E =-.512220E-47  mag=     6.0000
  in kB      -3.13486  -123.40095    -3.83460    -0.00000    -0.00000     0.10370
  largest force 143.2 meV/Å
point 3
DAV:  11    -0.233625160168E+03   -0.97064E-06   -0.22343E-06  3720   0.211E-02
   1 F= -.23362516E+03 E0= -.23362516E+03  d E =-.150253E-40  mag=     6.0000
  in kB      -3.10819  -124.66931    -3.45315    -0.00000    -0.00000    -0.00966
  largest force 26.9 meV/Å
point 4
DAV:  11    -0.233627170445E+03   -0.74073E-06   -0.82100E-06  5448   0.273E-02
   1 F= -.23362717E+03 E0= -.23362717E+03  d E =-.195247E-35  mag=     6.0000
  in kB      -3.61249  -124.44142    -3.94632    -0.00000    -0.00000    -0.31261
  largest force 52.1 meV/Å
point 5
DAV:  15    -0.233673280218E+03    0.52795E-06   -0.22106E-06  3512   0.229E-02
   1 F= -.23367328E+03 E0= -.23367328E+03  d E =-.610585E-16  mag=     6.0000
  in kB      -2.89194  -118.32630    -5.18781    -0.00000    -0.00000    -1.64849
  largest force 243.5 meV/Å
point 6
DAV:  14    -0.233753113105E+03   -0.75501E-07   -0.31046E-06  3904   0.198E-02
   1 F= -.23375311E+03 E0= -.23375311E+03  d E =-.180535E-49  mag=     6.0000
  in kB      -0.70721   -96.91826    -1.78196    -0.00000    -0.00000    -1.14219
  largest force 430.3 meV/Å
point 7
DAV:  12    -0.233800403642E+03   -0.11349E-05   -0.68544E-06  5272   0.302E-02
   1 F= -.23380040E+03 E0= -.23380040E+03  d E =-.364826E-17  mag=     6.0000
  in kB      -0.36739   -41.55835    10.32462    -0.00000    -0.00000     0.46384
  largest force 618.3 meV/Å
point 8
DAV:  16    -0.233878467938E+03   -0.11107E-05   -0.62574E-06  4312   0.226E-02
   1 F= -.23387847E+03 E0= -.23387847E+03  d E =-.645750E-11  mag=     6.0000
  in kB       0.91309   -40.15926    -1.46920    -0.00000    -0.00000    -0.91769
  largest force 214.6 meV/Å
point 9
DAV:  17    -0.233849714374E+03   -0.49264E-06   -0.20848E-06  3256   0.192E-02
   1 F= -.23384971E+03 E0= -.23384971E+03  d E =-.851315E-17  mag=     6.0000
  in kB      -5.77643   -62.85899    -8.13161    -0.00000    -0.00000    -1.41589
  largest force 571.9 meV/Å
point 10
DAV:  16    -0.233899091866E+03    0.98787E-07   -0.94337E-07  3336   0.161E-02
   1 F= -.23389909E+03 E0= -.23389909E+03  d E =-.525699E-59  mag=     6.0000
  in kB      -2.14715   -46.95996    -3.63513    -0.00000    -0.00000    -0.26888
  largest force 126.3 meV/Å
point 11
DAV:  13    -0.233917560428E+03   -0.10611E-05   -0.29557E-06  3680   0.198E-02
   1 F= -.23391756E+03 E0= -.23391756E+03  d E =-.171274E-46  mag=     6.0000
  in kB      -3.14388   -47.04449    -4.23643    -0.00000    -0.00000    -0.48094
  largest force 105.8 meV/Å
point 12
DAV:  15    -0.233936101087E+03    0.34213E-07   -0.25439E-06  3560   0.215E-02
   1 F= -.23393610E+03 E0= -.23393610E+03  d E =-.182097E-32  mag=     6.0000
  in kB      -3.39607   -47.82272    -3.82413    -0.00000    -0.00000    -0.17529
  largest force 137.7 meV/Å
point 13
DAV:  15    -0.233950546516E+03   -0.48115E-06   -0.32642E-06  3392   0.239E-02
   1 F= -.23395055E+03 E0= -.23395055E+03  d E =-.113254E-15  mag=     6.0000
  in kB      -3.86856   -40.26443    -4.07038    -0.00000    -0.00000    -0.49665
  largest force 90.4 meV/Å
point 14
DAV:  14    -0.233950693318E+03   -0.88652E-06   -0.36670E-06  3800   0.212E-02
   1 F= -.23395069E+03 E0= -.23395069E+03  d E =-.959229E-73  mag=     6.0000
  in kB      -4.17572   -39.54692    -2.89396    -0.00000    -0.00000     0.12067
  largest force 114.4 meV/Å
point 15
DAV:  11    -0.233953788781E+03   -0.37804E-07   -0.28094E-06  3536   0.207E-02
   1 F= -.23395379E+03 E0= -.23395379E+03  d E =-.305124E-11  mag=     6.0000
  in kB      -3.76098   -39.31895    -3.29468    -0.00000    -0.00000     0.02665
  largest force 59.5 meV/Å
point 16
DAV:  10    -0.233954190845E+03    0.39088E-06   -0.67697E-06  4992   0.230E-02
   1 F= -.23395419E+03 E0= -.23395419E+03  d E =-.194461E-12  mag=     6.0000
  in kB      -3.55072   -39.80405    -3.39380    -0.00000    -0.00000     0.14088
  largest force 31.2 meV/Å
point 17
DAV:   9    -0.233954375655E+03    0.42718E-06   -0.21548E-06  3744   0.183E-02
   1 F= -.23395438E+03 E0= -.23395438E+03  d E =-.697502E-12  mag=     6.0000
  in kB      -3.49515   -39.87117    -3.54481    -0.00000    -0.00000     0.13419
  largest force 14.6 meV/Å
```

The last point's cell, positions and forces are:

```
  volume of cell :      346.77
      direct lattice vectors                 reciprocal lattice vectors
     5.780552895 -0.000000014 -0.286539561     0.177438449  0.050142213  0.089664195
    -3.118117828 -0.000000008  6.170512033     0.008239695 -0.000000000  0.166224834
     2.890276422 -9.971637907 -0.143269805    -0.000000000 -0.100284428 -0.000000000

 POSITION                                       TOTAL-FORCE (eV/Angst)
 -----------------------------------------------------------------------------------
      2.24034     -0.55603      5.31875         0.000221     -0.002829     -0.000911
      6.68968     -9.41560      2.09023         0.000221      0.002829     -0.000911
      1.80911     -5.03238      2.69466         0.003257      0.007993      0.001605
      3.14032     -4.93926      5.63664         0.003257     -0.007993      0.001605
      1.99125     -8.57522      2.77186        -0.005124     -0.000188     -0.000122
      6.37035     -6.26205     -0.22105         0.004723     -0.000688      0.005829
      1.92102     -3.70959      3.00747         0.004723      0.000688      0.005829
     -2.45808     -1.39642      6.00039        -0.005124      0.000188     -0.000122
      0.69098     -5.80650      3.05094        -0.000703      0.001421      0.002580
      5.68802     -8.58358      1.51298        -0.005951     -0.010112      0.003476
      5.14032     -4.16514     -0.17759        -0.000703     -0.001421      0.002580
      1.23868     -1.38806      4.74151        -0.005951      0.010112      0.003476
      2.68423     -5.73042      1.89738         0.001424     -0.002949      0.003045
      5.09136     -9.20093      5.28123         0.000400      0.001747     -0.001678
      4.01545     -4.24122      4.83936         0.001424      0.002949      0.003045
      3.76014     -0.77071      2.33925         0.000400     -0.001747     -0.001678
      0.89766     -0.44798      2.27653        -0.000927      0.001233      0.000298
      0.57159     -6.43508      5.79869        -0.001315      0.003433     -0.002086
      4.19865     -7.25819      3.47168         0.001222     -0.003409      0.002271
      2.22888     -9.52366      5.21852        -0.000927     -0.001233      0.000298
      5.02093     -3.53655      2.57016        -0.001315     -0.003433     -0.002086
      2.86743     -2.71345      0.52969         0.001222      0.003409      0.002271
      2.53625     -2.84726      4.67445         0.002774      0.001121     -0.014304
      1.20503     -7.12438      1.73246         0.002774     -0.001121     -0.014304
 -----------------------------------------------------------------------------------
    total drift:                               -0.006901      0.000305     -0.005019
```

The levels, in eV, are:

```
on the mesh  k = 0.0000 0.0000 0.0000  spin 1  highest filled 2.4382  lowest empty 5.4263
on the mesh  k = 0.0000 0.0000 0.5000  spin 1  highest filled 2.3618  lowest empty 5.3628
```

The gap is 5.3628 − 2.4382 = 2.9246 eV.

The table follows the longest of each kind of bond that the unstrained crystal has, which are the contacts within 1.2 times an atom's nearest distance and under 1 Å longer than the sum of the covalent radii, or else under 1.1 times that sum, counting only a cation's distances to anions. Together, the steps are:

| strain (%) | stress (GPa) | energy (meV/atom) | volume (Å³/atom) | space group | gap on the mesh (eV) | cell's moment (μB) | largest atom's moment (μB) | longest B–O (Å) | longest Cr–O (Å) | longest K–O (Å) |
| --- | --- | --- | --- | --- | --- | --- | --- | --- | --- | --- |
| 0.00 | 0.071 | 0.00 | 13.347 | Cc | 4.269 | 6.00 | 2.50 | 1.397 | 2.040 | 3.040 |
| 3.00 | 1.578 | 1.87 | 13.493 | Fdd2 | 4.281 | 6.00 | 2.50 | 1.392 | 2.048 | 3.468 |
| 6.09 | 5.334 | 10.42 | 13.596 | Fdd2 | 4.184 | 6.00 | 2.52 | 1.396 | 2.084 | 3.492 |
| 9.27 | 8.727 | 28.18 | 13.748 | Fdd2 | 4.073 | 6.00 | 2.53 | 1.401 | 2.130 | 3.515 |
| 12.55 | 11.216 | 53.87 | 13.948 | Fdd2 | 3.923 | 6.00 | 2.53 | 1.408 | 2.198 | 3.642 |
| 15.93 | 3.639 | 70.82 | 14.449 | Cc | 2.925 | 6.00 | 2.44 | 1.426 | 3.356 | 3.496 |

In the relaxed steps the other five stresses stay within 0.034 GPa of the unstrained cell's. The first step's rise in stress over its strain is 50.2 GPa, where the elastic tensor, calculated separately, gives 71.7 for a very small one. The work of a step is the mean of stress times volume at its two ends, times its logarithmic strain, summed over the components. Up to step 4 that comes to 54.0 meV per atom, against a rise in energy of 53.9.

The highest stress is 11.22 GPa, at step 4, so the peak lies at a strain between 9.3 and 15.9%. If the curve bends downwards, no step rises by more than the one before it, so the peak is at most 2 × 11.216 − 8.727 = 13.71 GPa. The strength is then 11.22 to 13.71 GPa. At step 5 the bond that has stretched most in proportion, which need not be the longest, is Cr–O, from 2.03 Å at rest to 3.36. By the last relaxed step a new bond has formed, K–O, from 3.26 Å at rest to 2.69, so the structure is rearranging and not only stretching. A contact that was no bond at rest counts as a new one once it comes from beyond 1.25 to within 1.15 times its atom's nearest distance at rest, or from beyond 1.5 to within 1.2, if it is then under 1 Å longer than the sum of the covalent radii.

### The pull along [0 0 −1]

In Cartesian axes the pull is along (-0.43, 0.00, 0.90). Each step adds a strain of 3% to the last cell. At step 6 the stress fell when the relaxation started from the guess, so that run is set aside, and from that step on the listings are of runs without one.

Step 1:

```
point 1
DAV:  20    -0.235511772388E+03   -0.19614E-06   -0.77422E-07  3840   0.176E-02
   1 F= -.23551177E+03 E0= -.23551177E+03  d E =-.358053E-30  mag=     6.0001
  in kB     -28.57831   -23.60609   -39.77685    -0.00000     0.00000    14.58739
  largest force 864.7 meV/Å
point 2
DAV:  15    -0.235602167952E+03   -0.18454E-06   -0.23580E-06  3792   0.182E-02
   1 F= -.23560217E+03 E0= -.23560217E+03  d E =-.256719E-58  mag=     6.0000
  in kB      -6.96066    -5.26950   -17.72413    -0.00000     0.00000     6.09637
  largest force 51.8 meV/Å
point 3
DAV:  14    -0.235606442693E+03    0.40632E-06   -0.53885E-06  4328   0.317E-02
   1 F= -.23560644E+03 E0= -.23560644E+03  d E =-.199291E-52  mag=     6.0000
  in kB      -6.68433    -4.60367   -16.87140    -0.00000     0.00000     5.97768
  largest force 23.7 meV/Å
point 4
DAV:  16    -0.235608205932E+03   -0.70579E-06   -0.23254E-06  3520   0.173E-02
   1 F= -.23560821E+03 E0= -.23560821E+03  d E =-.124748E-51  mag=     6.0000
  in kB      -7.53604    -7.10393   -15.90891    -0.00000     0.00000     4.44112
  largest force 97.8 meV/Å
point 5
DAV:  14    -0.235610940517E+03   -0.33465E-06   -0.18348E-06  3088   0.190E-02
   1 F= -.23561094E+03 E0= -.23561094E+03  d E =-.573621E-46  mag=     6.0000
  in kB      -6.00690    -3.63692   -14.46782    -0.00000     0.00000     5.29515
  largest force 36.9 meV/Å
point 6
DAV:   8    -0.235611396480E+03   -0.22298E-06   -0.35870E-06  4696   0.328E-02
   1 F= -.23561140E+03 E0= -.23561140E+03  d E =-.837182E-45  mag=     6.0000
  in kB      -6.23667    -4.37361   -14.28761    -0.00000     0.00000     5.00985
  largest force 15.0 meV/Å
point 7
DAV:  17    -0.235568011132E+03   -0.20139E-06   -0.56564E-07  3056   0.120E-02
   1 F= -.23556801E+03 E0= -.23556801E+03  d E =-.161112E-37  mag=     6.0000
  in kB     -10.17105   -17.03319   -11.62160    -0.00000    -0.00000     0.37220
  largest force 384.0 meV/Å
point 8
DAV:  16    -0.235611565914E+03    0.10897E-05   -0.18581E-06  3376   0.219E-02
   1 F= -.23561157E+03 E0= -.23561157E+03  d E =-.232984E-41  mag=     6.0000
  in kB      -5.93090    -5.01453   -13.38497    -0.00000     0.00000     4.60995
  largest force 25.9 meV/Å
point 9
DAV:  11    -0.235611653507E+03   -0.98986E-07   -0.21857E-06  3624   0.158E-02
   1 F= -.23561165E+03 E0= -.23561165E+03  d E =-.220770E-40  mag=     6.0000
  in kB      -6.18577    -5.32550   -13.41169    -0.00000     0.00000     4.25237
  largest force 38.0 meV/Å
point 10
DAV:  13    -0.235612051975E+03   -0.40312E-06   -0.38072E-06  3432   0.262E-02
   1 F= -.23561205E+03 E0= -.23561205E+03  d E =-.169308E-39  mag=     6.0000
  in kB      -6.50545    -5.79048   -13.58754    -0.00000     0.00000     4.07023
  largest force 39.4 meV/Å
point 11
DAV:  16    -0.235612315893E+03   -0.66234E-06   -0.53521E-06  4488   0.178E-02
   1 F= -.23561232E+03 E0= -.23561232E+03  d E =-.312288E-37  mag=     6.0000
  in kB      -7.51501   -10.01265   -14.22999    -0.00000     0.00000     2.60919
  largest force 94.9 meV/Å
point 12
DAV:  15    -0.235613320390E+03    0.11935E-05   -0.36381E-06  4056   0.300E-02
   1 F= -.23561332E+03 E0= -.23561332E+03  d E =-.839875E-37  mag=     6.0000
  in kB      -6.08746    -4.89568   -12.71192    -0.00000     0.00000     4.04679
  largest force 22.2 meV/Å
point 13
DAV:  14    -0.235614849902E+03    0.53114E-06   -0.10266E-05  5392   0.298E-02
   1 F= -.23561485E+03 E0= -.23561485E+03  d E =-.146180E-34  mag=     6.0000
  in kB      -5.71363    -4.84856   -12.36362    -0.00000     0.00000     3.77545
  largest force 13.9 meV/Å
point 14
DAV:  15    -0.235615197709E+03    0.70051E-06   -0.36100E-06  4024   0.300E-02
   1 F= -.23561520E+03 E0= -.23561520E+03  d E =-.150798E-39  mag=     6.0000
  in kB      -5.59184    -6.07688   -12.76256    -0.00000     0.00000     3.26943
  largest force 55.1 meV/Å
point 15
DAV:  14    -0.235616537973E+03    0.74027E-07   -0.23270E-06  3368   0.172E-02
   1 F= -.23561654E+03 E0= -.23561654E+03  d E =-.463077E-32  mag=     6.0000
  in kB      -5.42762    -4.74414   -11.91959    -0.00000     0.00000     3.64842
  largest force 36.4 meV/Å
point 16
DAV:  12    -0.235617171058E+03   -0.95793E-06   -0.10636E-06  3016   0.171E-02
   1 F= -.23561717E+03 E0= -.23561717E+03  d E =-.619371E-31  mag=     6.0000
  in kB      -5.39593    -4.40193   -11.51274    -0.00000     0.00000     3.65686
  largest force 31.9 meV/Å
point 17
DAV:   8    -0.235617710176E+03   -0.18723E-07   -0.29941E-06  4272   0.275E-02
   1 F= -.23561771E+03 E0= -.23561771E+03  d E =-.204540E-29  mag=     6.0000
  in kB      -5.00936    -3.88349   -10.65298    -0.00000     0.00000     3.56423
  largest force 19.1 meV/Å
point 18
DAV:  16    -0.235608609343E+03   -0.29555E-06   -0.80571E-06  5416   0.211E-02
   1 F= -.23560861E+03 E0= -.23560861E+03  d E =-.860499E-28  mag=     6.0000
  in kB      -1.28027    -0.66539    -3.49532    -0.00000     0.00000     1.51891
  largest force 190.9 meV/Å
point 19
DAV:  16    -0.235617716185E+03   -0.94588E-06   -0.58898E-06  4952   0.191E-02
   1 F= -.23561772E+03 E0= -.23561772E+03  d E =-.962240E-30  mag=     6.0000
  in kB      -5.04081    -3.89230   -10.64787    -0.00000     0.00000     3.55288
  largest force 18.2 meV/Å
```

The last point's cell, positions and forces are:

```
  volume of cell :      324.67
      direct lattice vectors                 reciprocal lattice vectors
     5.999802816  0.000000000 -0.074825901     0.167679424  0.057298091  0.080767237
    -3.005024038 -0.000000018  6.238676944     0.002011126 -0.000000000  0.161259108
     2.999901408 -8.726294208 -0.037412976    -0.000000000 -0.114596182 -0.000000000

 POSITION                                       TOTAL-FORCE (eV/Angst)
 -----------------------------------------------------------------------------------
      2.59358     -0.11727      5.86878        -0.005203     -0.005882      0.000747
      7.09600     -8.60903      2.71203        -0.005203      0.005882      0.000747
      1.92443     -4.44573      2.73969         0.004922      0.002154     -0.005921
      3.42182     -4.28057      5.82162         0.004922     -0.002154     -0.005921
      2.18405     -7.76990      3.00596         0.018069     -0.002022     -0.000931
      6.51065     -5.55637      0.04630         0.000804     -0.005800      0.001409
      2.00824     -3.16992      3.20306         0.000804      0.005800      0.001409
     -2.31836     -0.95639      6.16271         0.018069      0.002022     -0.000931
      0.84238     -5.28262      2.98757        -0.011645     -0.009900      0.005417
      6.16052     -8.03175      1.85847        -0.004225      0.000180     -0.004672
      2.33976     -3.44368      6.06949        -0.011645      0.009900      0.005417
      1.65811     -0.69455      5.01522        -0.004225     -0.000180     -0.004672
      2.85191     -5.02720      1.87880        -0.003260     -0.005712     -0.000018
      2.51665     -7.57800      0.15675        -0.002900      0.010670      0.005828
      4.34930     -3.69909      4.96072        -0.003260      0.005712     -0.000018
      4.01404     -1.14829      3.23868        -0.002900     -0.010670      0.005828
      0.98895     -0.82236      2.51471        -0.003632      0.003698      0.002216
      0.56282     -5.26383      5.62708        -0.001474      0.004206      0.002784
      4.50053     -6.51112      3.49968         0.006135     -0.004775     -0.000326
      2.48634     -7.90394      5.59663        -0.003632     -0.003698      0.002216
      5.06523     -3.46246      2.47033        -0.001474     -0.004206      0.002784
      3.00314     -2.21518      0.41776         0.006135      0.004775     -0.000326
      3.00531     -2.18505      4.67409         0.002408     -0.000900     -0.006533
      1.50792     -6.54125      1.59216         0.002408      0.000900     -0.006533
 -----------------------------------------------------------------------------------
    total drift:                               -0.000881     -0.000040     -0.002036
```

The levels, in eV, are:

```
on the mesh  k = -0.3333 0.3333 0.5000  spin 1  highest filled 2.8665  lowest empty 7.1911
on the mesh  k = 0.3333 0.3333 0.5000  spin 1  highest filled 2.8447  lowest empty 7.1758
```

The gap is 7.1758 − 2.8665 = 4.3093 eV.

Step 2:

```
point 1
DAV:  20    -0.235419469618E+03   -0.85780E-06   -0.26472E-06  4328   0.181E-02
   1 F= -.23541947E+03 E0= -.23541947E+03  d E =-.150828E-78  mag=     6.0001
  in kB     -28.54999   -23.04111   -47.10119    -0.00000     0.00000    18.98069
  largest force 900.4 meV/Å
point 2
DAV:  13    -0.235515715533E+03   -0.35673E-06   -0.58028E-06  4104   0.259E-02
   1 F= -.23551572E+03 E0= -.23551572E+03  d E =-.259968E-14  mag=     6.0000
  in kB      -7.76105    -5.90341   -23.05276    -0.00000     0.00000     8.88027
  largest force 85.4 meV/Å
point 3
DAV:  14    -0.235522724203E+03    0.16639E-06   -0.77996E-06  5016   0.223E-02
   1 F= -.23552272E+03 E0= -.23552272E+03  d E =-.271504E-15  mag=     6.0000
  in kB      -7.77859    -4.40333   -23.70424    -0.00000     0.00000     9.34218
  largest force 24.2 meV/Å
point 4
DAV:  15    -0.235535663164E+03   -0.28847E-06   -0.51341E-06  4856   0.172E-02
   1 F= -.23553566E+03 E0= -.23553566E+03  d E =-.257493E-28  mag=     6.0000
  in kB      -8.58188    -5.02249   -26.97329    -0.00000     0.00000     9.96515
  largest force 173.1 meV/Å
point 5
DAV:  16    -0.235548638689E+03    0.56374E-06   -0.13231E-06  3080   0.217E-02
   1 F= -.23554864E+03 E0= -.23554864E+03  d E =-.235905E-34  mag=     6.0000
  in kB      -9.59745    -5.57008   -28.03798    -0.00000     0.00000    10.14404
  largest force 241.1 meV/Å
point 6
DAV:  16    -0.235579631226E+03    0.50981E-06   -0.28379E-06  3488   0.227E-02
   1 F= -.23557963E+03 E0= -.23557963E+03  d E =-.361262E-35  mag=     6.0000
  in kB     -10.94826    -3.92506   -24.29578    -0.00000     0.00000     9.72337
  largest force 240.8 meV/Å
point 7
DAV:  16    -0.235586698886E+03    0.32242E-06   -0.31271E-06  3520   0.253E-02
   1 F= -.23558670E+03 E0= -.23558670E+03  d E =-.485036E-12  mag=     6.0000
  in kB     -12.59687   -10.83477   -22.65298    -0.00000     0.00000     8.32523
  largest force 171.5 meV/Å
point 8
DAV:  16    -0.235588000206E+03   -0.32164E-06   -0.10261E-06  3296   0.180E-02
   1 F= -.23558800E+03 E0= -.23558800E+03  d E =-.346934E-18  mag=     6.0000
  in kB      -4.51091    -1.34074   -14.98397    -0.00000     0.00000     6.12388
  largest force 175.2 meV/Å
point 9
DAV:  15    -0.235600056403E+03   -0.58152E-06   -0.49204E-06  3712   0.195E-02
   1 F= -.23560006E+03 E0= -.23560006E+03  d E =-.904702E-34  mag=     6.0000
  in kB      -7.39135    -5.71427   -18.51928    -0.00000     0.00000     6.67423
  largest force 68.2 meV/Å
point 10
DAV:  15    -0.235592556471E+03   -0.53712E-06   -0.96470E-06  4968   0.328E-02
   1 F= -.23559256E+03 E0= -.23559256E+03  d E =-.616870E-62  mag=     6.0000
  in kB      -7.63184    -5.86437   -20.54953    -0.00000     0.00000     8.23073
  largest force 140.0 meV/Å
point 11
DAV:  15    -0.235602499907E+03   -0.98167E-06   -0.21025E-06  3312   0.188E-02
   1 F= -.23560250E+03 E0= -.23560250E+03  d E =-.103869E-35  mag=     6.0000
  in kB      -7.66052    -4.87150   -18.35264    -0.00000     0.00000     7.03141
  largest force 16.7 meV/Å
```

The last point's cell, positions and forces are:

```
  volume of cell :      323.77
      direct lattice vectors                 reciprocal lattice vectors
     6.115188378  0.000000001 -0.253443407     0.167071886  0.058714781  0.085526218
    -3.251671786 -0.000000018  6.352004700     0.006666127 -0.000000000  0.160843089
     3.057594189 -8.515743248 -0.126721728    -0.000000000 -0.117429562 -0.000000000

 POSITION                                       TOTAL-FORCE (eV/Angst)
 -----------------------------------------------------------------------------------
      5.53585     -8.38305      5.46324        -0.002425      0.002931      0.004093
      4.10409     -0.13269      2.41396        -0.002425     -0.002931      0.004093
      1.84627     -4.54663      3.01098         0.012604      0.001711     -0.010817
      3.27802     -3.96911      6.06026         0.012604     -0.001711     -0.010817
      2.23442     -7.95260      2.69202        -0.014213     -0.001707     -0.001899
      6.43528     -5.20055      0.27571         0.004632     -0.008220      0.001424
      1.75185     -3.31519      3.57844         0.004632      0.008220      0.001424
     -2.44901     -0.56314      5.99474        -0.014213      0.001707     -0.001899
      0.88656     -5.52823      3.26820        -0.000711     -0.008316     -0.010800
      6.27265     -7.98276      1.44120         0.001485      0.002542      0.007420
      5.56999     -2.98751     -0.03452        -0.000711      0.008316     -0.010800
      1.58922     -0.53298      4.74393         0.001485     -0.002542      0.007420
      2.78353     -4.96103      2.06391         0.000155      0.008109      0.005432
      5.26172     -7.15828      5.99522         0.003155     -0.013533      0.002788
      4.21528     -3.55471      5.11319         0.000155     -0.008109      0.005432
      3.82996     -1.35747      2.94594         0.003155      0.013533      0.002788
      0.97856     -1.18651      2.18408        -0.001450      0.000349      0.003039
      0.38116     -4.88692      5.85047        -0.008518      0.003230      0.002442
      4.61727     -6.71540      3.05882         0.008846     -0.005944     -0.004042
      2.41032     -7.32923      5.23336        -0.001450     -0.000349      0.003039
      5.06459     -3.62882      2.54774        -0.008518     -0.003230      0.002442
      3.18552     -1.80034      0.00954         0.008846      0.005944     -0.004042
      2.92110     -2.05109      4.63038        -0.003559     -0.002825      0.000920
      1.48935     -6.46465      1.58110        -0.003559      0.002825      0.000920
 -----------------------------------------------------------------------------------
    total drift:                               -0.004374      0.000057     -0.008162
```

The levels, in eV, are:

```
on the mesh  k = 0.3333 0.0000 0.5000  spin 1  highest filled 2.8882  lowest empty 7.1511
on the mesh  k = 0.0000 0.0000 0.0000  spin 1  highest filled 2.8547  lowest empty 7.1064
```

The gap is 7.1064 − 2.8882 = 4.2182 eV.

Step 3:

```
point 1
DAV:  22    -0.235452798026E+03   -0.12147E-06   -0.77103E-07  3592   0.103E-02
   1 F= -.23545280E+03 E0= -.23545280E+03  d E =-.937964E-19  mag=     6.0000
  in kB      -9.18017    -3.32155   -28.63839    -0.00000     0.00000    12.22263
  largest force 27.0 meV/Å
point 2
DAV:  14    -0.235453691930E+03   -0.38732E-06   -0.18184E-06  3248   0.151E-02
   1 F= -.23545369E+03 E0= -.23545369E+03  d E =-.138223E-11  mag=     6.0000
  in kB      -9.65577    -4.31363   -29.49586    -0.00000     0.00000    12.29881
  largest force 10.9 meV/Å
point 3
DAV:  11    -0.235453971958E+03    0.77586E-06   -0.17839E-06  3144   0.189E-02
   1 F= -.23545397E+03 E0= -.23545397E+03  d E =-.436049E-51  mag=     6.0000
  in kB      -9.50011    -4.40379   -29.41265    -0.00000     0.00000    12.19379
  largest force 6.4 meV/Å
point 4
DAV:  17    -0.235440580345E+03   -0.27380E-06   -0.56231E-06  4456   0.192E-02
   1 F= -.23544058E+03 E0= -.23544058E+03  d E =-.154335E-63  mag=     6.0000
  in kB      -8.86013    -5.55443   -29.09801    -0.00000     0.00000    12.04890
  largest force 83.3 meV/Å
point 5
DAV:  15    -0.235454003375E+03    0.56467E-06   -0.48214E-06  4488   0.245E-02
   1 F= -.23545400E+03 E0= -.23545400E+03  d E =-.618779E-39  mag=     6.0000
  in kB      -9.35541    -4.35748   -29.27877    -0.00000     0.00000    12.13095
  largest force 5.4 meV/Å
```

The last point's cell, positions and forces are:

```
  volume of cell :      327.23
      direct lattice vectors                 reciprocal lattice vectors
     6.131509546 -0.000000017 -0.354070742     0.168075404  0.059446392  0.086298978
    -3.357526909 -0.000000009  6.539100518     0.009100729 -0.000000000  0.157599037
     3.065754748 -8.410939354 -0.177035396    -0.000000000 -0.118892785 -0.000000000

 POSITION                                       TOTAL-FORCE (eV/Angst)
 -----------------------------------------------------------------------------------
      5.46269     -8.25268      5.49861        -0.000681      0.000554     -0.001446
      4.07569     -0.15826      2.40610        -0.000681     -0.000554     -0.001446
      1.79308     -4.49874      3.06860         0.000703     -0.000649      0.001576
      3.18007     -3.91220      6.16112         0.000703      0.000649      0.001576
      2.21525     -7.89835      2.70004         0.000379      0.002162      0.002855
      6.42112     -5.13163      0.21255        -0.000448     -0.003645     -0.001555
      1.67660     -3.27931      3.65914        -0.000448      0.003645     -0.001555
     -2.52927     -0.51259      6.14662         0.000379     -0.002162      0.002855
      0.84596     -5.49574      3.31508        -0.004680      0.000329      0.001803
      6.26754     -7.91782      1.35376        -0.001193      0.002283      0.000776
      5.59048     -2.91519     -0.13151        -0.004680     -0.000329      0.001803
      1.52302     -0.49312      4.80034        -0.001193     -0.002283      0.000776
      2.73417     -4.88410      2.11027         0.003550     -0.003579     -0.002001
      8.50873     -7.06974     -0.44099         0.000567      0.002217      0.000800
      4.12116     -3.52684      5.20279         0.003550      0.003579     -0.002001
      3.76421     -1.34120      3.00560         0.000567     -0.002217      0.000800
      0.99563     -1.19637      2.14635        -0.000425     -0.000135     -0.000393
      0.28248     -4.84556      5.99746         0.001903     -0.000033     -0.000400
      4.59556     -6.67501      2.97024         0.000120     -0.000064      0.000975
      2.38263     -7.21457      5.23886        -0.000425      0.000135     -0.000393
      5.02700     -3.56538      2.55087         0.001903      0.000033     -0.000400
      3.20856     -1.73593     -0.12228         0.000120      0.000064      0.000975
      2.84667     -2.01154      4.69624         0.000204      0.000493     -0.002990
      1.45968     -6.39940      1.60372         0.000204     -0.000493     -0.002990
 -----------------------------------------------------------------------------------
    total drift:                               -0.002274      0.000017      0.008666
```

The levels, in eV, are:

```
on the mesh  k = 0.3333 0.0000 0.5000  spin 1  highest filled 2.8237  lowest empty 7.0447
on the mesh  k = 0.0000 0.0000 0.0000  spin 1  highest filled 2.8069  lowest empty 6.9946
```

The gap is 6.9946 − 2.8237 = 4.1709 eV.

Step 4:

```
point 1
DAV:  20    -0.235231058548E+03    0.21927E-06   -0.77038E-06  5496   0.219E-02
   1 F= -.23523106E+03 E0= -.23523106E+03  d E =-.714008E-46  mag=     6.0000
  in kB      -9.66175    -3.20080   -34.66977    -0.00000     0.00000    14.86569
  largest force 41.0 meV/Å
point 2
DAV:  15    -0.235235283959E+03   -0.90665E-06   -0.19790E-06  3112   0.183E-02
   1 F= -.23523528E+03 E0= -.23523528E+03  d E =-.125328E-43  mag=     6.0000
  in kB     -11.47255    -4.54709   -36.47069    -0.00000     0.00000    15.48733
  largest force 25.3 meV/Å
point 3
DAV:  10    -0.235235791671E+03    0.11159E-05   -0.65165E-06  5280   0.275E-02
   1 F= -.23523579E+03 E0= -.23523579E+03  d E =-.297729E-34  mag=     6.0000
  in kB     -11.06174    -4.40653   -36.18790    -0.00000     0.00000    15.43266
  largest force 10.6 meV/Å
point 4
DAV:   8    -0.235235846957E+03    0.44476E-06   -0.15311E-06  3728   0.233E-02
   1 F= -.23523585E+03 E0= -.23523585E+03  d E =-.286361E-32  mag=     6.0000
  in kB     -10.96790    -4.39759   -36.05137    -0.00000     0.00000    15.36001
  largest force 5.5 meV/Å
```

The last point's cell, positions and forces are:

```
  volume of cell :      331.16
      direct lattice vectors                 reciprocal lattice vectors
     6.145348981  0.000000001 -0.450352932     0.169082733  0.060153030  0.086759512
    -3.456511610 -0.000000020  6.736280750     0.011303998 -0.000000000  0.154250163
     3.072674490 -8.312133173 -0.225176491    -0.000000000 -0.120306061 -0.000000000

 POSITION                                       TOTAL-FORCE (eV/Angst)
 -----------------------------------------------------------------------------------
      5.39539     -8.13659      5.56291         0.003303      0.001381     -0.003295
      4.05097     -0.17554      2.41995         0.003303     -0.001381     -0.003295
      1.74111     -4.44754      3.11768         0.002320     -0.000307     -0.000641
      6.54204     -3.86459     -0.47564         0.002320      0.000307     -0.000641
      2.19691     -7.83613      2.72695        -0.000159      0.000705      0.000598
      6.41552     -5.07647      0.12935        -0.002699     -0.001579      0.002832
      1.61459     -3.23567      3.72267        -0.002699      0.001579      0.002832
     -2.60402     -0.47601      6.32027        -0.000159     -0.000705      0.000598
      0.79498     -5.44903      3.34807        -0.004457      0.000210      0.002222
      6.26133     -7.86247      1.28817        -0.003089      0.001831     -0.000108
      5.59591     -2.86311     -0.24524        -0.004457     -0.000210      0.002222
      1.46040     -0.44967      4.88148        -0.003089     -0.001831     -0.000108
      2.68987     -4.81823      2.15864         0.002096     -0.000938     -0.000969
      8.51568     -7.00185     -0.50043        -0.000503      0.003778      0.002466
      4.03429     -3.49390      5.30161         0.002096      0.000938     -0.000969
      3.71475     -1.31028      3.09288        -0.000503     -0.003778      0.002466
      1.00251     -1.20794      2.11448        -0.000906      0.003247      0.000731
      0.18720     -4.81252      6.16039         0.001039      0.002265      0.000014
      4.57044     -6.63602      2.89755         0.001161      0.000563      0.001258
      2.34693     -7.10419      5.25744        -0.000906     -0.003247      0.000731
      4.98813     -3.49962      2.56708         0.001039     -0.002265      0.000014
     -0.23049     -1.67612      6.49087         0.001161     -0.000563      0.001258
      2.77472     -1.97167      4.77179         0.001893     -0.000102     -0.005108
      1.43030     -6.34046      1.62882         0.001893      0.000102     -0.005108
 -----------------------------------------------------------------------------------
    total drift:                               -0.001699     -0.000133     -0.015811
```

The levels, in eV, are:

```
on the mesh  k = 0.0000 0.3333 0.0000  spin 1  highest filled 2.7632  lowest empty 7.0024
on the mesh  k = 0.0000 0.0000 0.0000  spin 1  highest filled 2.7530  lowest empty 6.8871
```

The gap is 6.8871 − 2.7632 = 4.1239 eV.

Step 5:

```
point 1
DAV:  20    -0.234980662014E+03    0.31917E-06   -0.79652E-06  5560   0.195E-02
   1 F= -.23498066E+03 E0= -.23498066E+03  d E =-.313236E-63  mag=     6.0000
  in kB     -10.63828    -2.80525   -36.17450    -0.00000     0.00000    15.92557
  largest force 32.3 meV/Å
point 2
DAV:  13    -0.234981678217E+03    0.26657E-06   -0.14917E-06  3056   0.171E-02
   1 F= -.23498168E+03 E0= -.23498168E+03  d E =-.699907E-18  mag=     6.0000
  in kB     -11.47648    -4.17866   -37.37906    -0.00000     0.00000    16.08030
  largest force 10.2 meV/Å
point 3
DAV:  10    -0.234981671357E+03    0.22463E-06   -0.10082E-05  5680   0.326E-02
   1 F= -.23498167E+03 E0= -.23498167E+03  d E =-.188625E-14  mag=     6.0000
  in kB     -11.30046    -4.43428   -36.81995    -0.00000     0.00000    15.78217
  largest force 11.1 meV/Å
point 4
DAV:   8    -0.234981779154E+03   -0.16612E-06   -0.17841E-06  3960   0.186E-02
   1 F= -.23498178E+03 E0= -.23498178E+03  d E =-.714302E-14  mag=     6.0000
  in kB     -11.17869    -4.37821   -36.94363    -0.00000     0.00000    15.81465
  largest force 2.6 meV/Å
```

The last point's cell, positions and forces are:

```
  volume of cell :      335.14
      direct lattice vectors                 reciprocal lattice vectors
     6.139520875  0.000000002 -0.546612455     0.170627916  0.060735431  0.087033603
    -3.543104323 -0.000000021  6.946196503     0.013427110 -0.000000000  0.150812556
     3.069760438 -8.232426913 -0.273306253     0.000000000 -0.121470863 -0.000000000

 POSITION                                       TOTAL-FORCE (eV/Angst)
 -----------------------------------------------------------------------------------
      5.29993     -8.05364      5.63226         0.000225      0.000064      0.000932
      4.00172     -0.17879      2.43247         0.000225     -0.000064      0.000932
      1.69861     -4.40702      3.14501         0.000493      0.000877     -0.000567
      2.99682     -3.82541      6.34480         0.000493     -0.000877     -0.000567
      2.16613     -7.78635      2.74694         0.000562     -0.000882     -0.000620
      6.41428     -5.03291      0.01118        -0.001448      0.001527      0.000938
      1.57296     -3.19952      3.75758        -0.001448     -0.001527      0.000938
     -2.67518     -0.44607      6.49335         0.000562      0.000882     -0.000620
      0.74573     -5.40465      3.35469        -0.001434      0.000328      0.000524
      6.21609     -7.80836      1.23078        -0.001153     -0.000846     -0.000441
      5.58705     -2.82778     -0.39171        -0.001434     -0.000328      0.000524
      1.37478     -0.42407      4.97719        -0.001153      0.000846     -0.000441
      2.65988     -4.77637      2.19422         0.000594      0.001190     -0.000019
      8.48395     -6.97120     -0.57260         0.000729      0.000339      0.000514
      3.95809     -3.45606      5.39401         0.000594     -0.001190     -0.000019
      3.64264     -1.26123      3.17380         0.000729     -0.000339      0.000514
      0.97626     -1.22416      2.07187        -0.001963     -0.000071     -0.000023
      0.09901     -4.79194      6.45719         0.002295     -0.000802     -0.000954
      4.54022     -6.61745      2.88215         0.000283      0.000976      0.000829
      2.27447     -7.00827      5.27166        -0.001963      0.000071     -0.000023
      4.94032     -3.44049      2.71078         0.002295      0.000802     -0.000954
     -0.30109     -1.61498      6.62856         0.000283     -0.000976      0.000829
      2.69379     -1.93587      4.84191         0.000815      0.000838     -0.001113
      7.53511     -6.29656      1.09551         0.000815     -0.000838     -0.001113
 -----------------------------------------------------------------------------------
    total drift:                               -0.001438      0.000077     -0.006320
```

The levels, in eV, are:

```
on the mesh  k = 0.0000 0.3333 0.0000  spin 1  highest filled 2.7083  lowest empty 6.9222
on the mesh  k = 0.0000 0.0000 0.0000  spin 1  highest filled 2.7025  lowest empty 6.7989
```

The gap is 6.7989 − 2.7083 = 4.0906 eV.

Step 6:

```
point 1
DAV:  19    -0.234584478447E+03   -0.47135E-07   -0.43149E-06  4880   0.289E-02
   1 F= -.23458448E+03 E0= -.23458448E+03  d E =-.104006E-11  mag=     6.0001
  in kB     -35.44818   -27.04209   -68.51391     0.00000    -0.00000    31.74228
  largest force 1021.6 meV/Å
point 2
DAV:  13    -0.234746163743E+03    0.16589E-06   -0.37333E-06  4216   0.222E-02
   1 F= -.23474616E+03 E0= -.23474616E+03  d E =-.105447E-12  mag=     6.0000
  in kB     -11.94271    -6.87509   -35.24424     0.00000    -0.00000    14.46271
  largest force 103.9 meV/Å
point 3
DAV:  13    -0.234754927261E+03    0.31063E-07   -0.12197E-06  3440   0.176E-02
   1 F= -.23475493E+03 E0= -.23475493E+03  d E =-.806484E-55  mag=     6.0000
  in kB     -10.23768    -4.33319   -27.16890     0.00000    -0.00000    11.49744
  largest force 94.7 meV/Å
point 4
DAV:  11    -0.234758450923E+03   -0.68930E-06   -0.12676E-06  3440   0.185E-02
   1 F= -.23475845E+03 E0= -.23475845E+03  d E =-.633962E-50  mag=     6.0000
  in kB      -8.89832    -3.08323   -29.09151     0.00000    -0.00000    12.16418
  largest force 32.2 meV/Å
point 5
DAV:   9    -0.234758942655E+03    0.11823E-05   -0.23029E-06  3544   0.219E-02
   1 F= -.23475894E+03 E0= -.23475894E+03  d E =-.196731E-46  mag=     6.0000
  in kB      -9.13579    -4.07705   -29.08889     0.00000    -0.00000    12.03754
  largest force 8.0 meV/Å
```

The last point's cell, positions and forces are:

```
  volume of cell :      338.52
      direct lattice vectors                 reciprocal lattice vectors
     6.105866674 -0.000000000 -0.635955792     0.172816003  0.061325022  0.086785083
    -3.603319542  0.000000000  7.175326268     0.015316842 -0.000000000  0.147058327
     3.052933337 -8.153278813 -0.317977896    -0.000000000 -0.122650043  0.000000000

 POSITION                                       TOTAL-FORCE (eV/Angst)
 -----------------------------------------------------------------------------------
      5.18334     -7.98336      5.72883         0.000711     -0.002907      0.000527
      3.93207     -0.16992      2.45915         0.000711      0.002907      0.000527
      1.66019     -4.36005      3.15607        -0.003822      0.000472      0.001270
      2.91147     -3.79323      6.42576        -0.003822     -0.000472      0.001270
      2.12746     -7.72660      2.77268        -0.000088      0.003151      0.001232
      6.40105     -4.99498     -0.12719         0.002838     -0.002070      0.000053
      1.54646     -3.15830      3.77845         0.002838      0.002070      0.000053
     -2.72713     -0.42668      6.67832        -0.000088     -0.003151      0.001232
      0.68914     -5.34376      3.33350        -0.000141     -0.000048     -0.001034
      6.13100     -7.74659      1.19559         0.000097      0.001008     -0.005340
      5.54374     -2.80952     -0.57214        -0.000141      0.000048     -0.001034
      1.27641     -0.40669      5.10124         0.000097     -0.001008     -0.005340
      2.63883     -4.73777      2.22568         0.002365     -0.002323     -0.006825
      8.41250     -6.96159     -0.63516        -0.002152      0.005105      0.005814
      3.89010     -3.41551      5.49537         0.002365      0.002323     -0.006825
      3.55791     -1.19169      3.27048        -0.002152     -0.005105      0.005814
      0.92304     -1.23999      2.02763         0.001969     -0.000915     -0.001465
      3.64082     -4.77138     -0.30262        -0.002478     -0.000804      0.005817
      4.49934     -6.60048      2.92534        -0.002115     -0.003086      0.002691
      2.17431     -6.91329      5.29731         0.001969      0.000915     -0.001465
      4.89210     -3.38190      2.96707        -0.002478      0.000804      0.005817
     -0.35525     -1.55280      6.83098        -0.002115      0.003086      0.002691
      2.60708     -1.90001      4.91933         0.002815      0.003082     -0.002740
      7.46167     -6.25326      1.01369         0.002815     -0.003082     -0.002740
 -----------------------------------------------------------------------------------
    total drift:                                0.008321     -0.000232     -0.025343
```

The levels, in eV, are:

```
on the mesh  k = 0.0000 0.0000 0.5000  spin 1  highest filled 2.6867  lowest empty 6.8162
on the mesh  k = 0.0000 0.0000 0.0000  spin 1  highest filled 2.6704  lowest empty 6.6677
```

The gap is 6.6677 − 2.6867 = 3.9810 eV.

The table follows the longest of each kind of bond that the unstrained crystal has, which are the contacts within 1.2 times an atom's nearest distance and under 1 Å longer than the sum of the covalent radii, or else under 1.1 times that sum, counting only a cation's distances to anions. Together, the steps are:

| strain (%) | stress (GPa) | energy (meV/atom) | volume (Å³/atom) | space group | gap on the mesh (eV) | cell's moment (μB) | largest atom's moment (μB) | longest B–O (Å) | longest Cr–O (Å) | longest K–O (Å) |
| --- | --- | --- | --- | --- | --- | --- | --- | --- | --- | --- |
| 0.00 | 0.048 | 0.00 | 13.347 | Cc | 4.269 | 6.00 | 2.50 | 1.397 | 2.040 | 3.040 |
| 3.00 | 0.865 | 1.51 | 13.528 | Cc | 4.309 | 6.00 | 2.50 | 1.393 | 2.045 | 3.382 |
| 6.10 | 1.811 | 2.15 | 13.490 | Cc | 4.218 | 6.00 | 2.51 | 1.397 | 2.042 | 4.134 |
| 9.29 | 3.133 | 8.33 | 13.635 | Cc | 4.171 | 6.00 | 2.51 | 1.398 | 2.044 | 4.362 |
| 12.57 | 3.970 | 17.42 | 13.798 | Cc | 4.124 | 6.00 | 2.51 | 1.399 | 2.046 | 4.558 |
| 15.94 | 4.086 | 28.01 | 13.964 | Cc | 4.091 | 6.00 | 2.51 | 1.402 | 2.053 | 4.680 |
| 19.41 | 3.118 | 37.29 | 14.105 | Cc | 3.981 | 6.00 | 2.50 | 1.402 | 2.068 | 4.740 |

In the relaxed steps the other five stresses stay within 0.062 GPa of the unstrained cell's. The first step's rise in stress over its strain is 27.3 GPa, where the elastic tensor, calculated separately, gives 58.9 for a very small one. The work of a step is the mean of stress times volume at its two ends, times its logarithmic strain, summed over the components. Up to step 5 that comes to 29.7 meV per atom, against a rise in energy of 28.0.

The highest stress is 4.09 GPa, at step 5, so the peak lies at a strain between 12.6 and 19.4%. If the curve bends downwards, no step rises by more than the one before it, so the peak is at most 2 × 3.970 − 3.133 = 4.81 GPa. The strength is then 4.09 to 4.81 GPa. At step 6 the bond that has stretched most in proportion, which need not be the longest, is K–O, from 2.93 Å at rest to 4.74. By the last relaxed step a new bond has formed, K–O, from 3.74 Å at rest to 2.71, so the structure is rearranging and not only stretching. A contact that was no bond at rest counts as a new one once it comes from beyond 1.25 to within 1.15 times its atom's nearest distance at rest, or from beyond 1.5 to within 1.2, if it is then under 1 Å longer than the sum of the covalent radii.

### The pull along [−1 0 0]

In Cartesian axes the pull is along (1.00, 0.00, 0.01). Each step adds a strain of 3% to the last cell. Step 4, where the stress falls, started without a guess.

Step 1:

```
point 1
DAV:  20    -0.235600818072E+03   -0.32452E-06   -0.77087E-07  3840   0.178E-02
   1 F= -.23560082E+03 E0= -.23560082E+03  d E =-.340655E-11  mag=     6.0001
  in kB     -20.34015    -3.71559    -3.21423     0.00000    -0.00000    -1.25670
  largest force 38.1 meV/Å
point 2
DAV:  15    -0.235602461757E+03    0.10770E-06   -0.22580E-06  3272   0.186E-02
   1 F= -.23560246E+03 E0= -.23560246E+03  d E =-.139857E-53  mag=     6.0000
  in kB     -21.66005    -4.68863    -3.91032     0.00000    -0.00000    -0.17632
  largest force 21.5 meV/Å
point 3
DAV:   8    -0.235602836169E+03   -0.53052E-06   -0.55730E-06  5320   0.359E-02
   1 F= -.23560284E+03 E0= -.23560284E+03  d E =-.302341E-45  mag=     6.0000
  in kB     -21.19194    -4.35699    -3.98394    -0.00000    -0.00000     0.02884
  largest force 6.7 meV/Å
point 4
DAV:  13    -0.235602168393E+03   -0.98919E-06   -0.93790E-06  4880   0.275E-02
   1 F= -.23560217E+03 E0= -.23560217E+03  d E =-.647526E-42  mag=     6.0000
  in kB     -20.71003    -4.40926    -4.67778    -0.00000     0.00000     0.10365
  largest force 23.1 meV/Å
point 5
DAV:  14    -0.235603009363E+03   -0.69090E-06   -0.13385E-06  3056   0.147E-02
   1 F= -.23560301E+03 E0= -.23560301E+03  d E =-.155708E-33  mag=     6.0000
  in kB     -21.18460    -4.43499    -4.24020     0.00000    -0.00000     0.00401
  largest force 4.3 meV/Å
```

The last point's cell, positions and forces are:

```
  volume of cell :      323.68
      direct lattice vectors                 reciprocal lattice vectors
     6.280105772 -0.000000000  0.107942308     0.157897480  0.058700662  0.077700084
    -2.952650327 -0.000000018  6.000200028    -0.002840542 -0.000000000  0.165263303
     3.140052886 -8.517791399  0.053971129    -0.000000000 -0.117401325 -0.000000000

 POSITION                                       TOTAL-FORCE (eV/Angst)
 -----------------------------------------------------------------------------------
      5.88819     -0.30134      0.11173        -0.000892      0.000329      0.000312
      7.55191     -8.21645      3.16580        -0.000892     -0.000329      0.000312
      2.07921     -4.09994      2.52403         0.000985     -0.000643     -0.000588
      3.74293     -4.41785      5.57811         0.000985      0.000643     -0.000588
      2.24626     -7.24232      3.29975         0.001634     -0.001567     -0.001367
      4.01968     -5.66165      6.06089         0.001445     -0.001930     -0.000392
      2.35595     -2.85614      3.00682         0.001445      0.001930     -0.000392
      0.58253     -1.27547      0.24568         0.001634      0.001567     -0.001367
      0.89218     -4.79096      2.70834        -0.001292     -0.001892      0.001870
      6.59297     -7.78438      2.25296        -0.003175      0.002748     -0.000831
      2.55590     -3.72683      5.76241        -0.001292      0.001892      0.001870
      1.97659     -0.73342      5.19909        -0.003175     -0.002748     -0.000831
      2.96379     -4.78957      1.69336         0.001257     -0.000777     -0.000210
      2.83766     -7.58253      0.61452        -0.000105      0.002496     -0.001254
      4.62752     -3.72823      4.74744         0.001257      0.000777     -0.000210
      4.50138     -0.93526      3.66859        -0.000105     -0.002496     -0.001254
      1.11661     -0.56873      2.71524         0.000172      0.000373      0.001167
      0.72873     -5.49337      5.21251        -0.000957      0.000752      0.000790
      4.69896     -6.03739      3.20358         0.000949     -0.000746      0.001828
      2.78034     -7.94906      5.76931         0.000172     -0.000373      0.001167
      5.34511     -3.02442      2.26638        -0.000957     -0.000752      0.000790
      3.03524     -2.48040      0.14951         0.000949      0.000746      0.001828
      3.29296     -2.20966      4.68005        -0.000021     -0.000123     -0.001324
      1.62924     -6.30813      1.62598        -0.000021      0.000123     -0.001324
 -----------------------------------------------------------------------------------
    total drift:                               -0.002848     -0.000054      0.008835
```

The levels, in eV, are:

```
on the mesh  k = -0.3333 0.3333 0.5000  spin 1  highest filled 2.9249  lowest empty 7.2052
on the mesh  k = 0.0000 0.0000 0.0000  spin 1  highest filled 2.8815  lowest empty 7.1616
```

The gap is 7.1616 − 2.9249 = 4.2367 eV.

Step 2:

```
point 1
DAV:  20    -0.235446729832E+03   -0.59348E-06   -0.57083E-06  5144   0.219E-02
   1 F= -.23544673E+03 E0= -.23544673E+03  d E =-.572673E-48  mag=     6.0000
  in kB     -36.76212    -3.29167    -3.16869     0.00000     0.00000    -0.80069
  largest force 24.2 meV/Å
point 2
DAV:  15    -0.235447791181E+03   -0.39210E-07   -0.19830E-06  3240   0.180E-02
   1 F= -.23544779E+03 E0= -.23544779E+03  d E =-.271886E-12  mag=     6.0000
  in kB     -37.81928    -4.43545    -4.08148     0.00000     0.00000    -0.25688
  largest force 18.5 meV/Å
point 3
DAV:   8    -0.235448240357E+03   -0.56138E-07   -0.21069E-06  3952   0.295E-02
   1 F= -.23544824E+03 E0= -.23544824E+03  d E =-.849593E-17  mag=     6.0000
  in kB     -37.51523    -4.34220    -3.98056     0.00000     0.00000    -0.21536
  largest force 2.6 meV/Å
```

The last point's cell, positions and forces are:

```
  volume of cell :      327.93
      direct lattice vectors                 reciprocal lattice vectors
     6.468398292 -0.000000019  0.117909461     0.153171586  0.059059634  0.078239470
    -3.030582672  0.000000009  5.933055967    -0.003044026  0.000000000  0.166992328
     3.234199121 -8.466019229  0.058954730    -0.000000000 -0.118119269 -0.000000000

 POSITION                                       TOTAL-FORCE (eV/Angst)
 -----------------------------------------------------------------------------------
      6.06479     -0.31049      0.15101         0.000621     -0.000406      0.001230
      7.78370     -8.15553      3.17649         0.000621      0.000406      0.001230
      2.14671     -4.04461      2.48504         0.000828      0.000139     -0.001511
      3.86562     -4.42141      5.51053         0.000828     -0.000139     -0.001511
      2.29808     -7.18642      3.29659         0.001902      0.000638      0.001724
      4.17097     -5.66019      5.98840         0.001629     -0.000932     -0.001614
      2.45207     -2.80583      2.96292         0.001629      0.000932     -0.001614
      0.57917     -1.27960      0.27110         0.001902     -0.000638      0.001724
      0.94342     -4.70940      2.66422        -0.000663      0.000081     -0.000226
      6.81218     -7.71419      2.27975        -0.001911     -0.001044      0.000414
      2.66232     -3.75662      5.68970        -0.000663     -0.000081     -0.000226
      2.06269     -0.75183      5.18732        -0.001911      0.001044      0.000414
      3.02481     -4.75469      1.66257         0.000159      0.000507     -0.000767
      2.91986     -7.53749      0.64242         0.001111      0.001569      0.001258
      4.74372     -3.71132      4.68806         0.000159     -0.000507     -0.000767
      4.63877     -0.92853      3.66790         0.001111     -0.001569      0.001258
      1.16380     -0.54683      2.71577        -0.001300      0.000228     -0.000495
      0.76164     -5.49251      5.13280        -0.001711      0.000570      0.000060
      4.83159     -5.97104      3.12089        -0.001333      0.000006      0.000473
      2.88270     -7.91919      5.74126        -0.001300     -0.000228     -0.000495
      5.51113     -2.97351      2.22523        -0.001711     -0.000570      0.000060
      3.11268     -2.49498      0.09541        -0.001333     -0.000006      0.000473
      3.39969     -2.20509      4.64134         0.000668     -0.001060     -0.000546
      1.68078     -6.26093      1.61586         0.000668      0.001060     -0.000546
 -----------------------------------------------------------------------------------
    total drift:                                0.005024     -0.000205      0.002769
```

The levels, in eV, are:

```
on the mesh  k = -0.3333 0.3333 0.5000  spin 1  highest filled 2.8732  lowest empty 7.1337
on the mesh  k = 0.0000 0.0000 0.0000  spin 1  highest filled 2.8278  lowest empty 7.0871
```

The gap is 7.0871 − 2.8732 = 4.2139 eV.

Step 3:

```
point 1
DAV:  22    -0.235195628808E+03   -0.70071E-07   -0.45032E-07  3680   0.105E-02
   1 F= -.23519563E+03 E0= -.23519563E+03  d E =-.256762E-25  mag=     6.0000
  in kB     -49.77080    -3.75608    -2.65352     0.00000    -0.00000    -0.97792
  largest force 36.8 meV/Å
point 2
DAV:  15    -0.235199090914E+03   -0.25746E-06   -0.17511E-06  3400   0.158E-02
   1 F= -.23519909E+03 E0= -.23519909E+03  d E =-.905011E-15  mag=     6.0000
  in kB     -51.24928    -4.35533    -3.78253     0.00000    -0.00000    -0.62425
  largest force 14.7 meV/Å
point 3
DAV:  10    -0.235199422655E+03   -0.50397E-06   -0.23973E-06  3736   0.199E-02
   1 F= -.23519942E+03 E0= -.23519942E+03  d E =-.670313E-11  mag=     6.0000
  in kB     -51.14613    -4.31171    -3.84457     0.00000    -0.00000    -0.46574
  largest force 11.7 meV/Å
point 4
DAV:   9    -0.235199427814E+03    0.93703E-06   -0.20084E-06  3520   0.185E-02
   1 F= -.23519943E+03 E0= -.23519943E+03  d E =-.445272E-63  mag=     6.0000
  in kB     -51.17676    -4.39944    -4.19127     0.00000    -0.00000    -0.33877
  largest force 8.4 meV/Å
```

The last point's cell, positions and forces are:

```
  volume of cell :      332.82
      direct lattice vectors                 reciprocal lattice vectors
     6.662475739 -0.000000000  0.115035737     0.148728617  0.059309812  0.079098857
    -3.122702315  0.000000000  5.871579160    -0.002913885 -0.000000000  0.168762232
     3.331237869 -8.430308339  0.057517869    -0.000000000 -0.118619623  0.000000000

 POSITION                                       TOTAL-FORCE (eV/Angst)
 -----------------------------------------------------------------------------------
      6.23972     -0.31646      0.16916        -0.001572     -0.001001      0.001202
      8.00961     -8.11385      3.16247        -0.001572      0.001001      0.001202
      2.21673     -4.00553      2.44510        -0.001479      0.000294     -0.000123
      3.98662     -4.42478      5.43840        -0.001479     -0.000294     -0.000123
      2.34351     -7.15616      3.28276        -0.002718      0.004907      0.006205
      4.31591     -5.66205      5.90411        -0.001034     -0.005914      0.000228
      2.54602     -2.76825      2.91081        -0.001034      0.005914      0.000228
      0.57362     -1.27415      0.28946        -0.002718     -0.004907      0.006205
      1.00014     -4.64574      2.62431        -0.004175      0.002083     -0.001286
      7.02882     -7.65443      2.28330        -0.002921      0.003250     -0.000340
      2.77003     -3.78457      5.61761        -0.004175     -0.002083     -0.001286
      2.13623     -0.77588      5.16157        -0.002921     -0.003250     -0.000340
      3.08792     -4.73656      1.63174         0.005675      0.000570     -0.002348
      2.98903     -7.50335      0.65152         0.006084     -0.000889      0.001509
      4.85781     -3.69375      4.62505         0.005675     -0.000570     -0.002348
      4.75892     -0.92696      3.64483         0.006084      0.000889      0.001509
      1.21005     -0.53458      2.70740         0.002872     -0.000265     -0.001899
      0.79586     -5.49590      5.06287         0.001068      0.002721     -0.000660
      4.95938     -5.92565      3.04993        -0.002013      0.003677      0.001892
      2.97993     -7.89573      5.70071         0.002872      0.000265     -0.001899
      5.68845     -2.93441      2.18460         0.001068     -0.002721     -0.000660
      3.18949     -2.50466      0.05663        -0.002013     -0.003677      0.001892
      3.49998     -2.20247      4.59396         0.000211     -0.000103     -0.004379
      1.73010     -6.22784      1.60065         0.000211      0.000103     -0.004379
 -----------------------------------------------------------------------------------
    total drift:                                0.008645     -0.000036     -0.003812
```

The levels, in eV, are:

```
on the mesh  k = -0.3333 0.3333 0.5000  spin 1  highest filled 2.8110  lowest empty 7.0491
on the mesh  k = 0.0000 0.0000 0.0000  spin 1  highest filled 2.7625  lowest empty 7.0045
```

The gap is 7.0045 − 2.8110 = 4.1935 eV.

Step 4:

```
point 1
DAV:  20    -0.234742541921E+03   -0.72470E-07   -0.10521E-06  3840   0.206E-02
   1 F= -.23474254E+03 E0= -.23474254E+03  d E =-.650298E-16  mag=     6.0001
  in kB    -100.81682   -22.48950   -20.64380    -0.00000     0.00000    -2.69464
  largest force 1147.1 meV/Å
point 2
DAV:  12    -0.234872155270E+03    0.41297E-07   -0.99939E-06  5368   0.304E-02
   1 F= -.23487216E+03 E0= -.23487216E+03  d E =-.420575E-62  mag=     6.0000
  in kB     -57.83737    -3.97715    -3.36111    -0.00000     0.00000    -0.31363
  largest force 141.8 meV/Å
point 3
DAV:  12    -0.234874368906E+03   -0.52700E-06   -0.55461E-06  4736   0.286E-02
   1 F= -.23487437E+03 E0= -.23487437E+03  d E =-.895197E-56  mag=     6.0000
  in kB     -60.59867    -3.73932    -3.89235    -0.00000    -0.00000    -0.95173
  largest force 32.5 meV/Å
point 4
DAV:  13    -0.234875207160E+03   -0.44930E-06   -0.26270E-06  3584   0.161E-02
   1 F= -.23487521E+03 E0= -.23487521E+03  d E =-.602786E-50  mag=     6.0000
  in kB     -61.21767    -4.35073    -4.24583    -0.00000     0.00000    -0.59864
  largest force 34.8 meV/Å
point 5
DAV:  14    -0.234875954968E+03   -0.66039E-06   -0.19108E-06  3184   0.173E-02
   1 F= -.23487595E+03 E0= -.23487595E+03  d E =-.338788E-45  mag=     6.0000
  in kB     -60.48088    -4.83767    -4.46132    -0.00000     0.00000    -0.47714
  largest force 33.3 meV/Å
point 6
DAV:  15    -0.234876999600E+03   -0.71199E-06   -0.19522E-06  3280   0.212E-02
   1 F= -.23487700E+03 E0= -.23487700E+03  d E =-.207410E-29  mag=     6.0000
  in kB     -58.05322    -6.75972    -5.64929    -0.00000     0.00000    -0.51347
  largest force 89.0 meV/Å
point 7
DAV:  15    -0.234878524661E+03   -0.57017E-06   -0.29369E-06  3368   0.238E-02
   1 F= -.23487852E+03 E0= -.23487852E+03  d E =-.209693E-23  mag=     6.0000
  in kB     -54.44100    -8.90310    -6.38642    -0.00000     0.00000    -0.41450
  largest force 124.3 meV/Å
point 8
DAV:  15    -0.234881369524E+03   -0.11382E-05   -0.65710E-06  3608   0.280E-02
   1 F= -.23488137E+03 E0= -.23488137E+03  d E =-.163141E-42  mag=     6.0000
  in kB     -50.12911    -7.06233    -5.11212    -0.00000     0.00000    -0.25309
  largest force 77.7 meV/Å
point 9
DAV:  12    -0.234884906415E+03    0.13790E-06   -0.20902E-06  3656   0.236E-02
   1 F= -.23488491E+03 E0= -.23488491E+03  d E =-.288506E-35  mag=     6.0000
  in kB     -49.94932    -3.17184    -3.79195    -0.00000    -0.00000    -0.48433
  largest force 91.9 meV/Å
point 10
DAV:  14    -0.234883524819E+03   -0.81466E-06   -0.58792E-06  3720   0.281E-02
   1 F= -.23488352E+03 E0= -.23488352E+03  d E =-.435863E-41  mag=     6.0000
  in kB     -50.24792    -5.98019    -5.46332    -0.00000     0.00000    -0.88509
  largest force 77.8 meV/Å
point 11
DAV:  14    -0.234885898382E+03   -0.82866E-06   -0.27559E-06  3104   0.224E-02
   1 F= -.23488590E+03 E0= -.23488590E+03  d E =-.152901E-28  mag=     6.0000
  in kB     -51.32973    -4.41600    -3.77106    -0.00000     0.00000    -0.17351
  largest force 38.2 meV/Å
point 12
DAV:   8    -0.234885941147E+03   -0.34823E-06   -0.21286E-06  3944   0.265E-02
   1 F= -.23488594E+03 E0= -.23488594E+03  d E =-.254628E-29  mag=     6.0000
  in kB     -50.99964    -4.08618    -3.92834    -0.00000     0.00000    -0.28505
  largest force 4.6 meV/Å
```

The last point's cell, positions and forces are:

```
  volume of cell :      339.74
      direct lattice vectors                 reciprocal lattice vectors
     6.862878885  0.000000000  0.064082065     0.144939754  0.058007438  0.082644369
    -3.257426129  0.000000017  5.712797434    -0.001625830  0.000000001  0.174118545
     3.431439443 -8.619584268  0.032041058    -0.000000000 -0.116014876  0.000000000

 POSITION                                       TOTAL-FORCE (eV/Angst)
 -----------------------------------------------------------------------------------
      3.06737     -0.27006      5.73064        -0.003958      0.000351      0.000327
      8.12752     -8.34952      2.90628        -0.003958     -0.000351      0.000327
      2.21533     -4.18855      2.41963        -0.001039     -0.001104     -0.001079
      4.01805     -4.43104      5.30807        -0.001039      0.001104     -0.001079
      2.33272     -7.48390      3.09667         0.001163     -0.001241      0.003539
      4.25052     -5.71750      5.69753        -0.001952      0.001334     -0.001324
      2.44779     -2.90209      2.80909        -0.001952     -0.001334     -0.001324
      0.52999     -1.13568      0.20823         0.001163      0.001241      0.003539
      1.02894     -4.87239      2.66568         0.002761      0.003344      0.001688
      7.15462     -7.75398      2.09781        -0.001513      0.000784      0.000523
      2.83166     -3.74720      5.55412         0.002761     -0.003344      0.001688
      2.09447     -0.86561      4.92216        -0.001513     -0.000784      0.000523
      3.10137     -4.92374      1.62834        -0.001504      0.000433      0.000220
      2.86282     -7.60345      0.40846         0.002404      0.000166      0.001612
      4.90409     -3.69585      4.51678        -0.001504     -0.000433      0.000220
      4.66555     -1.01614      3.29690         0.002404     -0.000166      0.001612
      1.41250     -0.39733      2.48290         0.001420      0.000233     -0.001185
      1.18799     -5.78022      5.10023         0.003342     -0.001136     -0.000143
      5.26491     -5.88559      3.03957         0.000115      0.002262     -0.001150
      3.21523     -8.22226      5.37134         0.001420     -0.000233     -0.001185
      6.24815     -2.83937      2.27588         0.003342      0.001136     -0.000143
      3.46218     -2.73400      0.15113         0.000115     -0.002262     -0.001150
      3.51215     -2.23143      4.40849        -0.001238      0.000553     -0.003027
      1.70943     -6.38815      1.52005        -0.001238     -0.000553     -0.003027
 -----------------------------------------------------------------------------------
    total drift:                               -0.009844     -0.000511     -0.010477
```

The levels, in eV, are:

```
on the mesh  k = 0.0000 0.0000 0.5000  spin 1  highest filled 2.7288  lowest empty 7.0369
on the mesh  k = 0.0000 0.0000 0.0000  spin 1  highest filled 2.6855  lowest empty 6.8293
```

The gap is 6.8293 − 2.7288 = 4.1005 eV.

Step 5:

```
point 1
DAV:  21    -0.234423088083E+03    0.35741E-06   -0.78937E-07  3784   0.133E-02
   1 F= -.23442309E+03 E0= -.23442309E+03  d E =-.630856E-31  mag=     6.0000
  in kB     -99.72988   -22.74619   -19.50636     0.00000     0.00000    -0.55207
  largest force 1055.0 meV/Å
point 2
DAV:  13    -0.234579489690E+03   -0.36985E-06   -0.18223E-06  3816   0.227E-02
   1 F= -.23457949E+03 E0= -.23457949E+03  d E =-.191477E-12  mag=     6.0000
  in kB     -53.72160    -3.94943    -5.04170     0.00000     0.00000    -0.35055
  largest force 106.8 meV/Å
point 3
DAV:  15    -0.234598656997E+03    0.75734E-06   -0.81213E-06  4440   0.315E-02
   1 F= -.23459866E+03 E0= -.23459866E+03  d E =-.222080E-14  mag=     6.0000
  in kB     -49.85108    -4.79294    -4.64970     0.00000     0.00000    -0.73139
  largest force 129.5 meV/Å
point 4
DAV:  17    -0.234621240493E+03   -0.48868E-06   -0.33526E-06  3928   0.191E-02
   1 F= -.23462124E+03 E0= -.23462124E+03  d E =-.164326E-41  mag=     6.0000
  in kB     -47.16965    -7.94087    -5.36633     0.00000     0.00000    -2.03556
  largest force 207.9 meV/Å
point 5
DAV:  16    -0.234634707359E+03   -0.43169E-06   -0.63305E-06  4480   0.216E-02
   1 F= -.23463471E+03 E0= -.23463471E+03  d E =-.632380E-50  mag=     6.0000
  in kB     -39.79908    -9.50150    -6.50065     0.00000     0.00000    -2.02862
  largest force 176.5 meV/Å
point 6
DAV:  16    -0.234633967503E+03   -0.17798E-06   -0.87514E-06  5160   0.215E-02
   1 F= -.23463397E+03 E0= -.23463397E+03  d E =-.202519E-13  mag=     6.0000
  in kB     -33.94973    -3.27176    -4.05063     0.00000     0.00000    -0.82263
  largest force 229.2 meV/Å
point 7
DAV:  15    -0.234645410329E+03    0.27672E-06   -0.61126E-06  4520   0.216E-02
   1 F= -.23464541E+03 E0= -.23464541E+03  d E =-.818147E-42  mag=     6.0000
  in kB     -36.10331    -1.47434    -1.88013     0.00000    -0.00000     0.54262
  largest force 200.7 meV/Å
point 8
DAV:  16    -0.234655721963E+03   -0.25745E-06   -0.17434E-06  3128   0.139E-02
   1 F= -.23465572E+03 E0= -.23465572E+03  d E =-.527320E-41  mag=     6.0000
  in kB     -35.99869    -4.60072    -3.05241     0.00000     0.00000    -0.35758
  largest force 50.8 meV/Å
point 9
DAV:  16    -0.234666143617E+03   -0.26912E-06   -0.18262E-06  3096   0.137E-02
   1 F= -.23466614E+03 E0= -.23466614E+03  d E =-.309865E-48  mag=     6.0000
  in kB     -36.84710    -6.21476    -3.61298     0.00000     0.00000    -0.50911
  largest force 99.6 meV/Å
point 10
DAV:  15    -0.234668566496E+03    0.72565E-06   -0.80582E-06  4552   0.348E-02
   1 F= -.23466857E+03 E0= -.23466857E+03  d E =-.153651E-46  mag=     6.0000
  in kB     -41.88024    -7.27314    -5.63285     0.00000     0.00000    -0.25450
  largest force 181.1 meV/Å
point 11
DAV:  15    -0.234673465043E+03    0.17496E-06   -0.46685E-06  3736   0.223E-02
   1 F= -.23467347E+03 E0= -.23467347E+03  d E =-.820338E-40  mag=     6.0000
  in kB     -38.39649    -4.87456    -4.46743     0.00000     0.00000    -1.07904
  largest force 56.9 meV/Å
point 12
DAV:  15    -0.234681990266E+03   -0.42872E-07   -0.12933E-06  2912   0.204E-02
   1 F= -.23468199E+03 E0= -.23468199E+03  d E =-.490828E-31  mag=     6.0000
  in kB     -40.63444    -4.94899    -3.71591     0.00000     0.00000    -0.66408
  largest force 30.4 meV/Å
point 13
DAV:  15    -0.234682907915E+03    0.54920E-06   -0.21630E-06  3232   0.232E-02
   1 F= -.23468291E+03 E0= -.23468291E+03  d E =-.196149E-43  mag=     6.0000
  in kB     -43.75302    -4.83296    -3.73318     0.00000     0.00000    -0.10827
  largest force 55.8 meV/Å
point 14
DAV:  14    -0.234684437675E+03   -0.88897E-06   -0.35960E-06  3416   0.235E-02
   1 F= -.23468444E+03 E0= -.23468444E+03  d E =-.181745E-27  mag=     6.0000
  in kB     -41.48936    -4.39337    -3.91501     0.00000     0.00000    -0.24564
  largest force 15.9 meV/Å
point 15
DAV:  14    -0.234685616215E+03   -0.56410E-06   -0.23602E-06  3208   0.242E-02
   1 F= -.23468562E+03 E0= -.23468562E+03  d E =-.619083E-28  mag=     6.0000
  in kB     -43.00342    -4.37940    -4.24217     0.00000     0.00000    -0.33963
  largest force 18.5 meV/Å
```

The last point's cell, positions and forces are:

```
  volume of cell :      345.45
      direct lattice vectors                 reciprocal lattice vectors
     7.069092647 -0.000000021  0.047404486     0.140893325  0.057593039  0.084633988
    -3.367705849  0.000000010  5.606344264    -0.001191325  0.000000000  0.177653730
     3.534546298 -8.681604747  0.023702243    -0.000000000 -0.115186078 -0.000000000

 POSITION                                       TOTAL-FORCE (eV/Angst)
 -----------------------------------------------------------------------------------
      3.04797     -0.07408      5.32904         0.005207     -0.005458     -0.002308
      8.26637     -8.60753      2.54957         0.005207      0.005458     -0.002308
      2.25927     -4.39001      2.52460         0.001352     -0.006828      0.001767
      4.10997     -4.29160      5.35147         0.001352      0.006828      0.001767
      2.39075     -7.93287      2.71718        -0.007546      0.001685     -0.007481
      7.61130     -5.59743      0.11009         0.003734     -0.003256     -0.000621
      2.39290     -3.08417      2.88956         0.003734      0.003256     -0.000621
     -2.82765     -0.74873      5.49665        -0.007546     -0.001685     -0.007481
      1.13408     -5.14140      2.85164         0.003395     -0.005813     -0.004830
      7.31423     -7.81447      1.89734         0.001459     -0.002238     -0.004887
      6.35248     -3.54021      0.07217         0.003395      0.005813     -0.004830
      2.09583     -0.86713      4.67681         0.001459      0.002238     -0.004887
      3.14523     -5.06630      1.68922        -0.000996     -0.000898      0.006627
      6.35398     -7.44124      5.61769        -0.005134      0.011522      0.013551
      4.99592     -3.61531      4.51610        -0.000996      0.000898      0.006627
      4.50328     -1.24036      2.79082        -0.005134     -0.011522      0.013551
      1.57937     -0.50744      2.19249        -0.002556      0.001700     -0.004769
      1.41715     -5.81372      5.37566        -0.006171      0.000890      0.005630
      5.68758     -5.98601      3.37829         0.001256      0.002212      0.000999
      3.43006     -8.17417      5.01936        -0.002556     -0.001700     -0.004769
      6.63554     -2.86789      2.59619        -0.006171     -0.000890      0.005630
      3.83689     -2.69560      0.55141         0.001256     -0.002212      0.000999
      3.55996     -2.19284      4.28404         0.006000      0.000220     -0.003676
      8.77836     -6.48877      1.50457         0.006000     -0.000220     -0.003676
 -----------------------------------------------------------------------------------
    total drift:                               -0.007735      0.000009     -0.007245
```

The levels, in eV, are:

```
on the mesh  k = 0.3333 0.0000 0.0000  spin 1  highest filled 2.7407  lowest empty 6.8863
on the mesh  k = 0.0000 0.0000 0.0000  spin 1  highest filled 2.7345  lowest empty 6.5602
```

The gap is 6.5602 − 2.7407 = 3.8195 eV.

The table follows the longest of each kind of bond that the unstrained crystal has, which are the contacts within 1.2 times an atom's nearest distance and under 1 Å longer than the sum of the covalent radii, or else under 1.1 times that sum, counting only a cation's distances to anions. Together, the steps are:

| strain (%) | stress (GPa) | energy (meV/atom) | volume (Å³/atom) | space group | gap on the mesh (eV) | cell's moment (μB) | largest atom's moment (μB) | longest B–O (Å) | longest Cr–O (Å) | longest K–O (Å) |
| --- | --- | --- | --- | --- | --- | --- | --- | --- | --- | --- |
| 0.00 | 0.004 | 0.00 | 13.347 | Cc | 4.269 | 6.00 | 2.50 | 1.397 | 2.040 | 3.040 |
| 3.00 | 1.745 | 2.13 | 13.487 | Cc | 4.237 | 6.00 | 2.51 | 1.399 | 2.045 | 3.084 |
| 6.09 | 3.383 | 8.57 | 13.664 | Cc | 4.214 | 6.00 | 2.52 | 1.401 | 2.049 | 3.151 |
| 9.27 | 4.755 | 18.94 | 13.867 | Cc | 4.194 | 6.00 | 2.52 | 1.402 | 2.054 | 3.244 |
| 12.54 | 4.745 | 32.00 | 14.156 | Cc | 4.101 | 6.00 | 2.52 | 1.398 | 2.035 | 3.838 |
| 15.92 | 3.951 | 40.35 | 14.394 | Cc | 3.820 | 6.00 | 2.51 | 1.400 | 2.035 | 4.258 |

In the relaxed steps the other five stresses stay within 0.033 GPa of the unstrained cell's. The first step's rise in stress over its strain is 58.1 GPa, where the elastic tensor, calculated separately, gives 56.9 for a very small one. The work of a step is the mean of stress times volume at its two ends, times its logarithmic strain, summed over the components. Up to step 3 that comes to 18.7 meV per atom, against a rise in energy of 18.9.

The highest stress is 4.76 GPa, at step 3, so the peak lies at a strain between 6.1 and 12.5%. If the curve bends downwards, no step rises by more than the one before it, so the peak is at most 2 × 4.755 − 3.383 = 6.13 GPa. The strength is then 4.76 to 6.13 GPa. At step 4 the bond that has stretched most in proportion, which need not be the longest, is K–O, from 2.94 Å at rest to 3.83. By the last relaxed step a new bond has formed, K–O, from 3.95 Å at rest to 2.75, so the structure is rearranging and not only stretching. A contact that was no bond at rest counts as a new one once it comes from beyond 1.25 to within 1.15 times its atom's nearest distance at rest, or from beyond 1.5 to within 1.2, if it is then under 1 Å longer than the sum of the covalent radii.

### The shear on (0 1 0) along [−1 0 0]

In Cartesian axes the plane's normal is (0.00, 1.00, 0.00), and the side that it faces slides along (1.00, 0.00, 0.01). Each step adds a strain of 4% to the last cell.

Step 1:

```
point 1
DAV:  20    -0.235598694291E+03    0.10950E-05   -0.12212E-06  3840   0.174E-02
   1 F= -.23559869E+03 E0= -.23559869E+03  d E =-.100179E-12  mag=     6.0001
  in kB      -3.74687    -4.38043    -3.97926   -11.96363    -0.08603     0.04997
  largest force 43.2 meV/Å
point 2
DAV:  14    -0.235599793987E+03   -0.51949E-06   -0.98044E-06  5480   0.282E-02
   1 F= -.23559979E+03 E0= -.23559979E+03  d E =-.451152E-77  mag=     6.0000
  in kB      -4.31514    -5.17865    -4.38322   -13.44748    -0.23849     0.15263
  largest force 40.7 meV/Å
point 3
DAV:  13    -0.235600884593E+03   -0.64989E-06   -0.24394E-06  3120   0.204E-02
   1 F= -.23560088E+03 E0= -.23560088E+03  d E =-.120247E-15  mag=     6.0000
  in kB      -3.69437    -4.27372    -4.09908   -13.20048    -0.17756     0.17464
  largest force 9.2 meV/Å
```

The last point's cell, positions and forces are:

```
  volume of cell :      320.63
      direct lattice vectors                 reciprocal lattice vectors
     6.103202936  0.000000900  0.076111644     0.162879723  0.051375383  0.077674696
    -2.900870126  0.016273890  6.072207207    -0.002041597 -0.000436339  0.163710601
     2.707575285 -8.600448124  0.010842711    -0.000003846 -0.116273831  0.000309784

 POSITION                                       TOTAL-FORCE (eV/Angst)
 -----------------------------------------------------------------------------------
      2.78735     -0.26031      6.07868         0.000274     -0.000561     -0.000403
      6.99084     -8.31064      3.08827         0.000747     -0.000464      0.001046
      1.87066     -4.18452      2.54836         0.001151     -0.001175      0.000223
      3.41691     -4.39093      5.63590        -0.000717      0.002881     -0.000308
      1.90460     -7.38272      3.26125         0.001289     -0.000649      0.001518
      3.57721     -5.64849      6.12877        -0.003050     -0.008551      0.001566
      2.17186     -2.93389      3.00745         0.004208      0.002332     -0.001568
      0.52932     -1.27186      0.17653        -0.000686     -0.000738     -0.000011
      0.68743     -4.86956      2.77975        -0.001384      0.000099     -0.000004
      6.06400     -7.82583      2.17211        -0.001411      0.000666     -0.000564
      2.27620     -3.62652      5.80124        -0.005644      0.003950      0.000991
      1.82676     -0.67018      5.15704        -0.000823      0.000766     -0.001514
      2.71934     -4.89438      1.70001         0.003134     -0.001874     -0.001101
      2.41531     -7.64226      0.49450         0.002627     -0.000024      0.000536
      4.35483     -3.76899      4.81389         0.001965      0.001163     -0.001940
      4.29984     -0.95595      3.62149         0.000497     -0.000214     -0.001736
      1.06700     -0.59321      2.64535        -0.002330     -0.001504      0.001464
      0.51411     -5.47327      5.31284         0.002299      0.001837      0.001353
      4.32325     -6.16471      3.37304        -0.002245     -0.000911      0.001654
      2.32623     -7.97029      5.77987         0.000901     -0.000673     -0.000874
      5.04137     -3.10929      2.29249        -0.001939      0.000969     -0.001911
      2.85625     -2.46907      0.15274         0.001438      0.000142     -0.000200
      3.08355     -2.19751      4.67743         0.000462      0.000932     -0.002488
      1.32141     -6.37324      1.61941        -0.000761      0.001602      0.004274
 -----------------------------------------------------------------------------------
    total drift:                               -0.002581      0.007387      0.001479
```

The levels, in eV, are:

```
on the mesh  k = -0.3333 0.3333 0.0000  spin 1  highest filled 2.9569  lowest empty 7.2375
on the mesh  k = 0.0000 0.0000 0.0000  spin 1  highest filled 2.9183  lowest empty 7.2216
```

The gap is 7.2216 − 2.9569 = 4.2647 eV.

Step 2:

```
point 1
DAV:  20    -0.235439423957E+03    0.59663E-09   -0.17191E-06  4024   0.177E-02
   1 F= -.23543942E+03 E0= -.23543942E+03  d E =-.624020E-12  mag=     6.0000
  in kB      -3.58842    -3.94456    -4.39722   -21.34688    -0.50373    -0.13817
  largest force 61.4 meV/Å
point 2
DAV:  15    -0.235443159154E+03    0.88967E-06   -0.10000E-05  5176   0.397E-02
   1 F= -.23544316E+03 E0= -.23544316E+03  d E =-.310336E-17  mag=     6.0000
  in kB      -5.98020    -7.59029    -4.77187   -25.46927    -0.11236    -0.13405
  largest force 191.9 meV/Å
point 3
DAV:  14    -0.235448417813E+03   -0.90935E-06   -0.45437E-06  3808   0.219E-02
   1 F= -.23544842E+03 E0= -.23544842E+03  d E =-.220497E-11  mag=     6.0000
  in kB      -3.55243    -3.67380    -3.99540   -24.38834    -0.34477     0.19174
  largest force 53.3 meV/Å
point 4
DAV:  10    -0.235448365397E+03   -0.14502E-06   -0.17115E-06  3680   0.155E-02
   1 F= -.23544837E+03 E0= -.23544837E+03  d E =-.656797E-58  mag=     6.0000
  in kB      -3.68631    -4.19352    -4.02855   -23.97283    -0.32773     0.18753
  largest force 13.7 meV/Å
point 5
DAV:   8    -0.235448540657E+03    0.94507E-06   -0.20873E-06  3824   0.218E-02
   1 F= -.23544854E+03 E0= -.23544854E+03  d E =-.834043E-54  mag=     6.0000
  in kB      -3.79155    -4.58136    -4.16379   -24.18993    -0.27666     0.18243
  largest force 10.4 meV/Å
point 6
DAV:  10    -0.235448427454E+03   -0.58063E-06   -0.36846E-06  4360   0.185E-02
   1 F= -.23544843E+03 E0= -.23544843E+03  d E =-.626940E-52  mag=     6.0000
  in kB      -3.91139    -4.65558    -4.23863   -24.60548    -0.29270     0.16791
  largest force 8.2 meV/Å
```

The last point's cell, positions and forces are:

```
  volume of cell :      321.34
      direct lattice vectors                 reciprocal lattice vectors
     6.134402040 -0.000017970  0.068866563     0.162142139  0.044735528  0.077769740
    -2.922173778  0.032458817  6.073769146    -0.001838449 -0.000878082  0.163762601
     2.376061982 -8.578351901 -0.019322062    -0.000007296 -0.116575925  0.000619483

 POSITION                                       TOTAL-FORCE (eV/Angst)
 -----------------------------------------------------------------------------------
      2.77536     -0.22734      6.04685        -0.001736      0.002123     -0.001856
      6.70382     -8.28896      3.06959        -0.000450     -0.001641      0.000651
      1.74521     -4.16530      2.52809         0.000891      0.001097     -0.000261
      3.22591     -4.35590      5.62724        -0.002664      0.000054      0.001223
      1.61487     -7.39230      3.25951        -0.001393      0.000339      0.002082
      6.23299     -5.63909      0.07636        -0.000518      0.004944      0.000856
      2.11705     -2.92120      2.96089        -0.001011     -0.004859     -0.004226
      0.46096     -1.29177      0.15417        -0.003272      0.000042     -0.002585
      0.54306     -4.80304      2.79747         0.006374      0.004987     -0.001492
      5.79689     -7.76610      2.15660         0.003141     -0.000293      0.003284
      2.10971     -3.55145      5.74828         0.006369      0.000058     -0.003705
      1.80963     -0.58879      5.10846         0.007425      0.001934      0.001989
      2.54460     -4.92626      1.67557        -0.002907     -0.000341      0.004512
      2.11131     -7.61457      0.45113        -0.006327     -0.004316      0.000589
      4.20871     -3.78736      4.82012        -0.003120     -0.002158      0.002569
      4.29836     -0.96241      3.62185         0.000792      0.002446     -0.003795
      1.05873     -0.58669      2.58962         0.000480     -0.003291      0.000923
      0.32002     -5.43228      5.30536         0.000099      0.001903     -0.000636
      4.07341     -6.20989      3.45854        -0.000329     -0.001190     -0.000366
      1.99825     -7.92165      5.79931         0.000915     -0.000618      0.000084
      4.88497     -3.13460      2.25149         0.002175     -0.000510     -0.000419
      2.75162     -2.45938      0.04300        -0.000496     -0.000373     -0.001949
      3.00661     -2.16866      4.64361        -0.001296     -0.001936      0.000593
      1.07465     -6.34354      1.62175        -0.003142      0.001600      0.001935
 -----------------------------------------------------------------------------------
    total drift:                               -0.004599      0.008533      0.000004
```

The levels, in eV, are:

```
on the mesh  k = -0.3333 0.3333 0.0000  spin 1  highest filled 2.9564  lowest empty 7.2102
on the mesh  k = 0.0000 0.0000 0.0000  spin 1  highest filled 2.9146  lowest empty 7.1931
```

The gap is 7.1931 − 2.9564 = 4.2367 eV.

Step 3:

```
point 1
DAV:  19    -0.235103115561E+03   -0.21476E-06   -0.30175E-06  4280   0.226E-02
   1 F= -.23510312E+03 E0= -.23510312E+03  d E =-.135148E-14  mag=     6.0001
  in kB      -2.68908    -1.55395    -3.43365   -61.47779    -1.52931     0.19557
  largest force 887.3 meV/Å
point 2
DAV:  15    -0.235212664464E+03   -0.31503E-06   -0.27695E-06  3688   0.195E-02
   1 F= -.23521266E+03 E0= -.23521266E+03  d E =-.518764E-45  mag=     6.0000
  in kB      -1.78605    -5.97486    -4.60533   -33.79012    -0.18930    -0.43960
  largest force 89.0 meV/Å
point 3
DAV:  12    -0.235215568187E+03   -0.45742E-06   -0.26891E-06  3784   0.223E-02
   1 F= -.23521557E+03 E0= -.23521557E+03  d E =-.244865E-36  mag=     6.0000
  in kB      -3.27747    -4.88595    -3.71111   -32.18920    -1.01517     0.41107
  largest force 83.2 meV/Å
point 4
DAV:  12    -0.235217836382E+03   -0.49190E-06   -0.71759E-06  5712   0.321E-02
   1 F= -.23521784E+03 E0= -.23521784E+03  d E =-.705503E-32  mag=     6.0000
  in kB      -4.45667    -4.21849    -3.75388   -31.64390    -0.25991     0.19102
  largest force 33.1 meV/Å
point 5
DAV:   8    -0.235218652530E+03   -0.64142E-06   -0.60596E-06  5200   0.326E-02
   1 F= -.23521865E+03 E0= -.23521865E+03  d E =-.140362E-31  mag=     6.0000
  in kB      -3.89297    -4.68543    -4.02728   -32.12506    -0.36673     0.17370
  largest force 23.4 meV/Å
point 6
DAV:  12    -0.235218060995E+03   -0.48724E-06   -0.31940E-06  4128   0.273E-02
   1 F= -.23521806E+03 E0= -.23521806E+03  d E =-.114123E-30  mag=     6.0000
  in kB      -3.42768    -4.86316    -4.40682   -32.19190    -0.58651     0.25581
  largest force 45.4 meV/Å
point 7
DAV:  12    -0.235218992274E+03   -0.71339E-06   -0.32699E-06  3480   0.264E-02
   1 F= -.23521899E+03 E0= -.23521899E+03  d E =-.986288E-30  mag=     6.0000
  in kB      -3.67317    -4.46703    -4.09070   -31.98298    -0.42078     0.20019
  largest force 10.6 meV/Å
point 8
DAV:   8    -0.235219414287E+03   -0.26388E-07   -0.20551E-06  4064   0.233E-02
   1 F= -.23521941E+03 E0= -.23521941E+03  d E =-.737772E-29  mag=     6.0000
  in kB      -3.63052    -4.63305    -4.23051   -31.67130    -0.51097     0.16871
  largest force 15.2 meV/Å
point 9
DAV:   8    -0.235219900743E+03   -0.11237E-05   -0.47122E-06  4888   0.187E-02
   1 F= -.23521990E+03 E0= -.23521990E+03  d E =-.116670E-27  mag=     6.0000
  in kB      -3.71367    -4.61343    -4.06829   -31.26377    -0.52879     0.12022
  largest force 21.6 meV/Å
point 10
DAV:  11    -0.235220706087E+03   -0.12179E-06   -0.10683E-06  3632   0.148E-02
   1 F= -.23522071E+03 E0= -.23522071E+03  d E =-.124928E-25  mag=     6.0000
  in kB      -3.79090    -4.58805    -3.85692   -30.76533    -0.54533     0.11789
  largest force 16.5 meV/Å
point 11
DAV:  10    -0.235222034341E+03   -0.31981E-07   -0.25470E-06  4400   0.167E-02
   1 F= -.23522203E+03 E0= -.23522203E+03  d E =-.110233E-20  mag=     6.0000
  in kB      -3.91928    -4.77010    -4.00919   -29.67952    -0.53376     0.09314
  largest force 27.6 meV/Å
point 12
DAV:  11    -0.235226461595E+03   -0.11788E-05   -0.32567E-06  4480   0.214E-02
   1 F= -.23522646E+03 E0= -.23522646E+03  d E =-.170101E-20  mag=     6.0000
  in kB      -4.11002    -4.74930    -4.31075   -28.02894    -0.50896     0.29755
  largest force 70.7 meV/Å
point 13
DAV:  11    -0.235235446041E+03   -0.10204E-05   -0.38714E-06  4576   0.234E-02
   1 F= -.23523545E+03 E0= -.23523545E+03  d E =-.969956E-22  mag=     6.0000
  in kB      -4.05649    -5.42811    -3.80775   -25.96926    -0.83654     0.29395
  largest force 76.7 meV/Å
point 14
DAV:  14    -0.235251998391E+03   -0.81940E-06   -0.22394E-06  3528   0.192E-02
   1 F= -.23525200E+03 E0= -.23525200E+03  d E =-.199068E-20  mag=     6.0000
  in kB      -4.40498    -6.37160    -3.76246   -23.57170    -0.96512     0.32462
  largest force 114.0 meV/Å
point 15
DAV:  14    -0.235275659099E+03   -0.86221E-06   -0.15741E-06  3464   0.200E-02
   1 F= -.23527566E+03 E0= -.23527566E+03  d E =-.686797E-21  mag=     6.0000
  in kB      -4.44469    -6.82526    -3.56918   -20.87499    -1.20359     0.23673
  largest force 140.1 meV/Å
point 16
DAV:  15    -0.235310298400E+03   -0.81503E-06   -0.11037E-06  3296   0.164E-02
   1 F= -.23531030E+03 E0= -.23531030E+03  d E =-.164579E-30  mag=     6.0000
  in kB      -4.64184    -7.42220    -4.87151   -17.68635    -0.73723    -0.19817
  largest force 152.6 meV/Å
point 17
DAV:  15    -0.235340517074E+03   -0.64202E-06   -0.20226E-06  3304   0.159E-02
   1 F= -.23534052E+03 E0= -.23534052E+03  d E =-.119456E-36  mag=     6.0000
  in kB      -4.19910    -5.44625    -4.41096   -14.92358    -0.32139    -0.78577
  largest force 141.7 meV/Å
point 18
DAV:  16    -0.235357371489E+03   -0.52341E-07   -0.40124E-06  3864   0.198E-02
   1 F= -.23535737E+03 E0= -.23535737E+03  d E =-.339763E-38  mag=     6.0000
  in kB      -4.12439    -6.97622    -6.46650   -10.61423     0.46032    -1.18510
  largest force 182.8 meV/Å
```

The last point's cell, positions and forces are:

```
  volume of cell :      328.96
      direct lattice vectors                 reciprocal lattice vectors
     6.179180891  0.000081824  0.019133939     0.161594769  0.039350008  0.077008297
    -2.993859841 -0.014028797  6.289505690    -0.000491612  0.000307338  0.158761681
     2.047330022 -8.451993698  0.022701386     0.000002380 -0.118315409 -0.000262770

 POSITION                                       TOTAL-FORCE (eV/Angst)
 -----------------------------------------------------------------------------------
      2.88183     -0.16956      6.13711         0.049935      0.036342      0.042373
      6.38195     -8.28945      3.12495         0.004577     -0.019149     -0.005389
      1.46376     -4.15747      2.83366         0.016645      0.003798      0.015222
      3.01284     -4.26068      5.93441        -0.007470      0.024356      0.012290
      1.29355     -7.48168      3.43960         0.000784     -0.027727     -0.053316
      6.00401     -5.44630      0.29027        -0.039405      0.037812      0.018998
      1.82991     -2.91940      3.27768         0.048741     -0.034512      0.006116
     -2.31811     -1.15704      6.21058        -0.138589      0.119213      0.000787
      0.25267     -4.77069      3.12412         0.051449     -0.040658     -0.007383
      5.50352     -7.63399      2.26505        -0.014493     -0.036906     -0.008488
      1.97704     -3.34814      6.03033         0.101900      0.019825     -0.034911
      1.91062     -0.46313      5.17470         0.037971      0.011697     -0.005754
      2.26604     -4.94173      2.00458        -0.055371     -0.039124      0.016012
      1.82118     -7.46675      0.59289        -0.004400     -0.122940     -0.119117
      3.99000     -3.86631      5.02092        -0.034310      0.029590      0.046599
      4.20124     -1.13661      3.49293        -0.073057     -0.013747      0.020516
      1.17684     -0.61347      2.41140         0.004493     -0.021536      0.004554
     -0.00610     -5.28636      5.79138        -0.003030      0.012802      0.011861
      3.78616     -6.31055      3.84647        -0.001387      0.003659     -0.008776
      1.77095     -7.79164      6.09625         0.023773      0.035952     -0.003749
      4.38659     -3.41361      2.22236         0.092153      0.027333     -0.030610
     -0.12355     -2.27962      5.00456        -0.126114      0.012077      0.072736
      2.95791     -2.14330      4.76831         0.031023     -0.026680     -0.025885
      0.77419     -6.27719      1.86567         0.034183      0.008520      0.035318
 -----------------------------------------------------------------------------------
    total drift:                                0.002339     -0.002833     -0.006043
```

The levels, in eV, are:

```
on the mesh  k = -0.3333 0.3333 0.5000  spin 1  highest filled 2.7261  lowest empty 6.9847
on the mesh  k = -0.3333 0.3333 0.0000  spin 1  highest filled 2.7035  lowest empty 6.9502
```

The gap is 6.9502 − 2.7261 = 4.2241 eV.

The table follows the longest of each kind of bond that the unstrained crystal has, which are the contacts within 1.2 times an atom's nearest distance and under 1 Å longer than the sum of the covalent radii, or else under 1.1 times that sum, counting only a cation's distances to anions. Together, the steps are:

| strain (%) | stress (GPa) | energy (meV/atom) | volume (Å³/atom) | space group | gap on the mesh (eV) | cell's moment (μB) | largest atom's moment (μB) | longest B–O (Å) | longest Cr–O (Å) | longest K–O (Å) |
| --- | --- | --- | --- | --- | --- | --- | --- | --- | --- | --- |
| 0.00 | 0.000 | 0.00 | 13.347 | Cc | 4.269 | 6.00 | 2.50 | 1.397 | 2.040 | 3.040 |
| 4.00 | 1.320 | 2.21 | 13.360 | P1 | 4.265 | 6.00 | 2.50 | 1.399 | 2.047 | 3.134 |
| 8.04 | 2.461 | 8.57 | 13.389 | P1 | 4.237 | 6.00 | 2.50 | 1.401 | 2.058 | 3.243 |
| 12.11 | 1.061 | 12.36 | 13.707 | P1 | 4.224 | 6.00 | 2.50 | 1.398 | 2.049 | 4.725 |

At step 3 the atoms were still moving when the relaxation stopped, with a force of 183 meV/Å, so that row is no relaxed state. In the relaxed steps the other five stresses stay within 0.020 GPa of the unstrained cell's. The first step's rise in stress over its strain is 33.0 GPa, where the elastic tensor, calculated separately, gives 33.2 for a very small one. The work of a step is the mean of stress times volume at its two ends, times its logarithmic strain, summed over the components. Up to step 2 that comes to 8.5 meV per atom, against a rise in energy of 8.6.

The stress was at its highest in the last relaxed step, and the next step did not settle, so that stress, 2.46 GPa at a strain of 8.0%, is only a lower bound on this path's strength.

### All the loads

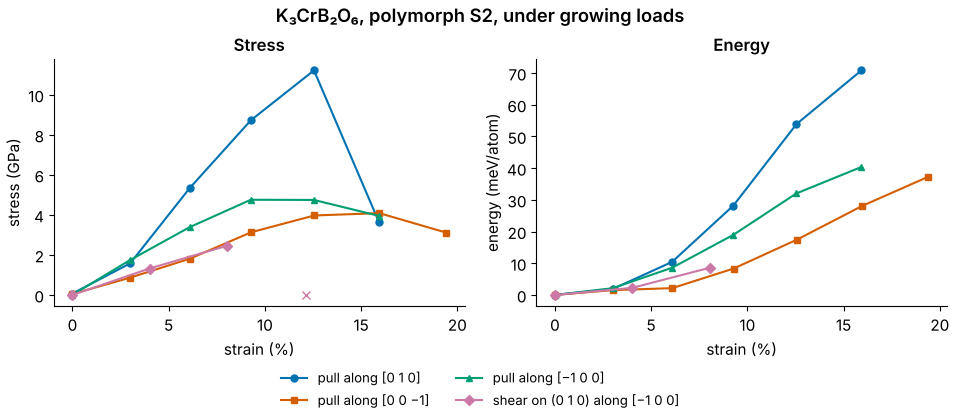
The stress (left) and the energy (right) of polymorph S2 along each load, with the other strains and the atoms relaxed at every step. A curve's peak, which lies near its highest point, is its ideal strength. A curve that ends without a peak gives only a lower bound on its strength. A cross at zero stress marks the strain of a further step, which isn't drawn since its atoms didn't settle.

In the pull along [0 0 −1], step 1 stopped short of the limits, with a force of 18 meV/Å. In the shear on (0 1 0) along [−1 0 0], the atoms were still moving when the last step stopped, with a force of 183 meV/Å. By then one K–O contact had come from 3.64 Å at rest to a bond's 2.66, so the structure may have been changing into another. These strengths are for a perfect crystal at 0 K, with its symmetry kept, and along these loads alone. The weakest direction may be another, and vibrations and flaws would lower them all. Their ranges come from the steps' size alone, and leave out the k-mesh and the functional's error.

## Vibrations at the zone centre, in DFT: polymorph S2 of K3CrB2O6

### The relaxed cell

A calculation with spin can converge on a state that isn't the lowest. With a U, here 3.67 eV on Cr, several fillings of a partly filled shell can each be self-consistent too. So a single point in r²SCAN+rVV10+U came before the relaxation, on a coarse k-mesh and with scf.lower_state_search set to standard. At that setting our DFT code can try other magnetic orders of the same cell and keep a lower one. It doesn't always try any, and no setting proves that a state is the lowest.

That run ended at an energy of -23481.2321 eV, with a net moment of 6.00 μB in its cell. The magnetic atoms kept the relative signs that they started with. The relaxed cell has a net moment of 6.00 μB, with parallel moments on 2 Cr. The table has each atom that was given a starting moment or ended either run with at least 0.3 μB. These moments needn't add up to the cell's.

| Atom | Start (μB) | After the single point (μB) | Relaxed (μB) |
|---|---:|---:|---:|
| Cr1 | 2.53 | 2.53 | 2.52 |
| Cr2 | 2.53 | 2.53 | 2.52 |

Frequencies are curvatures of the energy at its minimum, and a low one moves a lot with a small error in the structure. So the cell and the atoms were relaxed again with the settings that give the forces: r²SCAN+rVV10 with a Hubbard U of 3.67 eV on Cr in our DFT code, with projector-augmented waves up to 500 eV and a mesh of 5×4×3 k-points through Γ. All the runs here are without spin–orbit coupling. Our DFT code's steps follow, between which the energy can also shift slightly as the basis follows the cell. The aim was forces under 0.004 eV/Å and stresses under 0.01 GPa.

| Step | Energy above the lowest (meV/atom) | Largest force component (eV/Å) | Pressure (GPa) |
| --- | --- | --- | --- |
| 1 | 0.227 | 0.0656 | -0.313 |
| 2 | 0.107 | 0.0364 | -0.370 |
| 3 | 0.014 | 0.0213 | -0.037 |
| 4 | 0.002 | 0.0051 | 0.000 |
| 5 | 0.000 | 0.0018 | 0.001 |

The volume went from 13.479 to 13.363 Å³ per atom. The total energy at rest is -978.3850 eV per atom, which compares only with runs of the same build and settings and the same U. The space group is Cc and the point group m. The gap on this mesh is 4.32 eV. The primitive cell that it returned, averaged over that symmetry, has these vectors, as rows in Å. They fix the Cartesian axes x, y and z of every tensor below:

```
 6.0999   0.0000   0.0090
-2.8141   0.0000   6.1016
 3.0500  -8.6110   0.0045
```

The conventional cell, to whose axes a, b and c the modes' labels refer, is:

```
 6.0999   0.0000   0.0090
 0.0000  17.2220   0.0000
-2.8141   0.0000   6.1016
```

| Atom | Fractional coordinates in the primitive cell | Moment (μB) |
| --- | --- | --- |
| B1 | 0.10394 0.61359 0.03327 | 0.00 |
| B2 | 0.13721 0.11359 0.96673 | 0.00 |
| B3 | 0.47094 0.03415 0.48635 | 0.00 |
| B4 | 0.95729 0.53415 0.51365 | 0.00 |
| O1 | 0.37131 0.15139 0.85400 | -0.02 |
| O2 | 0.93709 0.96516 0.91573 | -0.01 |
| O3 | 0.23249 0.70387 0.88934 | 0.00 |
| O4 | 0.12182 0.20387 0.11066 | 0.00 |
| O5 | 0.85281 0.46516 0.08427 | -0.01 |
| O6 | 0.22531 0.65139 0.14600 | -0.02 |
| O7 | 0.82521 0.56945 0.42946 | -0.02 |
| O8 | 0.07655 0.39526 0.43582 | -0.01 |
| O9 | 0.61863 0.11095 0.34030 | 0.00 |
| O10 | 0.95894 0.61095 0.65970 | 0.00 |
| O11 | 0.51237 0.89526 0.56418 | -0.01 |
| O12 | 0.25467 0.06945 0.57054 | -0.02 |
| K1 | 0.39424 0.48655 0.64005 | 0.00 |
| K2 | 0.60520 0.55887 0.93015 | 0.00 |
| K3 | 0.53535 0.05887 0.06985 | 0.00 |
| K4 | 0.83047 0.14971 0.71354 | 0.00 |
| K5 | 0.03428 0.98655 0.35995 | 0.00 |
| K6 | 0.54401 0.64971 0.28646 | 0.00 |
| Cr1 | 0.19884 0.88235 0.74201 | 2.52 |
| Cr2 | 0.94086 0.38235 0.25799 | 2.52 |

The spins are collinear and parallel, with 6.0 μB in the cell: parallel moments on 2 Cr; started from the lowest order of the magnetic calculations.

The U is the same as in the magnetic calculations, where it is calculated by linear response. A U belongs to its program's projectors, so this one is our DFT code's alone.

### Displaced cells and force constants

Each atom that symmetry doesn't relate to an earlier one was moved by 0.015 Å, in as many directions as its site's symmetry needs, and in both senses unless symmetry turns one into the other. That takes 72 cells, where there would be 144 without symmetry. Our DFT code returned these energies in eV (at zero smearing) and forces along x, y and z in eV/Å, with the shifts in Å:

```
at rest; energy -23481.239322
B1 0.00016 -0.00086 -0.00097
B2 0.00016 0.00086 -0.00097
B3 0.00049 -0.00095 -0.00070
B4 0.00049 0.00095 -0.00070
O1 0.00137 -0.00128 0.00139
O2 -0.00056 -0.00002 -0.00095
O3 0.00058 0.00097 0.00050
O4 0.00059 -0.00097 0.00049
O5 -0.00056 0.00001 -0.00095
O6 0.00138 0.00129 0.00140
O7 -0.00085 -0.00077 0.00035
O8 0.00125 0.00020 0.00020
O9 -0.00012 0.00072 -0.00036
O10 -0.00012 -0.00073 -0.00035
O11 0.00124 -0.00020 0.00020
O12 -0.00085 0.00078 0.00035
K1 0.00015 0.00008 0.00037
K2 -0.00025 -0.00019 -0.00014
K3 -0.00024 0.00019 -0.00014
K4 -0.00038 0.00023 -0.00007
K5 0.00015 -0.00007 0.00038
K6 -0.00038 -0.00023 -0.00007
Cr1 -0.00184 -0.00001 0.00037
Cr2 -0.00184 0.00001 0.00037

B1 moved by 0.01500 0.00000 0.00002; energy -23481.235465
B1 -0.51410 0.06110 -0.14072
B2 -0.00534 0.00390 -0.00691
B3 0.00332 -0.00163 -0.00062
B4 0.00209 -0.00210 -0.00156
O1 0.00078 -0.00084 0.00120
O2 0.00102 0.00197 0.00146
O3 0.08766 0.01535 0.00327
O4 0.00442 -0.00339 0.00619
O5 0.20902 0.03835 0.10404
O6 0.21309 -0.11641 0.04083
O7 0.00251 0.00161 0.00386
O8 0.00477 -0.00253 0.00173
O9 0.00167 0.00056 0.00075
O10 0.00010 0.00001 0.00077
O11 -0.00018 0.00062 0.00080
O12 -0.00002 -0.00121 -0.00238
K1 -0.00043 0.00094 0.00008
K2 0.02734 0.00290 -0.00157
K3 0.00462 0.00107 0.01500
K4 0.00001 -0.00235 0.00122
K5 -0.00222 -0.00015 0.00180
K6 0.01112 0.00255 -0.00231
Cr1 -0.00444 -0.00395 0.00221
Cr2 -0.04682 0.00361 -0.02914

B1 moved by -0.01500 0.00000 -0.00002; energy -23481.235460
B1 0.51453 -0.03858 0.15046
B2 0.00575 -0.00211 0.00498
B3 -0.00235 -0.00028 -0.00079
B4 -0.00110 0.00404 0.00015
O1 0.00190 -0.00178 0.00170
O2 -0.00220 -0.00211 -0.00347
O3 -0.08718 -0.01703 -0.00406
O4 -0.00326 0.00149 -0.00510
O5 -0.22170 -0.04475 -0.12001
O6 -0.19834 0.10427 -0.03405
O7 -0.00422 -0.00313 -0.00314
O8 -0.00225 0.00290 -0.00132
O9 -0.00190 0.00088 -0.00147
O10 -0.00038 -0.00154 -0.00149
O11 0.00266 -0.00101 -0.00039
O12 -0.00173 0.00281 0.00311
K1 0.00070 -0.00076 0.00065
K2 -0.02756 -0.00301 0.00116
K3 -0.00519 -0.00072 -0.01534
K4 -0.00077 0.00283 -0.00136
K5 0.00253 -0.00001 -0.00104
K6 -0.01188 -0.00319 0.00219
Cr1 0.00105 0.00403 -0.00142
Cr2 0.04289 -0.00328 0.03009

B1 moved by -0.00628 0.00000 0.01362; energy -23481.236643
B1 0.08493 -0.19549 -0.35315
B2 -0.00291 -0.00923 0.01502
B3 0.00079 0.00488 0.00103
B4 -0.00055 0.00746 -0.00271
O1 0.00219 0.00117 -0.00347
O2 0.00164 0.00151 -0.00771
O3 -0.03016 0.11379 0.11985
O4 0.00423 0.00313 -0.00878
O5 0.01604 0.02190 0.12136
O6 -0.05673 0.02378 0.07340
O7 -0.00093 -0.00695 0.00083
O8 0.00326 -0.00476 0.00079
O9 -0.00082 -0.00389 -0.00290
O10 0.00280 -0.00659 0.00189
O11 0.00137 -0.00501 -0.00155
O12 -0.00131 -0.00249 -0.00062
K1 0.00057 0.00023 -0.00098
K2 -0.01027 -0.00521 -0.00471
K3 0.00750 -0.00327 0.01151
K4 0.00005 0.00044 0.00146
K5 0.00034 -0.00151 0.00147
K6 -0.00314 -0.00064 -0.00137
Cr1 -0.00750 0.01616 0.01418
Cr2 -0.01139 0.05057 0.02517

B1 moved by 0.00628 0.00000 -0.01362; energy -23481.236675
B1 -0.08271 0.19086 0.35128
B2 0.00328 0.01129 -0.01704
B3 0.00022 -0.00678 -0.00245
B4 0.00151 -0.00553 0.00132
O1 0.00049 -0.00389 0.00626
O2 -0.00272 -0.00172 0.00584
O3 0.03272 -0.10865 -0.11952
O4 -0.00311 -0.00499 0.00989
O5 -0.01932 -0.02261 -0.12329
O6 0.05832 -0.02030 -0.07016
O7 -0.00076 0.00539 -0.00016
O8 -0.00076 0.00514 -0.00044
O9 0.00060 0.00535 0.00217
O10 -0.00305 0.00512 -0.00256
O11 0.00108 0.00461 0.00199
O12 -0.00042 0.00405 0.00136
K1 -0.00028 -0.00002 0.00175
K2 0.00992 0.00487 0.00448
K3 -0.00787 0.00362 -0.01174
K4 -0.00082 0.00004 -0.00161
K5 -0.00003 0.00127 -0.00073
K6 0.00239 0.00012 0.00122
Cr1 0.00390 -0.01578 -0.01370
Cr2 0.00742 -0.05148 -0.02416

B1 moved by 0.00501 -0.01414 0.00001; energy -23481.233798
B1 -0.23364 0.69991 0.11822
B2 0.00114 0.02633 -0.01227
B3 -0.00182 -0.01973 -0.00522
B4 0.00535 -0.02110 0.00510
O1 -0.00249 -0.00812 0.01110
O2 -0.00512 -0.00823 0.00724
O3 0.01326 -0.31766 -0.10981
O4 -0.00021 -0.01847 0.01405
O5 0.02516 -0.08908 -0.00864
O6 0.19114 -0.22319 0.04879
O7 -0.00033 0.01675 0.00124
O8 -0.00057 0.01268 -0.00004
O9 0.00551 0.01596 0.00874
O10 -0.00727 0.01690 -0.00688
O11 0.00193 0.01324 0.00374
O12 -0.00138 0.01560 0.00386
K1 -0.00361 -0.01132 0.00396
K2 0.00567 0.01003 0.00258
K3 0.00035 0.01012 0.00569
K4 -0.00019 -0.00381 -0.00091
K5 -0.00159 -0.00691 0.00529
K6 0.00316 -0.00538 0.00011
Cr1 0.01851 -0.04286 -0.02306
Cr2 -0.01294 -0.06169 -0.07288

B1 moved by -0.00501 0.01414 -0.00001; energy -23481.233776
B1 0.20448 -0.71128 -0.14264
B2 -0.00085 -0.02473 0.01037
B3 0.00282 0.01783 0.00381
B4 -0.00431 0.02305 -0.00656
O1 0.00527 0.00557 -0.00833
O2 0.00400 0.00821 -0.00920
O3 -0.00823 0.34975 0.12655
O4 0.00142 0.01649 -0.01300
O5 -0.02440 0.09029 0.00869
O6 -0.16483 0.20470 -0.04026
O7 -0.00137 -0.01830 -0.00047
O8 0.00306 -0.01237 0.00045
O9 -0.00573 -0.01453 -0.00942
O10 0.00708 -0.01847 0.00616
O11 0.00056 -0.01362 -0.00334
O12 -0.00039 -0.01395 -0.00311
K1 0.00395 0.01158 -0.00325
K2 -0.00633 -0.01055 -0.00289
K3 -0.00085 -0.00973 -0.00600
K4 -0.00057 0.00428 0.00074
K5 0.00185 0.00676 -0.00448
K6 -0.00380 0.00490 -0.00025
Cr1 -0.02206 0.04310 0.02422
Cr2 0.00926 0.06101 0.07221

B3 moved by 0.01500 0.00000 0.00002; energy -23481.235103
B1 0.00299 0.00260 0.00065
B2 0.00174 0.00544 -0.00139
B3 -0.56031 -0.09496 0.10363
B4 -0.00203 -0.00375 0.00820
O1 0.00599 -0.00694 0.00012
O2 0.00150 -0.00066 -0.00318
O3 0.00462 -0.00430 -0.00397
O4 0.00015 -0.00263 0.00246
O5 -0.00227 -0.00238 -0.00261
O6 0.00137 -0.00013 0.00112
O7 -0.00297 0.00066 -0.00185
O8 -0.00149 0.00165 -0.00208
O9 0.08916 0.05391 0.02402
O10 0.00294 0.00126 -0.00677
O11 0.20045 -0.06826 -0.09984
O12 0.26447 0.09521 -0.04272
K1 0.00237 0.00040 -0.01170
K2 -0.00041 0.00110 -0.00047
K3 -0.00110 -0.00081 -0.00039
K4 0.01374 -0.00390 0.00235
K5 0.02322 -0.00520 0.00104
K6 -0.00123 0.00383 -0.00567
Cr1 -0.04884 0.01989 0.03313
Cr2 0.00593 0.00796 0.00593

B3 moved by -0.01500 0.00000 -0.00002; energy -23481.235000
B1 -0.00268 -0.00434 -0.00259
B2 -0.00145 -0.00370 -0.00058
B3 0.57887 0.12005 -0.09918
B4 0.00294 0.00562 -0.00958
O1 -0.00327 0.00441 0.00269
O2 -0.00265 0.00057 0.00131
O3 -0.00344 0.00625 0.00496
O4 0.00107 0.00063 -0.00149
O5 0.00115 0.00241 0.00073
O6 0.00142 0.00274 0.00175
O7 0.00131 -0.00223 0.00267
O8 0.00405 -0.00130 0.00232
O9 -0.09080 -0.05445 -0.02568
O10 -0.00318 -0.00267 0.00610
O11 -0.18981 0.05999 0.08963
O12 -0.29043 -0.11115 0.04895
K1 -0.00202 -0.00027 0.01239
K2 -0.00009 -0.00149 0.00019
K3 0.00064 0.00122 0.00010
K4 -0.01449 0.00413 -0.00242
K5 -0.02311 0.00531 -0.00037
K6 0.00040 -0.00430 0.00557
Cr1 0.04547 -0.01963 -0.03227
Cr2 -0.00988 -0.00784 -0.00520

B3 moved by -0.00628 0.00000 0.01362; energy -23481.235439
B1 -0.00094 0.00207 0.00014
B2 -0.00129 0.00483 -0.00318
B3 0.32609 -0.10943 -0.41503
B4 0.00963 -0.00463 0.00363
O1 -0.00166 -0.00282 0.00477
O2 -0.00453 -0.00601 0.00259
O3 -0.00227 -0.00152 0.00086
O4 -0.00083 -0.00621 -0.00028
O5 0.00060 -0.00176 -0.00261
O6 0.00147 -0.00001 0.00097
O7 -0.00242 0.00098 -0.00569
O8 -0.00048 0.00207 -0.00388
O9 -0.01512 0.07752 0.10246
O10 -0.00617 0.00207 -0.00064
O11 -0.16325 0.07696 0.19159
O12 -0.15567 -0.06057 0.10542
K1 -0.00692 -0.00410 0.01908
K2 -0.00012 0.00031 0.00057
K3 -0.00099 0.00393 -0.00090
K4 -0.00640 -0.00010 -0.00304
K5 -0.00997 -0.00152 -0.00437
K6 -0.00496 -0.01149 0.01152
Cr1 0.04494 0.02917 -0.01772
Cr2 0.00127 0.01024 0.01373

B3 moved by 0.00628 0.00000 -0.01362; energy -23481.235361
B1 0.00128 -0.00378 -0.00206
B2 0.00159 -0.00312 0.00123
B3 -0.33633 0.12701 0.43107
B4 -0.00859 0.00646 -0.00505
O1 0.00440 0.00027 -0.00196
O2 0.00342 0.00594 -0.00448
O3 0.00345 0.00344 0.00007
O4 0.00203 0.00427 0.00129
O5 -0.00177 0.00176 0.00073
O6 0.00131 0.00260 0.00187
O7 0.00055 -0.00259 0.00634
O8 0.00306 -0.00169 0.00437
O9 0.01526 -0.07647 -0.10482
O10 0.00596 -0.00345 -0.00009
O11 0.18383 -0.09207 -0.20629
O12 0.14663 0.05740 -0.10549
K1 0.00714 0.00404 -0.01822
K2 -0.00038 -0.00070 -0.00085
K3 0.00051 -0.00352 0.00061
K4 0.00556 0.00054 0.00289
K5 0.01035 0.00137 0.00512
K6 0.00427 0.01136 -0.01190
Cr1 -0.04874 -0.02905 0.01889
Cr2 -0.00480 -0.01004 -0.01325

B3 moved by 0.00501 -0.01414 0.00001; energy -23481.234526
B1 0.00175 -0.01824 -0.00617
B2 -0.00223 -0.01866 0.00429
B3 -0.09797 0.64257 0.20249
B4 -0.00474 0.02071 -0.00549
O1 0.00495 0.01324 -0.00229
O2 0.00483 0.01376 -0.00432
O3 -0.00069 0.01819 0.00706
O4 0.00442 0.01581 -0.00302
O5 -0.00161 0.00895 0.00382
O6 0.00061 0.01390 0.00742
O7 0.00058 -0.01408 0.00909
O8 0.00597 -0.01294 0.00436
O9 -0.01200 -0.30476 -0.08042
O10 0.00595 -0.00875 0.00797
O11 0.14238 -0.15348 -0.10169
O12 -0.01403 -0.10474 0.00812
K1 0.00066 0.00242 -0.00203
K2 -0.00046 -0.00528 -0.00009
K3 0.00393 -0.01263 0.00047
K4 0.00734 -0.00575 0.00412
K5 0.00990 0.00686 0.00390
K6 -0.00440 0.00178 0.00621
Cr1 -0.03426 -0.08090 -0.02753
Cr2 -0.02085 -0.01802 -0.03627

B3 moved by -0.00501 0.01414 -0.00001; energy -23481.234426
B1 -0.00143 0.01655 0.00426
B2 0.00251 0.02039 -0.00625
B3 0.08021 -0.66555 -0.20395
B4 0.00573 -0.01889 0.00415
O1 -0.00213 -0.01585 0.00511
O2 -0.00596 -0.01389 0.00246
O3 0.00188 -0.01634 -0.00607
O4 -0.00320 -0.01774 0.00397
O5 0.00045 -0.00892 -0.00574
O6 0.00224 -0.01130 -0.00445
O7 -0.00234 0.01260 -0.00843
O8 -0.00349 0.01340 -0.00405
O9 0.01999 0.33314 0.09254
O10 -0.00617 0.00728 -0.00872
O11 -0.12899 0.14663 0.09034
O12 0.01255 0.10759 -0.00756
K1 -0.00034 -0.00227 0.00269
K2 -0.00004 0.00493 -0.00018
K3 -0.00446 0.01317 -0.00074
K4 -0.00793 0.00615 -0.00421
K5 -0.00979 -0.00713 -0.00319
K6 0.00369 -0.00232 -0.00643
Cr1 0.02986 0.08011 0.02743
Cr2 0.01718 0.01826 0.03703

O1 moved by 0.01500 0.00000 0.00002; energy -23481.236813
B1 -0.00042 0.00300 -0.00031
B2 0.20011 0.10923 0.02883
B3 0.00516 -0.00304 -0.00190
B4 0.00048 0.00012 -0.00064
O1 -0.33378 -0.16485 -0.10677
O2 0.08091 0.02667 0.07018
O3 -0.00220 -0.00043 -0.01027
O4 -0.00496 0.03595 -0.00427
O5 0.00061 -0.00277 -0.00006
O6 0.00248 0.00003 -0.00077
O7 -0.00070 0.00065 0.00003
O8 0.00111 0.00169 0.00066
O9 0.00087 0.00013 0.00025
O10 -0.00007 -0.00284 0.00740
O11 -0.00471 0.00366 -0.00514
O12 0.00000 -0.00561 0.00231
K1 0.00085 -0.00002 0.00072
K2 0.00066 -0.00022 -0.00047
K3 0.00292 -0.00361 -0.00157
K4 0.00547 0.00608 0.00086
K5 0.00079 -0.00140 0.00015
K6 -0.00066 -0.00103 -0.00043
Cr1 0.05189 0.00327 0.01616
Cr2 -0.00677 -0.00467 0.00507

O1 moved by -0.01500 0.00000 -0.00002; energy -23481.236713
B1 0.00070 -0.00480 -0.00165
B2 -0.21136 -0.12242 -0.03447
B3 -0.00410 0.00118 0.00050
B4 0.00053 0.00181 -0.00079
O1 0.34817 0.17754 0.11623
O2 -0.08397 -0.02785 -0.07435
O3 0.00329 0.00240 0.01135
O4 0.00672 -0.03751 0.00510
O5 -0.00168 0.00278 -0.00182
O6 0.00027 0.00256 0.00353
O7 -0.00101 -0.00219 0.00066
O8 0.00137 -0.00127 -0.00024
O9 -0.00109 0.00128 -0.00095
O10 -0.00008 0.00133 -0.00797
O11 0.00715 -0.00402 0.00550
O12 -0.00162 0.00718 -0.00165
K1 -0.00058 0.00020 0.00005
K2 -0.00116 -0.00015 0.00019
K3 -0.00303 0.00360 0.00114
K4 -0.00533 -0.00511 -0.00100
K5 -0.00049 0.00123 0.00060
K6 -0.00009 0.00059 0.00030
Cr1 -0.05561 -0.00299 -0.01601
Cr2 0.00302 0.00463 -0.00424

O1 moved by -0.00628 0.00000 0.01362; energy -23481.238300
B1 0.00019 -0.01184 -0.00622
B2 -0.05147 -0.01622 0.07315
B3 -0.00261 0.00306 0.00261
B4 0.00022 0.00710 -0.00130
O1 0.04229 0.07637 -0.13068
O2 0.01908 0.00068 -0.02156
O3 -0.00321 0.00836 0.02680
O4 -0.00751 -0.04176 -0.01432
O5 0.00229 0.00249 0.00049
O6 -0.00103 0.00339 0.00399
O7 0.00027 -0.00345 0.00140
O8 0.00058 -0.00265 0.00073
O9 -0.00156 -0.00244 -0.00199
O10 0.00838 -0.00917 0.01065
O11 0.00018 -0.00745 0.00117
O12 -0.00035 0.00163 -0.00797
K1 0.00215 -0.00238 -0.00264
K2 0.00052 -0.00636 0.01281
K3 -0.00340 0.00325 0.00321
K4 -0.00364 -0.00318 0.00236
K5 -0.00039 0.00123 0.00086
K6 -0.00030 0.00124 -0.00072
Cr1 -0.00303 -0.00673 0.05173
Cr2 0.00237 0.00481 -0.00457

O1 moved by 0.00628 0.00000 -0.01362; energy -23481.238265
B1 0.00016 0.01033 0.00428
B2 0.05307 0.01904 -0.07526
B3 0.00361 -0.00501 -0.00404
B4 0.00076 -0.00526 -0.00008
O1 -0.04120 -0.08196 0.13595
O2 -0.01944 -0.00051 0.02033
O3 0.00441 -0.00656 -0.02647
O4 0.00906 0.04003 0.01477
O5 -0.00344 -0.00254 -0.00246
O6 0.00381 -0.00085 -0.00120
O7 -0.00197 0.00197 -0.00072
O8 0.00191 0.00310 -0.00036
O9 0.00133 0.00394 0.00128
O10 -0.00873 0.00780 -0.01143
O11 0.00231 0.00711 -0.00076
O12 -0.00132 -0.00009 0.00873
K1 -0.00191 0.00256 0.00345
K2 -0.00076 0.00569 -0.01216
K3 0.00307 -0.00304 -0.00349
K4 0.00306 0.00376 -0.00241
K5 0.00069 -0.00141 -0.00013
K6 -0.00045 -0.00171 0.00058
Cr1 -0.00191 0.00856 -0.05382
Cr2 -0.00612 -0.00492 0.00543

O1 moved by 0.00501 -0.01414 0.00001; energy -23481.237709
B1 -0.00046 -0.00662 -0.00357
B2 -0.03743 -0.13864 -0.01593
B3 0.00733 0.01477 0.00296
B4 -0.00088 0.01375 -0.00266
O1 0.05155 0.24801 -0.04219
O2 -0.00109 0.03190 0.00552
O3 -0.00149 0.01219 -0.00343
O4 -0.04770 -0.07650 0.01899
O5 -0.00004 0.00021 0.00242
O6 0.00056 0.00159 0.00234
O7 -0.00113 -0.00967 0.00296
O8 0.00199 -0.00735 0.00203
O9 -0.00364 -0.01268 -0.00466
O10 0.00470 -0.00875 0.01138
O11 -0.00086 -0.00789 0.00097
O12 0.00399 -0.01971 0.00799
K1 -0.00076 0.00030 0.00328
K2 0.00010 -0.00696 0.00599
K3 0.00466 -0.00778 -0.00181
K4 -0.00350 -0.00418 -0.00016
K5 -0.00070 0.00510 0.00170
K6 -0.00056 0.00309 -0.00069
Cr1 0.02026 -0.04294 0.01608
Cr2 0.00510 0.01874 -0.00950

O1 moved by -0.00501 0.01414 -0.00001; energy -23481.237659
B1 0.00080 0.00478 0.00163
B2 0.03290 0.13795 0.01294
B3 -0.00644 -0.01670 -0.00438
B4 0.00183 -0.01185 0.00125
O1 -0.04326 -0.24866 0.04791
O2 0.00095 -0.03178 -0.00677
O3 0.00268 -0.01023 0.00451
O4 0.04766 0.07333 -0.01760
O5 -0.00111 -0.00011 -0.00430
O6 0.00221 0.00106 0.00047
O7 -0.00058 0.00809 -0.00223
O8 0.00052 0.00775 -0.00164
O9 0.00342 0.01417 0.00397
O10 -0.00501 0.00723 -0.01221
O11 0.00339 0.00754 -0.00063
O12 -0.00594 0.02181 -0.00755
K1 0.00100 -0.00003 -0.00248
K2 -0.00062 0.00666 -0.00623
K3 -0.00455 0.00759 0.00132
K4 0.00277 0.00466 0.00003
K5 0.00100 -0.00526 -0.00095
K6 -0.00019 -0.00359 0.00056
Cr1 -0.02462 0.04435 -0.01780
Cr2 -0.00880 -0.01878 0.01018

O2 moved by 0.01500 0.00000 0.00002; energy -23481.236508
B1 0.00179 0.00454 0.00217
B2 0.22111 -0.05252 0.12518
B3 0.00261 -0.00593 -0.00412
B4 -0.00123 0.00047 -0.00019
O1 0.08476 0.02955 0.06165
O2 -0.37647 0.01811 -0.20858
O3 0.01054 -0.00093 -0.00627
O4 -0.00563 -0.02730 0.02342
O5 -0.00260 0.00138 -0.00403
O6 0.00252 0.00145 0.00505
O7 -0.00089 -0.00102 0.00083
O8 0.00154 -0.00112 -0.00033
O9 -0.00162 0.00542 0.00084
O10 -0.00474 -0.00226 -0.00305
O11 0.00563 0.01041 0.00023
O12 -0.00685 0.00236 0.00297
K1 0.00094 0.00075 0.00033
K2 0.00102 0.00037 0.00120
K3 0.00680 0.00611 -0.00239
K4 0.00045 -0.00175 -0.00187
K5 -0.00065 0.00015 0.00047
K6 0.00008 -0.00264 -0.00074
Cr1 0.05808 0.01330 0.00947
Cr2 0.00286 0.00112 -0.00224

O2 moved by -0.01500 0.00000 -0.00002; energy -23481.236593
B1 -0.00143 -0.00626 -0.00410
B2 -0.20960 0.04774 -0.11309
B3 -0.00155 0.00403 0.00271
B4 0.00220 0.00142 -0.00122
O1 -0.08016 -0.03109 -0.05678
O2 0.36189 -0.01500 0.19116
O3 -0.00932 0.00294 0.00716
O4 0.00620 0.02556 -0.02262
O5 0.00148 -0.00136 0.00217
O6 0.00024 0.00112 -0.00231
O7 -0.00081 -0.00052 -0.00013
O8 0.00096 0.00154 0.00074
O9 0.00139 -0.00400 -0.00156
O10 0.00451 0.00076 0.00238
O11 -0.00318 -0.01070 0.00015
O12 0.00507 -0.00087 -0.00225
K1 -0.00064 -0.00059 0.00044
K2 -0.00151 -0.00075 -0.00165
K3 -0.00807 -0.00625 0.00233
K4 -0.00152 0.00252 0.00194
K5 0.00096 -0.00031 0.00027
K6 -0.00083 0.00217 0.00061
Cr1 -0.05963 -0.01097 -0.00941
Cr2 -0.00660 -0.00115 0.00306

O2 moved by -0.00628 0.00000 0.01362; energy -23481.238267
B1 0.00169 -0.01020 -0.00802
B2 0.01230 -0.02285 0.11830
B3 -0.00242 0.00367 0.00332
B4 -0.00030 0.00629 -0.00329
O1 0.03212 0.00323 -0.01443
O2 -0.02802 0.07381 -0.16645
O3 -0.01221 0.00196 0.00744
O4 0.02978 -0.03128 0.01030
O5 -0.00253 0.00086 0.00703
O6 0.00173 0.00416 0.00169
O7 -0.00073 -0.00348 0.00146
O8 0.00082 -0.00205 0.00288
O9 0.00054 -0.00469 -0.00233
O10 0.00044 -0.00795 0.00527
O11 -0.00346 -0.00932 -0.00499
O12 0.00497 -0.00045 -0.00468
K1 -0.00043 -0.00073 -0.00277
K2 0.00288 -0.00123 0.00980
K3 -0.00809 -0.00440 0.00464
K4 -0.00397 0.00257 0.00399
K5 0.00041 0.00114 0.00195
K6 -0.00109 -0.00125 -0.00110
Cr1 -0.02607 -0.00479 0.03596
Cr2 0.00165 0.00696 -0.00598

O2 moved by 0.00628 0.00000 -0.01362; energy -23481.238270
B1 -0.00145 0.00858 0.00608
B2 -0.01015 0.02394 -0.12040
B3 0.00341 -0.00558 -0.00473
B4 0.00130 -0.00441 0.00189
O1 -0.03009 -0.00604 0.01654
O2 0.02497 -0.07456 0.16719
O3 0.01375 0.00007 -0.00658
O4 -0.02833 0.02928 -0.00978
O5 0.00142 -0.00092 -0.00893
O6 0.00109 -0.00161 0.00109
O7 -0.00097 0.00196 -0.00077
O8 0.00167 0.00247 -0.00249
O9 -0.00077 0.00616 0.00161
O10 -0.00068 0.00656 -0.00599
O11 0.00594 0.00895 0.00548
O12 -0.00669 0.00203 0.00539
K1 0.00070 0.00085 0.00351
K2 -0.00375 0.00083 -0.01086
K3 0.00727 0.00457 -0.00491
K4 0.00298 -0.00183 -0.00401
K5 -0.00011 -0.00131 -0.00121
K6 0.00035 0.00078 0.00095
Cr1 0.02357 0.00620 -0.03585
Cr2 -0.00542 -0.00697 0.00679

O2 moved by 0.00501 -0.01414 0.00001; energy -23481.237657
B1 -0.00121 -0.00799 -0.00248
B2 0.11456 -0.11988 0.08359
B3 0.00174 0.01140 0.00463
B4 -0.00233 0.01051 -0.00341
O1 0.00264 0.03148 0.00848
O2 -0.14290 0.18500 -0.15584
O3 0.00424 0.01279 0.00150
O4 0.03268 -0.04695 0.05999
O5 0.00004 0.00212 -0.00049
O6 -0.00086 0.00245 0.00406
O7 -0.00056 -0.00765 0.00244
O8 0.00144 -0.00778 0.00119
O9 -0.00306 -0.01080 -0.00403
O10 0.00070 -0.00868 0.00576
O11 -0.00703 -0.01217 0.00037
O12 -0.00659 -0.00913 -0.00143
K1 0.00101 0.00108 0.00065
K2 -0.00072 -0.00524 0.00014
K3 -0.00481 -0.00477 0.00118
K4 0.00316 -0.00678 -0.00209
K5 -0.00131 0.00651 0.00146
K6 -0.00001 0.00469 0.00046
Cr1 0.00176 -0.03782 0.00038
Cr2 0.00744 0.01760 -0.00648

O2 moved by -0.00501 0.01414 -0.00001; energy -23481.237674
B1 0.00155 0.00621 0.00055
B2 -0.10734 0.12052 -0.07818
B3 -0.00079 -0.01333 -0.00602
B4 0.00332 -0.00863 0.00200
O1 -0.00107 -0.03424 -0.00613
O2 0.13450 -0.18507 0.14586
O3 -0.00312 -0.01088 -0.00049
O4 -0.03083 0.04421 -0.05752
O5 -0.00118 -0.00205 -0.00145
O6 0.00361 0.00018 -0.00121
O7 -0.00116 0.00611 -0.00175
O8 0.00105 0.00820 -0.00079
O9 0.00284 0.01230 0.00332
O10 -0.00090 0.00725 -0.00651
O11 0.00962 0.01181 0.00006
O12 0.00503 0.01086 0.00214
K1 -0.00073 -0.00090 0.00009
K2 0.00026 0.00482 -0.00034
K3 0.00434 0.00521 -0.00149
K4 -0.00439 0.00772 0.00229
K5 0.00159 -0.00667 -0.00071
K6 -0.00073 -0.00517 -0.00059
Cr1 -0.00444 0.03913 -0.00034
Cr2 -0.01104 -0.01760 0.00720

O3 moved by 0.01500 0.00000 0.00002; energy -23481.238359
B1 0.08811 0.02037 0.00569
B2 0.00395 -0.00130 0.00479
B3 0.00451 0.00178 -0.00200
B4 0.00005 0.00509 -0.00247
O1 -0.00134 -0.00007 -0.00407
O2 0.00927 -0.00044 -0.01049
O3 -0.12903 0.01830 0.00893
O4 -0.00055 0.00028 -0.00157
O5 -0.00627 0.03589 0.02826
O6 -0.00465 -0.04720 -0.01034
O7 0.00026 -0.00278 0.00006
O8 -0.00021 -0.00007 -0.00018
O9 -0.00189 -0.00176 -0.00108
O10 0.00623 -0.00936 0.00284
O11 -0.00441 -0.00059 0.00286
O12 -0.00259 -0.00547 -0.00400
K1 0.00243 0.00288 -0.00077
K2 -0.00902 -0.00149 -0.00041
K3 -0.00093 0.00167 -0.00435
K4 -0.00132 -0.00119 -0.00295
K5 0.00032 0.00043 -0.00016
K6 -0.00223 -0.00011 0.00008
Cr1 0.04291 -0.01318 -0.01752
Cr2 0.00640 -0.00167 0.00882

O3 moved by -0.01500 0.00000 -0.00002; energy -23481.238344
B1 -0.08674 -0.01885 -0.00605
B2 -0.00373 0.00311 -0.00679
B3 -0.00355 -0.00378 0.00058
B4 0.00095 -0.00331 0.00110
O1 0.00417 -0.00254 0.00678
O2 -0.01060 0.00034 0.00892
O3 0.12977 -0.02153 -0.01128
O4 0.00173 -0.00229 0.00261
O5 0.00558 -0.03583 -0.03031
O6 0.00701 0.04975 0.01333
O7 -0.00200 0.00132 0.00063
O8 0.00270 0.00055 0.00057
O9 0.00166 0.00327 0.00040
O10 -0.00654 0.00812 -0.00362
O11 0.00693 0.00026 -0.00246
O12 0.00088 0.00717 0.00475
K1 -0.00215 -0.00264 0.00146
K2 0.00890 0.00110 0.00006
K3 0.00050 -0.00130 0.00413
K4 0.00057 0.00165 0.00279
K5 -0.00003 -0.00061 0.00092
K6 0.00149 -0.00037 -0.00021
Cr1 -0.04744 0.01487 0.01995
Cr2 -0.01006 0.00152 -0.00825

O3 moved by -0.00628 0.00000 0.01362; energy -23481.237888
B1 -0.03388 0.10424 0.11809
B2 0.00370 0.01309 -0.01034
B3 -0.00528 -0.00996 -0.00164
B4 0.00249 -0.00486 0.00009
O1 -0.00742 -0.00141 0.02610
O2 -0.01098 -0.00300 0.00737
O3 0.06648 -0.20694 -0.18112
O4 -0.00085 -0.00836 0.00687
O5 0.02267 0.03424 0.00671
O6 -0.00056 0.04093 -0.00979
O7 -0.00248 0.00263 0.00035
O8 -0.00001 0.00391 0.00127
O9 0.00302 0.00789 0.00423
O10 -0.00221 0.00226 -0.00803
O11 0.00606 0.00669 -0.00118
O12 -0.00400 0.01624 0.00772
K1 -0.00214 -0.00626 0.00429
K2 0.00340 0.00209 0.00221
K3 -0.00262 0.00238 -0.00121
K4 -0.00233 0.00033 -0.00380
K5 0.00023 -0.00111 0.00134
K6 0.00003 -0.00139 0.00138
Cr1 -0.03611 0.01358 0.04167
Cr2 0.00282 -0.00720 -0.01259

O3 moved by 0.00628 0.00000 -0.01362; energy -23481.237913
B1 0.03300 -0.10904 -0.11944
B2 -0.00336 -0.01119 0.00845
B3 0.00620 0.00789 0.00022
B4 -0.00148 0.00667 -0.00149
O1 0.00999 -0.00108 -0.02267
O2 0.00957 0.00292 -0.00915
O3 -0.06077 0.20795 0.17737
O4 0.00201 0.00627 -0.00581
O5 -0.02407 -0.03416 -0.00812
O6 0.00302 -0.03797 0.01331
O7 0.00079 -0.00411 0.00035
O8 0.00246 -0.00341 -0.00087
O9 -0.00321 -0.00631 -0.00485
O10 0.00202 -0.00376 0.00727
O11 -0.00348 -0.00699 0.00157
O12 0.00229 -0.01438 -0.00694
K1 0.00254 0.00677 -0.00370
K2 -0.00378 -0.00246 -0.00257
K3 0.00218 -0.00201 0.00103
K4 0.00159 0.00013 0.00368
K5 0.00007 0.00094 -0.00057
K6 -0.00076 0.00089 -0.00150
Cr1 0.02970 -0.01063 -0.03869
Cr2 -0.00649 0.00708 0.01313

O3 moved by 0.00501 -0.01414 0.00001; energy -23481.235344
B1 0.01180 -0.34868 -0.12969
B2 -0.00087 -0.01660 0.00413
B3 0.00677 0.01897 0.00372
B4 -0.00120 0.01967 -0.00744
O1 0.00188 0.01071 -0.00759
O2 0.00459 0.01225 -0.00440
O3 -0.05831 0.54594 0.21768
O4 0.00144 0.00892 -0.00724
O5 -0.02750 -0.02439 -0.03407
O6 0.03467 -0.10358 -0.02942
O7 -0.00145 -0.01582 0.00147
O8 0.00422 -0.01256 0.00110
O9 -0.00513 -0.01676 -0.00961
O10 0.01195 -0.01861 0.00811
O11 0.00052 -0.01457 -0.00523
O12 0.00345 -0.01822 -0.01034
K1 -0.00147 -0.00827 0.00480
K2 -0.00406 -0.01008 -0.00080
K3 -0.00133 -0.00361 -0.00291
K4 -0.00070 -0.00085 0.00079
K5 0.00048 0.00563 -0.00139
K6 -0.00232 0.00554 -0.00120
Cr1 0.02218 -0.03820 -0.01316
Cr2 0.00042 0.02315 0.02270

O3 moved by -0.00501 0.01414 -0.00001; energy -23481.235491
B1 -0.01615 0.31647 0.11174
B2 0.00118 0.01820 -0.00603
B3 -0.00585 -0.02095 -0.00514
B4 0.00216 -0.01778 0.00604
O1 0.00103 -0.01348 0.01028
O2 -0.00569 -0.01245 0.00236
O3 0.06604 -0.51501 -0.20269
O4 -0.00025 -0.01074 0.00822
O5 0.02615 0.02516 0.03215
O6 -0.03078 0.10319 0.03142
O7 -0.00029 0.01428 -0.00077
O8 -0.00173 0.01296 -0.00072
O9 0.00487 0.01830 0.00889
O10 -0.01245 0.01728 -0.00892
O11 0.00203 0.01435 0.00570
O12 -0.00526 0.02009 0.01131
K1 0.00204 0.00902 -0.00443
K2 0.00362 0.00968 0.00047
K3 0.00092 0.00383 0.00272
K4 -0.00005 0.00141 -0.00091
K5 -0.00017 -0.00581 0.00213
K6 0.00154 -0.00605 0.00108
Cr1 -0.02897 0.04138 0.01697
Cr2 -0.00391 -0.02334 -0.02186

O7 moved by 0.01500 0.00000 0.00002; energy -23481.235845
B1 0.00350 -0.00018 0.00050
B2 0.00100 0.00008 -0.00109
B3 -0.00164 -0.00332 -0.00336
B4 0.28984 -0.12038 -0.04193
O1 0.00152 -0.00096 0.00270
O2 -0.00060 -0.00037 -0.00082
O3 0.00171 0.00195 -0.00078
O4 -0.00118 0.00421 -0.00373
O5 -0.00649 -0.00402 0.00271
O6 0.00214 0.00626 0.00227
O7 -0.46709 0.13870 0.12092
O8 0.09907 0.00259 -0.06852
O9 -0.00382 -0.00248 0.00493
O10 0.01438 -0.04842 0.00647
O11 0.00621 0.00402 -0.00359
O12 0.00263 0.00235 0.00330
K1 0.00933 0.01138 0.00392
K2 0.00082 0.00124 -0.00013
K3 -0.00069 0.00141 -0.00019
K4 -0.00079 0.00126 0.00182
K5 0.00026 -0.00097 0.00413
K6 0.00013 -0.00389 -0.00274
Cr1 -0.00814 0.00124 -0.00831
Cr2 0.05790 0.00825 -0.01849

O7 moved by -0.01500 0.00000 -0.00002; energy -23481.235995
B1 -0.00324 -0.00146 -0.00243
B2 -0.00071 0.00172 -0.00089
B3 0.00263 0.00132 0.00190
B4 -0.26507 0.10470 0.03508
O1 0.00121 -0.00165 0.00009
O2 -0.00052 0.00030 -0.00106
O3 -0.00055 -0.00007 0.00178
O4 0.00229 -0.00623 0.00477
O5 0.00543 0.00409 -0.00461
O6 0.00053 -0.00372 0.00049
O7 0.44054 -0.12230 -0.11181
O8 -0.09396 -0.00244 0.06653
O9 0.00365 0.00392 -0.00550
O10 -0.01496 0.04665 -0.00722
O11 -0.00380 -0.00446 0.00406
O12 -0.00432 -0.00079 -0.00265
K1 -0.00954 -0.01193 -0.00338
K2 -0.00133 -0.00165 -0.00015
K3 0.00021 -0.00103 -0.00009
K4 0.00005 -0.00079 -0.00196
K5 0.00002 0.00077 -0.00346
K6 -0.00156 0.00383 0.00275
Cr1 0.00448 -0.00123 0.00909
Cr2 -0.06147 -0.00757 0.01868

O7 moved by -0.00628 0.00000 0.01362; energy -23481.237062
B1 0.00191 -0.00085 0.00037
B2 -0.00269 0.00540 -0.00305
B3 -0.00064 -0.00913 -0.00657
B4 -0.15367 0.06775 0.10222
O1 0.00102 -0.00400 0.00176
O2 -0.00011 -0.00173 0.00031
O3 -0.00015 -0.00061 0.00090
O4 -0.00265 -0.01207 0.00776
O5 0.00430 -0.00084 -0.00642
O6 0.00282 0.00600 -0.00648
O7 0.28961 -0.04118 -0.19806
O8 -0.09465 -0.00418 0.03120
O9 0.00214 0.00162 0.01294
O10 0.00615 0.00371 -0.02137
O11 -0.00556 -0.00149 0.00488
O12 0.00040 0.00069 0.00331
K1 0.00003 -0.00130 0.00191
K2 -0.00035 0.00009 0.00037
K3 -0.00086 -0.00042 -0.00112
K4 0.00051 0.00010 -0.00276
K5 0.00099 0.00423 0.01384
K6 -0.00088 0.00114 0.00361
Cr1 -0.00052 0.00281 0.00149
Cr2 -0.04713 -0.01575 0.05893

O7 moved by 0.00628 0.00000 -0.01362; energy -23481.237018
B1 -0.00163 -0.00093 -0.00232
B2 0.00301 -0.00377 0.00114
B3 0.00165 0.00727 0.00514
B4 0.16196 -0.07092 -0.10255
O1 0.00173 0.00149 0.00100
O2 -0.00101 0.00172 -0.00223
O3 0.00131 0.00258 0.00006
O4 0.00386 0.01035 -0.00679
O5 -0.00545 0.00089 0.00454
O6 -0.00011 -0.00352 0.00931
O7 -0.30211 0.03979 0.19905
O8 0.09980 0.00463 -0.03105
O9 -0.00241 -0.00009 -0.01381
O10 -0.00699 -0.00444 0.02057
O11 0.00793 0.00099 -0.00445
O12 -0.00209 0.00081 -0.00261
K1 0.00034 0.00156 -0.00116
K2 -0.00017 -0.00053 -0.00066
K3 0.00037 0.00078 0.00084
K4 -0.00127 0.00039 0.00259
K5 -0.00067 -0.00398 -0.01172
K6 -0.00009 -0.00144 -0.00371
Cr1 -0.00310 -0.00284 -0.00053
Cr2 0.04517 0.01920 -0.06067

O7 moved by 0.00501 -0.01414 0.00001; energy -23481.236412
B1 -0.00098 0.01606 0.00486
B2 -0.00145 0.01602 -0.00527
B3 -0.00158 -0.01553 -0.00407
B4 0.20155 -0.18251 -0.03227
O1 0.00008 -0.01052 0.00405
O2 -0.00034 -0.00692 0.00203
O3 0.00291 -0.01302 -0.00252
O4 -0.00589 -0.01628 0.01215
O5 -0.00102 -0.01176 -0.00033
O6 -0.00430 -0.01559 -0.00015
O7 -0.28742 0.31320 0.02753
O8 0.04337 0.03312 -0.02672
O9 0.00135 0.01076 0.00877
O10 0.06425 -0.07684 0.01744
O11 0.00127 0.00626 0.00346
O12 0.00177 0.00616 0.00198
K1 -0.00871 -0.00980 -0.00173
K2 0.00139 0.00667 0.00039
K3 -0.00039 0.00292 -0.00018
K4 -0.00068 0.00244 0.00194
K5 0.00067 -0.00631 -0.00344
K6 0.00264 -0.00770 -0.00164
Cr1 -0.00952 0.01237 -0.01855
Cr2 0.00103 -0.05322 0.01227

O7 moved by -0.00501 0.01414 -0.00001; energy -23481.236483
B1 0.00125 -0.01784 -0.00687
B2 0.00176 -0.01433 0.00333
B3 0.00257 0.01366 0.00264
B4 -0.17817 0.17366 0.02642
O1 0.00267 0.00795 -0.00121
O2 -0.00079 0.00689 -0.00391
O3 -0.00171 0.01503 0.00355
O4 0.00723 0.01432 -0.01127
O5 -0.00008 0.01202 -0.00162
O6 0.00722 0.01831 0.00302
O7 0.26143 -0.30549 -0.02102
O8 -0.04160 -0.03232 0.02754
O9 -0.00161 -0.00945 -0.00947
O10 -0.06258 0.07340 -0.01766
O11 0.00132 -0.00659 -0.00311
O12 -0.00350 -0.00453 -0.00125
K1 0.00874 0.00983 0.00241
K2 -0.00187 -0.00707 -0.00067
K3 -0.00009 -0.00251 -0.00009
K4 -0.00010 -0.00204 -0.00206
K5 -0.00037 0.00612 0.00417
K6 -0.00394 0.00758 0.00163
Cr1 0.00579 -0.01246 0.01907
Cr2 -0.00355 0.05584 -0.01357

O8 moved by 0.01500 0.00000 0.00002; energy -23481.236762
B1 0.00364 0.00230 0.00285
B2 -0.00126 0.00208 -0.00147
B3 -0.00229 -0.00696 -0.00393
B4 0.19175 0.07158 -0.09601
O1 0.00124 -0.00211 0.00059
O2 -0.00028 -0.00011 -0.00129
O3 -0.00087 -0.00271 -0.00152
O4 -0.00508 0.00023 0.00312
O5 0.00387 -0.01030 -0.00409
O6 -0.00451 0.00111 -0.00251
O7 0.09433 -0.01153 -0.06101
O8 -0.34083 -0.06081 0.17035
O9 0.00669 0.00201 0.00741
O10 -0.01855 0.01451 -0.01165
O11 0.00251 -0.00067 0.00246
O12 0.00418 -0.00104 -0.00482
K1 -0.00341 0.00103 -0.00145
K2 -0.00096 -0.00117 -0.00019
K3 -0.00077 -0.00041 -0.00036
K4 0.00226 0.00204 0.00040
K5 0.00156 0.00072 0.00171
K6 0.00452 0.00549 0.00695
Cr1 0.00020 0.00236 0.00463
Cr2 0.06205 -0.00763 -0.01017

O8 moved by -0.01500 0.00000 -0.00002; energy -23481.236666
B1 -0.00337 -0.00404 -0.00482
B2 0.00157 -0.00040 -0.00047
B3 0.00324 0.00505 0.00253
B4 -0.19855 -0.07785 0.10530
O1 0.00150 -0.00045 0.00217
O2 -0.00086 0.00010 -0.00063
O3 0.00204 0.00464 0.00253
O4 0.00627 -0.00217 -0.00215
O5 -0.00494 0.01048 0.00222
O6 0.00735 0.00141 0.00531
O7 -0.09868 0.01025 0.06402
O8 0.35509 0.06555 -0.18284
O9 -0.00693 -0.00053 -0.00815
O10 0.01873 -0.01531 0.01046
O11 -0.00003 0.00022 -0.00202
O12 -0.00583 0.00254 0.00541
K1 0.00390 -0.00098 0.00222
K2 0.00044 0.00075 -0.00010
K3 0.00028 0.00077 0.00009
K4 -0.00299 -0.00157 -0.00056
K5 -0.00127 -0.00084 -0.00104
K6 -0.00489 -0.00560 -0.00665
Cr1 -0.00377 -0.00238 -0.00376
Cr2 -0.06829 0.01035 0.01091

O8 moved by -0.00628 0.00000 0.01362; energy -23481.236252
B1 0.00010 -0.00143 -0.00129
B2 0.00129 0.00357 -0.00228
B3 -0.00036 -0.00323 -0.00441
B4 -0.17652 -0.09979 0.20808
O1 0.00183 -0.00257 0.00246
O2 -0.00117 -0.00111 0.00165
O3 0.00085 0.00148 0.00225
O4 0.00537 -0.00757 -0.00085
O5 -0.00234 0.00446 -0.00487
O6 -0.00099 0.00385 0.00172
O7 -0.10398 0.00818 0.02947
O8 0.31789 0.14096 -0.30759
O9 0.00543 -0.00254 -0.00006
O10 -0.00843 -0.05359 0.01791
O11 0.00273 0.00143 0.00653
O12 -0.00639 0.00591 0.00552
K1 0.00290 -0.00063 0.00435
K2 0.00061 0.00141 0.00052
K3 0.00032 0.00136 -0.00076
K4 -0.00140 -0.00105 0.00194
K5 -0.00211 -0.00437 0.00522
K6 0.00428 0.00181 0.00349
Cr1 -0.00649 0.00096 -0.01204
Cr2 -0.03343 0.00249 0.04303

O8 moved by 0.00628 0.00000 -0.01362; energy -23481.236363
B1 0.00026 -0.00023 -0.00060
B2 -0.00098 -0.00184 0.00034
B3 0.00130 0.00126 0.00298
B4 0.15983 0.08712 -0.19477
O1 0.00091 -0.00001 0.00033
O2 0.00004 0.00105 -0.00355
O3 0.00031 0.00040 -0.00128
O4 -0.00422 0.00569 0.00187
O5 0.00126 -0.00451 0.00292
O6 0.00372 -0.00125 0.00098
O7 0.09956 -0.00980 -0.02858
O8 -0.29539 -0.12555 0.29486
O9 -0.00562 0.00402 -0.00059
O10 0.00814 0.05152 -0.01886
O11 -0.00026 -0.00184 -0.00615
O12 0.00477 -0.00439 -0.00489
K1 -0.00260 0.00078 -0.00362
K2 -0.00112 -0.00179 -0.00081
K3 -0.00083 -0.00099 0.00047
K4 0.00065 0.00136 -0.00217
K5 0.00271 0.00459 -0.00566
K6 -0.00496 -0.00229 -0.00368
Cr1 0.00282 -0.00092 0.01280
Cr2 0.02970 -0.00241 -0.04237

O8 moved by 0.00501 -0.01414 0.00001; energy -23481.237697
B1 0.00384 0.01356 0.00658
B2 0.00046 0.01438 -0.00576
B3 -0.00182 -0.01658 -0.00437
B4 0.00474 -0.10244 0.02552
O1 -0.00007 -0.00957 0.00346
O2 0.00079 -0.00758 0.00185
O3 0.00039 -0.01284 -0.00382
O4 -0.00170 -0.01482 0.00823
O5 0.01071 -0.01878 -0.00678
O6 0.00303 -0.00769 -0.00569
O7 0.02940 0.02718 -0.01721
O8 -0.05224 0.21025 -0.05166
O9 0.00611 0.01191 0.00796
O10 -0.03025 -0.05551 0.05514
O11 0.00125 0.00504 0.00243
O12 0.00480 0.00521 -0.00080
K1 -0.00120 -0.00191 -0.00018
K2 0.00080 0.00563 0.00047
K3 -0.00038 0.00305 -0.00097
K4 0.00017 -0.00153 0.00099
K5 0.00067 -0.00652 0.00346
K6 -0.00396 -0.00709 -0.00296
Cr1 -0.01123 0.01181 -0.00976
Cr2 0.03571 -0.04517 -0.00613

O8 moved by -0.00501 0.01414 -0.00001; energy -23481.237655
B1 -0.00360 -0.01541 -0.00861
B2 -0.00014 -0.01276 0.00385
B3 0.00280 0.01475 0.00297
B4 -0.00466 0.10504 -0.02654
O1 0.00281 0.00707 -0.00068
O2 -0.00190 0.00758 -0.00377
O3 0.00077 0.01493 0.00486
O4 0.00291 0.01302 -0.00735
O5 -0.01215 0.01918 0.00510
O6 -0.00027 0.01040 0.00868
O7 -0.03026 -0.02931 0.01757
O8 0.06090 -0.21521 0.05162
O9 -0.00635 -0.01065 -0.00877
O10 0.02939 0.05360 -0.05495
O11 0.00125 -0.00542 -0.00207
O12 -0.00654 -0.00361 0.00151
K1 0.00171 0.00180 0.00097
K2 -0.00130 -0.00605 -0.00076
K3 -0.00010 -0.00265 0.00071
K4 -0.00094 0.00153 -0.00141
K5 -0.00035 0.00641 -0.00275
K6 0.00326 0.00667 0.00285
Cr1 0.00756 -0.01202 0.01058
Cr2 -0.04479 0.05111 0.00640

O9 moved by 0.01500 0.00000 0.00002; energy -23481.238388
B1 0.00196 -0.00626 -0.00094
B2 0.00040 -0.00692 0.00239
B3 0.09107 0.04854 0.02449
B4 0.00360 0.00636 -0.00601
O1 0.00237 0.00286 0.00024
O2 -0.00206 0.00262 -0.00093
O3 -0.00120 0.00571 0.00312
O4 0.00702 0.00983 0.00111
O5 -0.00521 0.00252 -0.00246
O6 0.00138 0.00651 0.01090
O7 -0.00463 -0.00371 0.00110
O8 0.00812 -0.00408 0.00955
O9 -0.12453 -0.09145 -0.05656
O10 -0.00032 -0.00413 0.00292
O11 -0.01751 -0.02482 -0.01736
O12 0.01387 0.06247 0.01431
K1 -0.00038 -0.00100 0.00328
K2 -0.00054 -0.00085 -0.00016
K3 0.00330 -0.00556 0.00040
K4 -0.00272 0.00150 0.00042
K5 -0.01065 0.00216 0.00010
K6 0.00083 0.00040 0.00127
Cr1 0.00669 -0.00555 -0.01002
Cr2 0.02916 0.00286 0.01884

O9 moved by -0.01500 0.00000 -0.00002; energy -23481.238400
B1 -0.00160 0.00443 -0.00101
B2 -0.00008 0.00850 -0.00427
B3 -0.08890 -0.04905 -0.02538
B4 -0.00253 -0.00436 0.00453
O1 0.00039 -0.00534 0.00252
O2 0.00095 -0.00259 -0.00099
O3 0.00237 -0.00368 -0.00211
O4 -0.00576 -0.01155 -0.00010
O5 0.00404 -0.00248 0.00056
O6 0.00139 -0.00381 -0.00798
O7 0.00281 0.00210 -0.00052
O8 -0.00549 0.00433 -0.00891
O9 0.12268 0.09068 0.05365
O10 0.00009 0.00262 -0.00355
O11 0.01975 0.02505 0.01801
O12 -0.01546 -0.06170 -0.01361
K1 0.00067 0.00116 -0.00256
K2 0.00004 0.00044 -0.00013
K3 -0.00383 0.00614 -0.00071
K4 0.00197 -0.00104 -0.00053
K5 0.01114 -0.00227 0.00062
K6 -0.00158 -0.00082 -0.00146
Cr1 -0.01051 0.00531 0.01074
Cr2 -0.03253 -0.00209 -0.01681

O9 moved by -0.00628 0.00000 0.01362; energy -23481.238230
B1 0.00041 -0.00709 -0.00308
B2 0.00107 -0.00260 0.00033
B3 -0.01510 0.06978 0.10354
B4 -0.00670 0.00889 -0.00144
O1 0.00150 0.00138 0.00049
O2 0.00116 0.00284 -0.00242
O3 0.00064 0.00775 0.00367
O4 0.00084 0.00172 -0.00610
O5 -0.00108 0.00582 0.00421
O6 0.00837 0.00811 0.01179
O7 0.00552 -0.00676 0.01575
O8 0.00545 -0.00364 -0.00021
O9 0.00105 -0.13619 -0.15985
O10 0.00293 -0.00569 0.00226
O11 -0.00097 0.06636 0.02140
O12 -0.00056 -0.01012 -0.02353
K1 0.00193 0.00233 -0.00326
K2 -0.00024 -0.00056 -0.00069
K3 -0.00152 0.00128 0.00181
K4 0.00071 -0.00062 0.00164
K5 0.00352 0.00044 0.00306
K6 0.00114 0.00206 -0.00583
Cr1 -0.01296 -0.00816 -0.00129
Cr2 0.00292 0.00266 0.03776

O9 moved by 0.00628 0.00000 -0.01362; energy -23481.238248
B1 -0.00011 0.00523 0.00109
B2 -0.00077 0.00424 -0.00227
B3 0.01544 -0.07166 -0.10369
B4 0.00756 -0.00685 0.00008
O1 0.00123 -0.00389 0.00230
O2 -0.00229 -0.00284 0.00054
O3 0.00051 -0.00568 -0.00260
O4 0.00030 -0.00366 0.00699
O5 -0.00001 -0.00566 -0.00604
O6 -0.00555 -0.00536 -0.00882
O7 -0.00704 0.00503 -0.01469
O8 -0.00298 0.00396 0.00046
O9 -0.00285 0.13698 0.15633
O10 -0.00312 0.00416 -0.00290
O11 0.00355 -0.06777 -0.02092
O12 -0.00078 0.01247 0.02437
K1 -0.00163 -0.00213 0.00401
K2 -0.00025 0.00014 0.00041
K3 0.00106 -0.00095 -0.00209
K4 -0.00147 0.00105 -0.00176
K5 -0.00315 -0.00055 -0.00237
K6 -0.00177 -0.00247 0.00524
Cr1 0.00938 0.00793 0.00186
Cr2 -0.00526 -0.00171 -0.03552

O9 moved by 0.00501 -0.01414 0.00001; energy -23481.236051
B1 0.00087 0.01272 0.00392
B2 0.00097 0.01578 -0.00562
B3 -0.02475 -0.33504 -0.10225
B4 0.00339 -0.00603 0.00129
O1 0.00221 -0.01318 0.00459
O2 -0.00552 -0.01231 0.00266
O3 0.00238 -0.01421 -0.00493
O4 -0.00549 -0.01250 0.00005
O5 -0.00348 -0.00663 -0.00958
O6 -0.00055 -0.00435 -0.00519
O7 0.00088 0.00949 0.00108
O8 0.00232 0.00970 0.00612
O9 0.04917 0.48330 0.17002
O10 -0.00339 0.00119 -0.00588
O11 0.00931 -0.06883 -0.05462
O12 -0.04113 -0.03776 -0.01146
K1 0.00024 0.00079 0.00063
K2 -0.00008 0.00416 0.00012
K3 0.00559 -0.01300 0.00086
K4 -0.00112 0.00563 -0.00204
K5 -0.00177 -0.00916 -0.00062
K6 0.00004 -0.00708 0.00197
Cr1 0.00367 0.02890 0.00342
Cr2 0.00625 -0.03157 0.00545

O9 moved by -0.00501 0.01414 -0.00001; energy -23481.236182
B1 -0.00061 -0.01430 -0.00582
B2 -0.00066 -0.01393 0.00363
B3 0.01736 0.30647 0.08836
B4 -0.00235 0.00772 -0.00263
O1 0.00048 0.01055 -0.00176
O2 0.00438 0.01219 -0.00452
O3 -0.00120 0.01604 0.00586
O4 0.00671 0.01041 0.00100
O5 0.00243 0.00663 0.00779
O6 0.00336 0.00679 0.00793
O7 -0.00266 -0.01092 -0.00047
O8 0.00018 -0.00920 -0.00573
O9 -0.03979 -0.45520 -0.15611
O10 0.00309 -0.00253 0.00510
O11 -0.00650 0.06690 0.05329
O12 0.03864 0.03925 0.01207
K1 0.00005 -0.00069 0.00012
K2 -0.00042 -0.00452 -0.00040
K3 -0.00680 0.01488 -0.00133
K4 0.00032 -0.00518 0.00187
K5 0.00211 0.00897 0.00134
K6 -0.00079 0.00661 -0.00212
Cr1 -0.00723 -0.02881 -0.00269
Cr2 -0.01011 0.03187 -0.00479

K1 moved by 0.01500 0.00000 0.00002; energy -23481.239004
B1 -0.00040 0.00296 -0.00075
B2 -0.00221 -0.00010 -0.00185
B3 0.00266 -0.00072 -0.00741
B4 0.02373 0.00336 -0.00117
O1 0.00211 -0.00012 0.00392
O2 0.00022 -0.00066 -0.00122
O3 0.00286 0.00360 -0.00099
O4 0.00076 -0.00070 0.00067
O5 -0.00137 -0.00125 -0.00104
O6 0.00203 0.00016 0.00109
O7 0.00887 0.01216 0.00463
O8 -0.00252 0.00049 0.00153
O9 -0.00063 0.00044 0.00137
O10 -0.01113 0.00110 -0.00171
O11 0.00268 -0.00017 -0.00178
O12 -0.00074 0.00127 0.00138
K1 -0.04249 -0.01931 0.00348
K2 0.00356 -0.00697 0.00118
K3 -0.00013 0.00053 -0.00006
K4 0.00824 0.00216 0.00863
K5 0.00030 -0.00008 0.00231
K6 -0.00237 -0.00264 -0.00079
Cr1 0.00472 0.00232 -0.01110
Cr2 0.00126 0.00218 -0.00031

K1 moved by -0.01500 0.00000 -0.00002; energy -23481.239001
B1 0.00074 -0.00463 -0.00116
B2 0.00254 0.00185 -0.00007
B3 -0.00171 -0.00121 0.00599
B4 -0.02260 -0.00114 -0.00014
O1 0.00068 -0.00248 -0.00120
O2 -0.00136 0.00063 -0.00069
O3 -0.00171 -0.00172 0.00203
O4 0.00041 -0.00126 0.00033
O5 0.00024 0.00126 -0.00088
O6 0.00075 0.00241 0.00169
O7 -0.01000 -0.01305 -0.00375
O8 0.00480 -0.00001 -0.00117
O9 0.00042 0.00102 -0.00206
O10 0.01067 -0.00251 0.00099
O11 -0.00016 -0.00025 0.00219
O12 -0.00099 0.00026 -0.00059
K1 0.04254 0.01871 -0.00305
K2 -0.00408 0.00647 -0.00144
K3 -0.00036 -0.00015 -0.00023
K4 -0.00910 -0.00177 -0.00902
K5 -0.00001 -0.00006 -0.00156
K6 0.00165 0.00214 0.00065
Cr1 -0.00838 -0.00242 0.01210
Cr2 -0.00495 -0.00211 0.00105

K1 moved by -0.00628 0.00000 0.01362; energy -23481.238838
B1 0.00013 -0.00602 -0.00253
B2 0.00244 0.00548 0.00110
B3 -0.01137 -0.00257 0.01566
B4 -0.00861 0.00322 -0.00492
O1 0.00140 -0.00445 -0.00265
O2 -0.00093 -0.00001 -0.00399
O3 -0.00147 -0.00514 0.00477
O4 0.00003 -0.00259 0.00113
O5 -0.00013 0.00155 0.00070
O6 0.00091 0.00312 0.00192
O7 -0.00151 -0.00291 0.00166
O8 0.00110 0.00007 0.00284
O9 0.00274 0.00150 -0.00350
O10 0.00421 -0.00237 0.00287
O11 0.00170 0.00250 0.00769
O12 0.00255 -0.00412 0.01359
K1 0.02144 0.01205 -0.06145
K2 -0.00076 0.00123 -0.00318
K3 -0.00021 -0.00007 0.00044
K4 0.00457 0.00122 0.00419
K5 0.00184 0.00002 0.00245
K6 -0.00031 0.00430 -0.00093
Cr1 -0.01702 -0.00436 0.02313
Cr2 -0.00272 -0.00166 -0.00101

K1 moved by 0.00628 0.00000 -0.01362; energy -23481.238833
B1 0.00017 0.00429 0.00060
B2 -0.00212 -0.00384 -0.00303
B3 0.01239 0.00083 -0.01717
B4 0.00950 -0.00128 0.00354
O1 0.00139 0.00187 0.00531
O2 -0.00018 0.00002 0.00211
O3 0.00248 0.00670 -0.00357
O4 0.00116 0.00070 -0.00018
O5 -0.00099 -0.00152 -0.00261
O6 0.00186 -0.00052 0.00087
O7 -0.00024 0.00132 -0.00097
O8 0.00137 0.00034 -0.00247
O9 -0.00302 -0.00014 0.00276
O10 -0.00444 0.00087 -0.00347
O11 0.00042 -0.00258 -0.00600
O12 -0.00420 0.00609 -0.01432
K1 -0.02030 -0.01210 0.06207
K2 0.00019 -0.00154 0.00290
K3 -0.00028 0.00045 -0.00072
K4 -0.00529 -0.00077 -0.00424
K5 -0.00154 -0.00015 -0.00171
K6 -0.00041 -0.00479 0.00074
Cr1 0.01304 0.00411 -0.02227
Cr2 -0.00095 0.00163 0.00183

K1 moved by 0.00501 -0.01414 0.00001; energy -23481.238992
B1 -0.00086 -0.01134 -0.00136
B2 -0.00067 -0.00629 -0.00278
B3 0.00090 0.00130 0.00114
B4 0.00319 0.01042 -0.00465
O1 0.00173 -0.00075 0.00483
O2 -0.00094 0.00052 -0.00051
O3 -0.00139 -0.00797 0.00571
O4 0.00114 0.00468 -0.00028
O5 -0.00063 0.00612 0.00039
O6 0.00037 0.00654 0.00210
O7 -0.00852 -0.01019 -0.00179
O8 -0.00104 -0.00178 0.00090
O9 0.00072 0.00176 -0.00162
O10 -0.00167 -0.00994 0.00068
O11 0.00246 -0.00691 -0.00470
O12 -0.00163 -0.00501 0.00456
K1 0.00387 0.04802 -0.00313
K2 0.00764 -0.00987 0.00193
K3 0.00007 -0.00214 0.00017
K4 -0.00012 0.00510 0.00056
K5 0.00019 -0.00156 0.00109
K6 0.00172 -0.01158 -0.00413
Cr1 -0.00398 0.01135 0.00062
Cr2 -0.00254 -0.01049 0.00025

K1 moved by -0.00501 0.01414 -0.00001; energy -23481.238995
B1 0.00113 0.00958 -0.00050
B2 0.00103 0.00799 0.00076
B3 0.00008 -0.00333 -0.00253
B4 -0.00238 -0.00858 0.00327
O1 0.00105 -0.00194 -0.00210
O2 -0.00020 -0.00059 -0.00138
O3 0.00230 0.00938 -0.00440
O4 0.00004 -0.00660 0.00128
O5 -0.00052 -0.00607 -0.00229
O6 0.00243 -0.00394 0.00069
O7 0.00714 0.00880 0.00257
O8 0.00330 0.00244 -0.00059
O9 -0.00097 -0.00025 0.00092
O10 0.00144 0.00846 -0.00136
O11 0.00002 0.00651 0.00523
O12 -0.00006 0.00651 -0.00385
K1 -0.00359 -0.04747 0.00322
K2 -0.00789 0.00926 -0.00214
K3 -0.00055 0.00253 -0.00045
K4 -0.00058 -0.00460 -0.00066
K5 0.00011 0.00139 -0.00036
K6 -0.00251 0.01133 0.00411
Cr1 0.00035 -0.01122 0.00007
Cr2 -0.00114 0.01041 0.00049

K2 moved by 0.01500 0.00000 0.00002; energy -23481.238928
B1 0.02748 0.00231 0.00062
B2 0.00509 -0.00023 0.00974
B3 0.00034 -0.00079 -0.00063
B4 -0.00037 0.00568 -0.00192
O1 0.00228 -0.00138 0.00253
O2 0.00068 0.00096 0.00336
O3 -0.00856 0.00184 0.00031
O4 -0.00015 -0.00193 -0.00248
O5 0.00733 -0.00775 -0.00610
O6 0.00417 0.00499 -0.00074
O7 0.00021 -0.00211 0.00075
O8 0.00054 -0.00115 0.00082
O9 -0.00041 0.00044 -0.00048
O10 0.00349 0.00472 -0.00010
O11 0.00073 -0.00017 0.00059
O12 -0.00129 0.00078 -0.00053
K1 0.00397 -0.00675 0.00159
K2 -0.05214 -0.00503 -0.00904
K3 -0.00040 0.00001 -0.00606
K4 0.00050 0.00184 -0.00342
K5 0.00026 0.00021 0.00047
K6 -0.00302 -0.00256 0.00035
Cr1 0.00635 0.00387 0.00904
Cr2 0.00294 0.00218 0.00135

K2 moved by -0.01500 0.00000 -0.00002; energy -23481.238935
B1 -0.02741 -0.00439 -0.00244
B2 -0.00474 0.00198 -0.01176
B3 0.00065 -0.00113 -0.00077
B4 0.00136 -0.00384 0.00054
O1 0.00047 -0.00123 0.00025
O2 -0.00184 -0.00098 -0.00514
O3 0.00935 0.00004 0.00067
O4 0.00128 -0.00005 0.00346
O5 -0.00755 0.00721 0.00395
O6 -0.00178 -0.00265 0.00363
O7 -0.00194 0.00059 -0.00005
O8 0.00195 0.00157 -0.00044
O9 0.00017 0.00101 -0.00022
O10 -0.00364 -0.00589 -0.00055
O11 0.00177 -0.00024 -0.00019
O12 -0.00040 0.00078 0.00123
K1 -0.00366 0.00702 -0.00087
K2 0.05176 0.00538 0.00862
K3 -0.00008 0.00038 0.00579
K4 -0.00128 -0.00137 0.00326
K5 0.00003 -0.00037 0.00028
K6 0.00225 0.00216 -0.00049
Cr1 -0.01009 -0.00377 -0.00812
Cr2 -0.00661 -0.00222 -0.00064

K2 moved by -0.00628 0.00000 0.01362; energy -23481.238900
B1 -0.01260 -0.00536 -0.00680
B2 0.01182 0.00206 0.01251
B3 0.00026 -0.00118 -0.00016
B4 0.00063 -0.00041 -0.00103
O1 0.00054 -0.00710 0.01276
O2 0.00037 -0.00020 0.00863
O3 0.00405 0.00113 0.00291
O4 -0.00296 -0.00192 -0.00121
O5 -0.00563 0.00507 0.00491
O6 -0.00118 -0.00145 0.00511
O7 -0.00130 -0.00071 0.00070
O8 0.00150 0.00017 0.00056
O9 -0.00002 0.00060 -0.00086
O10 -0.00112 -0.00209 0.00175
O11 0.00126 -0.00096 -0.00066
O12 -0.00071 0.00075 -0.00028
K1 -0.00023 0.00139 -0.00264
K2 0.01355 0.00769 -0.05550
K3 -0.00557 0.00023 0.01209
K4 -0.00403 -0.00166 0.00602
K5 0.00017 0.00007 0.00095
K6 0.00109 -0.00201 -0.00257
Cr1 0.00287 0.00470 0.00452
Cr2 -0.00273 0.00118 -0.00169

K2 moved by 0.00628 0.00000 -0.01362; energy -23481.238900
B1 0.01284 0.00359 0.00481
B2 -0.01158 -0.00037 -0.01445
B3 0.00073 -0.00073 -0.00125
B4 0.00035 0.00225 -0.00034
O1 0.00193 0.00484 -0.01098
O2 -0.00114 0.00016 -0.00966
O3 -0.00302 0.00082 -0.00183
O4 0.00413 0.00000 0.00209
O5 0.00489 -0.00528 -0.00687
O6 0.00378 0.00388 -0.00229
O7 -0.00042 -0.00082 -0.00001
O8 0.00100 0.00024 -0.00020
O9 -0.00024 0.00087 0.00014
O10 0.00086 0.00060 -0.00243
O11 0.00124 0.00053 0.00108
O12 -0.00100 0.00081 0.00099
K1 0.00058 -0.00129 0.00338
K2 -0.01407 -0.00788 0.05557
K3 0.00509 0.00004 -0.01237
K4 0.00330 0.00222 -0.00615
K5 0.00012 -0.00023 -0.00020
K6 -0.00184 0.00163 0.00240
Cr1 -0.00658 -0.00474 -0.00391
Cr2 -0.00094 -0.00116 0.00249

K2 moved by 0.00501 -0.01414 0.00001; energy -23481.238895
B1 0.00663 0.00959 0.00349
B2 0.00266 0.01012 -0.00055
B3 -0.00078 -0.00643 -0.00177
B4 -0.00072 -0.01001 0.00233
O1 0.00170 -0.00813 0.00800
O2 -0.00069 -0.00490 0.00124
O3 -0.00124 -0.00816 -0.00135
O4 0.00172 -0.00554 0.00240
O5 0.00810 -0.00972 -0.00470
O6 -0.00110 -0.00397 0.00239
O7 -0.00188 0.00515 -0.00046
O8 0.00193 0.00590 -0.00084
O9 0.00039 0.00518 0.00024
O10 -0.00423 -0.01059 -0.00161
O11 0.00052 0.00287 0.00128
O12 0.00015 0.00310 -0.00003
K1 0.00763 -0.00943 0.00223
K2 -0.01314 0.05590 -0.00878
K3 -0.00047 0.00184 -0.00213
K4 -0.00147 0.00003 0.00038
K5 0.00051 -0.00243 0.00029
K6 0.00083 -0.01592 0.00291
Cr1 -0.00539 0.00304 -0.00386
Cr2 -0.00167 -0.00752 -0.00109

K2 moved by -0.00501 0.01414 -0.00001; energy -23481.238893
B1 -0.00612 -0.01126 -0.00542
B2 -0.00232 -0.00839 -0.00135
B3 0.00177 0.00453 0.00037
B4 0.00178 0.01193 -0.00371
O1 0.00105 0.00552 -0.00528
O2 -0.00047 0.00489 -0.00324
O3 0.00229 0.01013 0.00236
O4 -0.00058 0.00351 -0.00145
O5 -0.00851 0.00938 0.00260
O6 0.00371 0.00643 0.00045
O7 0.00013 -0.00673 0.00117
O8 0.00058 -0.00550 0.00123
O9 -0.00063 -0.00375 -0.00097
O10 0.00443 0.00982 0.00101
O11 0.00199 -0.00326 -0.00090
O12 -0.00185 -0.00152 0.00075
K1 -0.00759 0.00981 -0.00156
K2 0.01172 -0.05626 0.00873
K3 -0.00002 -0.00140 0.00180
K4 0.00071 0.00039 -0.00052
K5 -0.00021 0.00228 0.00047
K6 -0.00156 0.01502 -0.00294
Cr1 0.00169 -0.00322 0.00459
Cr2 -0.00198 0.00763 0.00182

K4 moved by 0.01500 0.00000 0.00002; energy -23481.238856
B1 0.00054 -0.00094 -0.00032
B2 0.01162 0.00040 0.00126
B3 0.01463 -0.00397 -0.00085
B4 -0.00026 -0.00304 -0.00617
O1 0.00626 0.00369 0.00020
O2 0.00059 -0.00381 -0.00441
O3 -0.00037 0.00100 -0.00208
O4 -0.00126 -0.00233 0.00007
O5 -0.00010 0.00023 -0.00152
O6 0.00110 0.00120 0.00135
O7 -0.00129 -0.00062 0.00112
O8 0.00386 0.00057 0.00031
O9 -0.00248 0.00063 -0.00024
O10 0.00108 -0.00073 0.00187
O11 0.00574 -0.00554 0.00727
O12 0.00036 0.00415 0.00025
K1 0.00886 0.00295 0.00994
K2 0.00065 0.00127 -0.00375
K3 -0.00286 0.00244 0.00027
K4 -0.06167 0.00099 -0.00531
K5 -0.00188 0.00285 -0.00049
K6 -0.00045 -0.00012 0.00021
Cr1 0.01914 -0.00078 0.00106
Cr2 -0.00178 -0.00049 -0.00002

K4 moved by -0.01500 0.00000 -0.00002; energy -23481.238866
B1 -0.00025 -0.00082 -0.00164
B2 -0.01137 0.00116 -0.00325
B3 -0.01361 0.00225 -0.00069
B4 0.00137 0.00493 0.00471
O1 -0.00454 -0.00679 0.00260
O2 -0.00139 0.00349 0.00231
O3 0.00152 0.00099 0.00312
O4 0.00245 0.00046 0.00091
O5 -0.00101 -0.00021 -0.00035
O6 0.00167 0.00140 0.00144
O7 -0.00045 -0.00093 -0.00044
O8 -0.00139 -0.00012 0.00013
O9 0.00222 0.00076 -0.00048
O10 -0.00133 -0.00075 -0.00243
O11 -0.00368 0.00547 -0.00728
O12 -0.00132 -0.00223 0.00034
K1 -0.00848 -0.00271 -0.00893
K2 -0.00112 -0.00166 0.00349
K3 0.00241 -0.00197 -0.00053
K4 0.06122 -0.00051 0.00598
K5 0.00214 -0.00306 0.00126
K6 -0.00030 -0.00035 -0.00035
Cr1 -0.02286 0.00072 -0.00072
Cr2 -0.00187 0.00047 0.00079

K4 moved by -0.00628 0.00000 0.01362; energy -23481.239079
B1 0.00116 0.00037 0.00083
B2 -0.00669 0.00192 -0.00416
B3 -0.00320 -0.00293 -0.00265
B4 -0.00431 0.01070 0.01104
O1 -0.00013 -0.00312 0.00466
O2 -0.00255 0.00285 0.00359
O3 -0.00162 -0.00077 -0.00337
O4 0.00149 -0.00154 0.00218
O5 -0.00137 0.00064 -0.00200
O6 0.00117 0.00086 0.00061
O7 0.00105 -0.00219 -0.00186
O8 0.00055 -0.00093 0.00248
O9 0.00129 0.00280 0.00150
O10 0.00054 0.00084 -0.00601
O11 0.00537 -0.00286 0.00358
O12 -0.00358 -0.00119 0.00288
K1 0.00450 0.00115 0.00429
K2 -0.00369 -0.00237 0.00607
K3 0.00125 0.00199 -0.00260
K4 0.02012 -0.00451 -0.02658
K5 0.00033 -0.00506 -0.00037
K6 -0.00010 -0.00023 0.00074
Cr1 -0.00869 0.00145 0.00613
Cr2 -0.00288 0.00211 -0.00097

K4 moved by 0.00628 0.00000 -0.01362; energy -23481.239078
B1 -0.00085 -0.00211 -0.00277
B2 0.00701 -0.00019 0.00220
B3 0.00429 0.00097 0.00121
B4 0.00526 -0.00845 -0.01223
O1 0.00271 0.00048 -0.00190
O2 0.00175 -0.00320 -0.00564
O3 0.00278 0.00273 0.00433
O4 -0.00032 -0.00042 -0.00117
O5 0.00024 -0.00062 0.00013
O6 0.00160 0.00174 0.00218
O7 -0.00275 0.00058 0.00256
O8 0.00188 0.00137 -0.00195
O9 -0.00153 -0.00133 -0.00219
O10 -0.00094 -0.00222 0.00572
O11 -0.00302 0.00251 -0.00320
O12 0.00211 0.00286 -0.00219
K1 -0.00424 -0.00098 -0.00363
K2 0.00315 0.00188 -0.00634
K3 -0.00173 -0.00152 0.00235
K4 -0.02117 0.00479 0.02582
K5 -0.00005 0.00489 0.00117
K6 -0.00065 -0.00023 -0.00087
Cr1 0.00529 -0.00146 -0.00527
Cr2 -0.00080 -0.00208 0.00167

K4 moved by 0.00501 -0.01414 0.00001; energy -23481.238916
B1 0.00274 -0.00404 0.00019
B2 0.00678 -0.00536 0.00060
B3 0.00890 -0.00662 0.00128
B4 0.00408 0.00029 -0.01250
O1 -0.00211 -0.00582 0.00216
O2 0.00204 -0.00802 -0.00358
O3 0.00160 0.00028 0.00013
O4 0.00008 0.00430 -0.00077
O5 -0.00268 0.00582 -0.00327
O6 0.00052 0.00487 0.00257
O7 -0.00196 0.00119 0.00031
O8 0.00040 -0.00158 0.00084
O9 -0.00207 0.00569 0.00001
O10 0.00085 -0.00774 0.00298
O11 0.00776 -0.01060 0.00692
O12 -0.00420 -0.00451 0.00001
K1 0.00116 0.00521 0.00161
K2 -0.00147 -0.00040 -0.00005
K3 -0.00340 -0.01391 -0.00297
K4 -0.02154 0.04932 0.00289
K5 -0.00274 -0.00968 0.00372
K6 -0.00029 -0.00260 0.00007
Cr1 0.00519 0.01549 -0.00202
Cr2 0.00041 -0.01160 -0.00112

K4 moved by -0.00501 0.01414 -0.00001; energy -23481.238925
B1 -0.00240 0.00237 -0.00208
B2 -0.00630 0.00709 -0.00261
B3 -0.00810 0.00467 -0.00283
B4 -0.00307 0.00157 0.01131
O1 0.00482 0.00325 0.00062
O2 -0.00266 0.00749 0.00138
O3 -0.00044 0.00159 0.00084
O4 0.00108 -0.00628 0.00177
O5 0.00154 -0.00579 0.00132
O6 0.00224 -0.00229 0.00024
O7 0.00025 -0.00271 0.00037
O8 0.00205 0.00246 -0.00015
O9 0.00189 -0.00423 -0.00070
O10 -0.00110 0.00635 -0.00368
O11 -0.00582 0.01054 -0.00701
O12 0.00251 0.00607 0.00071
K1 -0.00093 -0.00508 -0.00092
K2 0.00097 0.00006 -0.00025
K3 0.00280 0.01398 0.00260
K4 0.02092 -0.04906 -0.00233
K5 0.00312 0.00966 -0.00305
K6 -0.00046 0.00213 -0.00021
Cr1 -0.00882 -0.01547 0.00277
Cr2 -0.00406 0.01161 0.00191

Cr1 moved by 0.01500 0.00000 0.00002; energy -23481.237145
B1 -0.00246 -0.02333 -0.00848
B2 -0.04456 0.00507 -0.03211
B3 -0.04682 0.01621 0.02904
B4 0.00831 -0.02208 0.00624
O1 0.05517 -0.00624 0.02597
O2 0.05710 0.01610 -0.00057
O3 0.04644 -0.01109 -0.01575
O4 0.00881 -0.00157 0.00939
O5 0.00416 0.00816 0.00512
O6 -0.00351 0.01035 0.00382
O7 -0.00718 0.00515 -0.00111
O8 0.00326 0.01086 -0.00402
O9 0.00849 -0.00201 -0.00869
O10 0.03044 -0.00263 0.01762
O11 0.06787 0.02107 -0.00436
O12 0.05877 -0.01744 -0.02249
K1 0.00673 0.00473 -0.01323
K2 0.00795 0.00642 0.00879
K3 0.00453 -0.00137 0.00109
K4 0.02062 0.00027 0.00207
K5 0.00325 -0.00190 0.00083
K6 -0.00033 0.00212 -0.00119
Cr1 -0.28855 -0.01293 0.00345
Cr2 0.00156 -0.00393 -0.00143

Cr1 moved by -0.01500 0.00000 -0.00002; energy -23481.237207
B1 0.00300 0.02158 0.00655
B2 0.04514 -0.00296 0.02990
B3 0.04749 -0.01852 -0.03057
B4 -0.00750 0.02399 -0.00778
O1 -0.05231 0.00332 -0.02250
O2 -0.06063 -0.01904 -0.00031
O3 -0.04389 0.01111 0.01491
O4 -0.00765 -0.00040 -0.00842
O5 -0.00528 -0.00807 -0.00700
O6 0.00627 -0.00783 -0.00100
O7 0.00546 -0.00667 0.00187
O8 -0.00073 -0.01052 0.00444
O9 -0.00871 0.00348 0.00798
O10 -0.03122 0.00187 -0.01994
O11 -0.06245 -0.01807 0.00494
O12 -0.06061 0.01989 0.02388
K1 -0.00637 -0.00449 0.01376
K2 -0.00849 -0.00693 -0.00921
K3 -0.00502 0.00169 -0.00134
K4 -0.02137 0.00025 -0.00192
K5 -0.00295 0.00178 -0.00007
K6 -0.00042 -0.00259 0.00107
Cr1 0.28352 0.01318 -0.00139
Cr2 -0.00524 0.00394 0.00216

Cr1 moved by -0.00628 0.00000 0.01362; energy -23481.236869
B1 0.00303 0.03182 0.01677
B2 -0.00794 -0.06166 0.02432
B3 0.05001 0.02865 -0.01798
B4 0.00220 -0.02653 0.01208
O1 -0.00602 -0.01140 0.05228
O2 -0.01727 -0.00543 0.03929
O3 -0.03398 0.01249 0.03796
O4 0.00493 0.01799 -0.01252
O5 -0.00495 -0.00908 -0.01096
O6 0.00765 -0.01349 -0.00262
O7 -0.00612 0.01205 -0.00164
O8 0.00426 0.00688 -0.00868
O9 -0.01314 -0.00439 -0.00276
O10 0.00239 -0.00016 0.03496
O11 -0.03554 -0.01093 0.04048
O12 -0.04371 0.02907 0.06350
K1 -0.01302 -0.00575 0.02377
K2 0.00408 0.00382 0.00392
K3 -0.00135 -0.00091 -0.00232
K4 -0.00848 0.00285 0.00515
K5 -0.00177 0.00080 -0.00152
K6 -0.00076 -0.00254 -0.00108
Cr1 0.12043 0.01006 -0.30595
Cr2 -0.00491 -0.00420 0.01356

Cr1 moved by 0.00628 0.00000 -0.01362; energy -23481.236842
B1 -0.00250 -0.03373 -0.01893
B2 0.00835 0.06249 -0.02617
B3 -0.04892 -0.03083 0.01621
B4 -0.00126 0.02843 -0.01370
O1 0.00989 0.00689 -0.04644
O2 0.01498 0.00389 -0.04053
O3 0.03802 -0.01379 -0.03954
O4 -0.00372 -0.01996 0.01351
O5 0.00380 0.00920 0.00910
O6 -0.00492 0.01609 0.00550
O7 0.00439 -0.01366 0.00238
O8 -0.00172 -0.00647 0.00911
O9 0.01291 0.00590 0.00209
O10 -0.00405 -0.00043 -0.03752
O11 0.03831 0.01074 -0.03997
O12 0.04024 -0.02348 -0.05994
K1 0.01359 0.00611 -0.02322
K2 -0.00460 -0.00425 -0.00415
K3 0.00084 0.00127 0.00205
K4 0.00751 -0.00234 -0.00533
K5 0.00206 -0.00095 0.00226
K6 0.00001 0.00208 0.00096
Cr1 -0.12445 -0.00738 0.30517
Cr2 0.00124 0.00419 -0.01288

Cr1 moved by 0.00501 -0.01414 0.00001; energy -23481.236376
B1 0.00321 -0.05019 -0.01847
B2 -0.01195 -0.06055 0.04359
B3 -0.03346 -0.08168 -0.02910
B4 0.01047 -0.02753 0.01537
O1 0.01680 -0.04824 0.01733
O2 0.00709 -0.03737 -0.00026
O3 0.03052 -0.03958 -0.01271
O4 0.00188 0.02257 -0.00465
O5 0.00207 0.01999 0.00884
O6 -0.00466 0.02462 0.00525
O7 -0.00412 0.01322 -0.00357
O8 -0.00030 0.01492 -0.00320
O9 0.00785 0.03052 0.00757
O10 0.01202 -0.03368 0.00845
O11 0.01509 -0.03799 -0.00256
O12 0.02544 -0.05984 -0.01989
K1 0.00008 0.01209 -0.00075
K2 -0.00109 0.00392 -0.00368
K3 0.00346 -0.00865 0.00246
K4 0.00731 0.01596 -0.00060
K5 0.00318 -0.01183 -0.00024
K6 -0.00081 -0.01088 0.00152
Cr1 -0.08567 0.38541 -0.00439
Cr2 -0.00440 -0.03520 -0.00632

Cr1 moved by -0.00501 0.01414 -0.00001; energy -23481.236387
B1 -0.00253 0.04810 0.01623
B2 0.01168 0.06177 -0.04457
B3 0.03518 0.08094 0.02857
B4 -0.00965 0.02940 -0.01721
O1 -0.01317 0.04433 -0.01201
O2 -0.00936 0.03595 -0.00105
O3 -0.02616 0.03804 0.01047
O4 -0.00063 -0.02460 0.00561
O5 -0.00320 -0.01987 -0.01065
O6 0.00738 -0.02207 -0.00240
O7 0.00242 -0.01473 0.00436
O8 0.00283 -0.01447 0.00363
O9 -0.00811 -0.02898 -0.00828
O10 -0.01322 0.03290 -0.01076
O11 -0.01150 0.03913 0.00325
O12 -0.02943 0.06705 0.02502
K1 0.00018 -0.01198 0.00153
K2 0.00060 -0.00426 0.00342
K3 -0.00388 0.00899 -0.00270
K4 -0.00813 -0.01551 0.00045
K5 -0.00293 0.01173 0.00101
K6 0.00007 0.01043 -0.00166
Cr1 0.08085 -0.38745 0.00071
Cr2 0.00073 0.03517 0.00701
```

The force constants are Φ(iα, jβ) = −ΔF(jβ)/Δu(iα), with the forces at rest taken off. In the first cell the force on B1 changes by -0.51446 eV/Å along its shift, so its spring that way is 0.51446/0.015 = 34.298 eV/Å² from this one sense. The two senses are averaged, and symmetry supplies the other atoms.

An exact Φ is symmetric, and each row sums to zero over the atoms, since moving the whole crystal costs nothing. The raw one is asymmetric by 0.0021 eV/Å² in root mean square and 0.021 at most, and its sums miss zero by up to 0.00082. Both faults were taken out. That repair, weighted by the masses and applied to a mode's eigenvector, measures the mode's noise, which is taken as no less than the root-mean-square asymmetry divided by the mode's mean mass, weighted by the squared displacements. For the lowest mode its size is 0.000235 eV/Å²/amu, which is worth 521.47 × √0.000235 = 8.0 cm⁻¹. A mode whose frequency is under its own noise can't be told from zero.

Each site's own block of Φ gives the springs that hold it when all other atoms stand still, and the frequencies at which it would rattle alone:

| Site | Atoms | Principal springs (eV/Å²) | Lone frequencies (cm⁻¹) |
| --- | --- | --- | --- |
| B1 | 2 | 17.68 40.36 55.28 | 667 1008 1179 |
| B3 | 2 | 18.17 41.36 55.18 | 676 1020 1178 |
| O1 | 2 | 5.96 16.77 34.81 | 318 534 769 |
| O2 | 2 | 5.42 14.20 36.05 | 304 491 783 |
| O3 | 2 | 5.96 8.56 43.99 | 318 382 865 |
| O7 | 2 | 6.71 16.76 36.58 | 338 534 789 |
| O8 | 2 | 6.01 14.71 35.70 | 320 500 779 |
| O9 | 2 | 6.27 7.93 42.66 | 326 367 852 |
| K1 | 2 | 1.97 4.16 4.96 | 117 170 186 |
| K2 | 2 | 2.95 4.22 4.73 | 143 171 181 |
| K4 | 2 | 1.96 3.53 4.16 | 117 157 170 |
| Cr1 | 2 | 18.97 22.34 27.74 | 315 342 381 |

### The modes

Dividing Φ by the square roots of the two masses gives the dynamical matrix, whose eigenvalues are the squared frequencies. Three are the crystal's rigid translations, which leaves 69 optical modes. The matrix was first split by the point group's representations, so that each mode has a label however close two frequencies lie. By symmetry the optical modes are 34A′ + 35A″, allowed in both Raman and infrared spectra.

For the highest mode the eigenvalue is 7.3219 eV/Å²/amu, and 521.47 × √7.3219 = 1411.1 cm⁻¹. These are transverse frequencies, without the field of a long polar wave. The number of atoms that take part is the inverse of the sum of the squares of their shares of the kinetic energy.

| Mode | cm⁻¹ | THz | Symmetry | Allowed in | Atoms taking part | Kinetic energy and motion |
| --- | --- | --- | --- | --- | --- | --- |
| 1 | 60.3 | 1.81 | A′ | Raman and infrared | 10.2 | K 68%, O 25% |
| 2 | 69.0 | 2.07 | A″ | Raman and infrared | 11.3 | K 62%, O 27% |
| 3 | 85.2 | 2.55 | A′ | Raman and infrared | 7.4 | K 82% |
| 4 | 97.8 | 2.93 | A″ | Raman and infrared | 6.6 | K 68%, O 21% |
| 5 | 104.6 | 3.14 | A″ | Raman and infrared | 16.5 | O 58%, K 31% |
| 6 | 105.1 | 3.15 | A′ | Raman and infrared | 12.7 | K 61%, O 31% |
| 7 | 111.0 | 3.33 | A″ | Raman and infrared | 10.2 | K 57%, O 33% |
| 8 | 128.8 | 3.86 | A″ | Raman and infrared | 4.8 | K 83% |
| 9 | 135.1 | 4.05 | A′ | Raman and infrared | 7.1 | K 90% |
| 10 | 144.0 | 4.32 | A″ | Raman and infrared | 8.4 | K 74% |
| 11 | 145.2 | 4.35 | A′ | Raman and infrared | 10.1 | K 57%, O 42% |
| 12 | 147.2 | 4.41 | A″ | Raman and infrared | 7.9 | K 84% |
| 13 | 153.7 | 4.61 | A′ | Raman and infrared | 11.3 | K 62%, O 33% |
| 14 | 155.9 | 4.67 | A″ | Raman and infrared | 8.3 | K 71%, O 20% |
| 15 | 159.4 | 4.78 | A′ | Raman and infrared | 7.7 | K 84% |
| 16 | 170.3 | 5.11 | A″ | Raman and infrared | 8.5 | K 76% |
| 17 | 178.4 | 5.35 | A′ | Raman and infrared | 9.6 | K 72%, O 23% |
| 18 | 183.5 | 5.50 | A″ | Raman and infrared | 9.8 | K 58%, O 34% |
| 19 | 187.4 | 5.62 | A′ | Raman and infrared | 9.4 | K 63%, O 32% |
| 20 | 192.3 | 5.77 | A″ | Raman and infrared | 11.9 | K 45%, O 45% |
| 21 | 199.4 | 5.98 | A′ | Raman and infrared | 8.6 | K 61%, O 21% |
| 22 | 206.9 | 6.20 | A″ | Raman and infrared | 11.5 | K 62%, O 27% |
| 23 | 207.3 | 6.21 | A′ | Raman and infrared | 15.0 | K 49%, O 31%, Cr 16% |
| 24 | 213.2 | 6.39 | A′ | Raman and infrared | 18.6 | O 60%, K 27%; shifts BO₃ groups |
| 25 | 223.9 | 6.71 | A″ | Raman and infrared | 13.3 | K 42%, O 39%, Cr 16% |
| 26 | 245.5 | 7.36 | A′ | Raman and infrared | 15.3 | O 72% |
| 27 | 250.4 | 7.51 | A″ | Raman and infrared | 4.6 | O 86%; turns BO₃ groups |
| 28 | 255.0 | 7.65 | A′ | Raman and infrared | 11.9 | O 76% |
| 29 | 269.5 | 8.08 | A″ | Raman and infrared | 11.9 | O 76%; shifts BO₃ groups |
| 30 | 281.6 | 8.44 | A″ | Raman and infrared | 13.2 | O 69% |
| 31 | 282.8 | 8.48 | A′ | Raman and infrared | 12.2 | O 79% |
| 32 | 292.0 | 8.75 | A″ | Raman and infrared | 11.6 | O 83% |
| 33 | 314.9 | 9.44 | A″ | Raman and infrared | 9.3 | O 82% |
| 34 | 319.2 | 9.57 | A′ | Raman and infrared | 11.0 | O 56%, Cr 34% |
| 35 | 323.9 | 9.71 | A′ | Raman and infrared | 10.9 | O 90%; turns BO₃ groups |
| 36 | 342.0 | 10.25 | A″ | Raman and infrared | 14.4 | O 84%; turns BO₃ groups |
| 37 | 347.3 | 10.41 | A′ | Raman and infrared | 9.9 | O 95%; turns BO₃ groups |
| 38 | 357.0 | 10.70 | A′ | Raman and infrared | 14.4 | O 78% |
| 39 | 374.9 | 11.24 | A′ | Raman and infrared | 12.4 | O 60%, Cr 27%; stretches Cr–O |
| 40 | 392.8 | 11.78 | A″ | Raman and infrared | 9.2 | O 61%, Cr 32%; stretches Cr–O |
| 41 | 403.7 | 12.10 | A″ | Raman and infrared | 8.2 | O 48%, Cr 45%; stretches Cr–O |
| 42 | 417.3 | 12.51 | A′ | Raman and infrared | 8.1 | O 47%, Cr 44%; stretches Cr–O |
| 43 | 424.4 | 12.72 | A″ | Raman and infrared | 15.1 | O 60%, Cr 24%, B 15% |
| 44 | 433.8 | 13.01 | A′ | Raman and infrared | 5.6 | Cr 57%, O 37%; stretches Cr–O |
| 45 | 440.5 | 13.21 | A″ | Raman and infrared | 6.1 | Cr 54%, O 42%; stretches Cr–O |
| 46 | 558.9 | 16.76 | A′ | Raman and infrared | 9.1 | O 93%; bends BO₃ groups |
| 47 | 561.4 | 16.83 | A″ | Raman and infrared | 12.9 | O 94%; bends BO₃ groups |
| 48 | 563.3 | 16.89 | A′ | Raman and infrared | 9.0 | O 94%; bends BO₃ groups |
| 49 | 565.2 | 16.94 | A″ | Raman and infrared | 12.5 | O 95%; bends BO₃ groups |
| 50 | 657.8 | 19.72 | A″ | Raman and infrared | 13.0 | O 90%; bends BO₃ groups |
| 51 | 669.7 | 20.08 | A′ | Raman and infrared | 12.6 | O 87%; bends BO₃ groups |
| 52 | 674.0 | 20.21 | A″ | Raman and infrared | 11.9 | O 94%; bends BO₃ groups |
| 53 | 693.1 | 20.78 | A′ | Raman and infrared | 12.4 | O 89%; bends BO₃ groups |
| 54 | 726.6 | 21.78 | A′ | Raman and infrared | 3.2 | B 78%, O 21%; bends BO₃ groups |
| 55 | 740.6 | 22.20 | A′ | Raman and infrared | 3.4 | B 75%, O 24%; bends BO₃ groups |
| 56 | 756.3 | 22.67 | A″ | Raman and infrared | 3.5 | B 76%, O 23%; bends BO₃ groups |
| 57 | 766.8 | 22.99 | A″ | Raman and infrared | 3.5 | B 77%, O 23%; bends BO₃ groups |
| 58 | 916.3 | 27.47 | A″ | Raman and infrared | 9.7 | O 99%; stretches B–O symmetrically |
| 59 | 919.3 | 27.56 | A′ | Raman and infrared | 12.0 | O 99%; stretches B–O symmetrically |
| 60 | 923.3 | 27.68 | A′ | Raman and infrared | 12.1 | O 99%; stretches B–O symmetrically |
| 61 | 923.4 | 27.68 | A″ | Raman and infrared | 9.7 | O 99%; stretches B–O symmetrically |
| 62 | 1164.2 | 34.90 | A″ | Raman and infrared | 3.7 | B 72%, O 28%; stretches B–O out of phase |
| 63 | 1168.9 | 35.04 | A′ | Raman and infrared | 3.6 | B 72%, O 27%; stretches B–O out of phase |
| 64 | 1181.1 | 35.41 | A″ | Raman and infrared | 3.8 | B 71%, O 28%; stretches B–O out of phase |
| 65 | 1185.8 | 35.55 | A′ | Raman and infrared | 3.6 | B 73%, O 27%; stretches B–O out of phase |
| 66 | 1310.9 | 39.30 | A′ | Raman and infrared | 4.7 | B 75%, O 25%; stretches B–O out of phase |
| 67 | 1311.8 | 39.33 | A′ | Raman and infrared | 4.6 | B 75%, O 25%; stretches B–O out of phase |
| 68 | 1315.0 | 39.42 | A″ | Raman and infrared | 6.5 | B 76%, O 23%; stretches B–O out of phase |
| 69 | 1411.1 | 42.30 | A″ | Raman and infrared | 6.9 | B 73%, O 27%; stretches B–O out of phase |

The eigenvectors of the lowest and highest modes follow, weighted by mass and of unit length, with one partner of any degenerate set:

| Atom | 60 cm⁻¹ (A′) | 69 cm⁻¹ (A″) | 85 cm⁻¹ (A′) | 1315 cm⁻¹ (A″) | 1411 cm⁻¹ (A″) |
| --- | --- | --- | --- | --- | --- |
| B1 | 0.008 -0.070 0.115 | -0.024 0.022 -0.053 | 0.050 0.003 0.054 | 0.043 0.361 0.210 | 0.012 0.398 0.194 |
| B2 | 0.008 0.070 0.115 | 0.024 0.022 0.053 | 0.050 -0.003 0.054 | -0.043 0.361 -0.210 | -0.012 0.398 -0.194 |
| B3 | -0.010 0.069 -0.046 | 0.066 0.046 -0.009 | 0.045 0.026 -0.022 | 0.115 0.407 0.159 | -0.096 -0.376 -0.141 |
| B4 | -0.010 -0.069 -0.046 | -0.066 0.046 0.009 | 0.045 -0.026 -0.022 | -0.115 0.407 -0.159 | 0.096 -0.376 0.141 |
| O1 | -0.016 0.118 0.126 | 0.007 0.048 0.087 | 0.020 0.038 0.068 | -0.036 -0.035 0.000 | -0.041 -0.073 0.011 |
| O2 | 0.009 0.055 0.124 | -0.032 0.061 0.148 | 0.064 -0.054 0.042 | 0.064 -0.030 0.064 | 0.041 -0.056 0.060 |
| O3 | 0.026 -0.098 0.177 | -0.129 -0.009 0.032 | 0.113 -0.006 0.092 | -0.010 -0.186 -0.093 | 0.003 -0.216 -0.099 |
| O4 | 0.026 0.098 0.177 | 0.129 -0.009 -0.032 | 0.113 0.006 0.092 | 0.010 -0.186 0.093 | -0.003 -0.216 0.099 |
| O5 | 0.009 -0.055 0.124 | 0.032 0.061 -0.148 | 0.064 0.054 0.042 | -0.064 -0.030 -0.064 | -0.041 -0.056 -0.060 |
| O6 | -0.016 -0.118 0.126 | -0.007 0.048 -0.087 | 0.020 -0.038 0.068 | 0.036 -0.035 0.000 | 0.041 -0.073 -0.011 |
| O7 | -0.026 -0.108 -0.052 | -0.078 0.095 -0.108 | 0.023 -0.071 -0.064 | 0.088 -0.053 -0.009 | -0.063 0.078 -0.003 |
| O8 | -0.045 -0.064 -0.080 | -0.039 -0.037 -0.013 | 0.056 0.008 0.001 | -0.038 -0.041 0.049 | 0.023 0.065 -0.043 |
| O9 | 0.042 0.068 -0.034 | 0.144 0.092 -0.151 | 0.131 0.012 -0.012 | -0.039 -0.193 -0.081 | 0.043 0.189 0.082 |
| O10 | 0.042 -0.068 -0.034 | -0.144 0.092 0.151 | 0.131 -0.012 -0.012 | 0.039 -0.193 0.081 | -0.043 0.189 -0.082 |
| O11 | -0.045 0.064 -0.080 | 0.039 -0.037 0.013 | 0.056 -0.008 0.001 | 0.038 -0.041 -0.049 | -0.023 0.065 0.043 |
| O12 | -0.026 0.108 -0.052 | 0.078 0.095 0.108 | 0.023 0.071 -0.064 | -0.088 -0.053 0.009 | 0.063 0.078 0.003 |
| K1 | -0.006 -0.312 -0.138 | 0.211 -0.200 0.128 | -0.387 0.223 -0.142 | 0.001 0.001 -0.002 | -0.002 -0.008 0.001 |
| K2 | 0.072 -0.150 0.163 | 0.153 -0.037 0.161 | -0.089 0.238 0.175 | -0.001 0.002 0.003 | 0.001 0.010 0.003 |
| K3 | 0.072 0.150 0.163 | -0.153 -0.037 -0.161 | -0.089 -0.238 0.175 | 0.001 0.002 -0.003 | -0.001 0.010 -0.003 |
| K4 | -0.044 0.264 -0.313 | 0.009 -0.066 0.391 | 0.038 -0.229 -0.200 | 0.001 -0.001 -0.002 | 0.000 -0.003 -0.001 |
| K5 | -0.006 0.312 -0.138 | -0.211 -0.200 -0.128 | -0.387 -0.223 -0.142 | -0.001 0.001 0.002 | 0.002 -0.008 -0.001 |
| K6 | -0.044 -0.264 -0.313 | -0.009 -0.066 -0.391 | 0.038 0.229 -0.200 | -0.001 -0.001 0.002 | 0.000 -0.003 0.001 |
| Cr1 | -0.012 0.056 0.074 | -0.055 0.094 0.181 | 0.111 -0.001 0.059 | 0.001 -0.053 0.007 | -0.002 -0.002 0.008 |
| Cr2 | -0.012 -0.056 0.074 | 0.055 0.094 -0.181 | 0.111 0.001 0.059 | -0.001 -0.053 -0.007 | 0.002 -0.002 -0.008 |

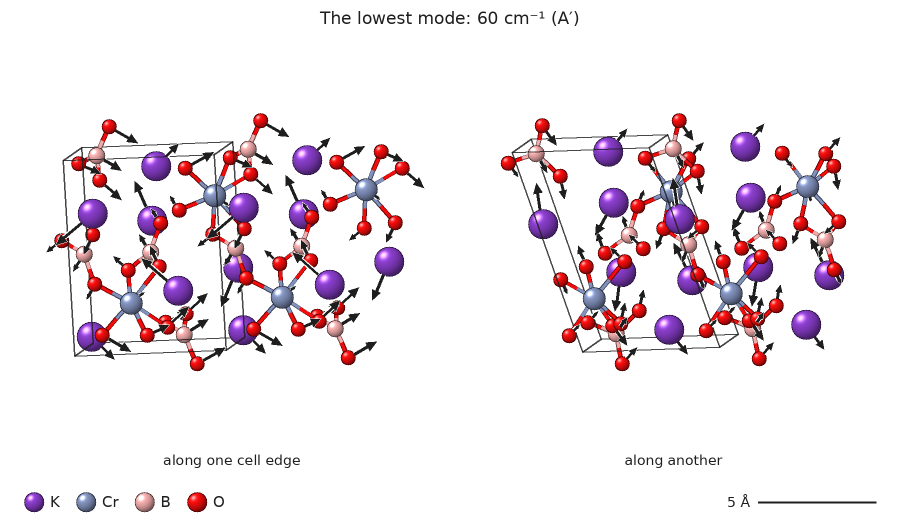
The lowest mode of polymorph S2 of K3CrB2O6, at 60 cm⁻¹ (A′). Its kinetic energy and motion: K 68%, O 25%. The arrows give the atoms' displacements, much enlarged and seen along two edges of the cell. Those under 15% of the largest are left out.

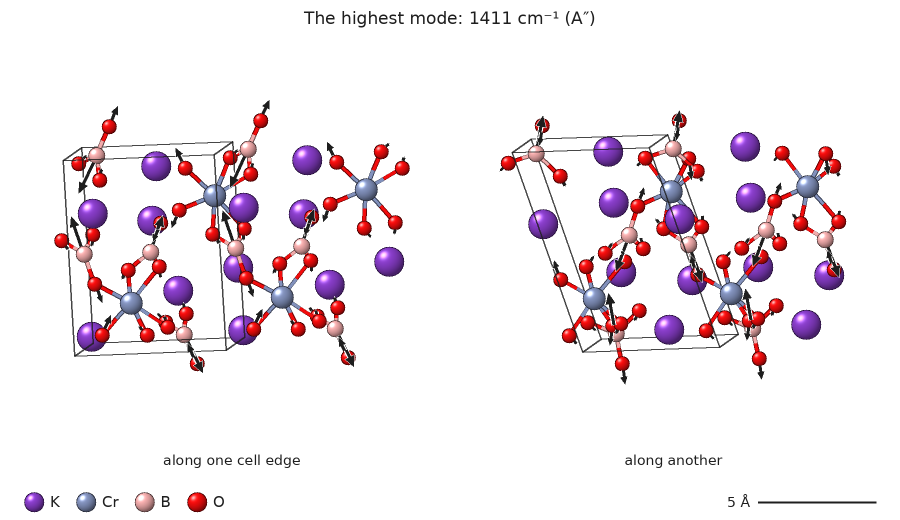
The highest mode of polymorph S2 of K3CrB2O6, at 1411 cm⁻¹ (A″). Its kinetic energy and motion: B 73%, O 27%; stretches B–O out of phase. The arrows give the atoms' displacements, much enlarged and seen along two edges of the cell. Those under 15% of the largest are left out.

### Convergence and error bars

To test the settings, a mode was frozen in, by 0.03 Å for the atom that moves most, in both senses. The table has its normal coordinate Q in Å √amu, and the returned forces projected on it, in eV/(Å √amu). The frequency is 521.47 times the root of (F₋ − F₊)/2Q.

| Mode | k-mesh | Cutoff (eV) | Q | F₊ | F₋ | cm⁻¹ |
| --- | --- | --- | --- | --- | --- | --- |
| 85 cm⁻¹ (A′) | 5×4×3 | 500 | 0.40039 | -0.010926 | 0.010501 | 85.30 |
| 85 cm⁻¹ (A′) | 7×6×4 | 500 | 0.40039 | -0.010926 | 0.010500 | 85.30 |
| 85 cm⁻¹ (A′) | 5×4×3 | 650 | 0.40039 | -0.010868 | 0.010569 | 85.32 |
| 1411 cm⁻¹ (A″) | 5×4×3 | 500 | 0.22280 | -1.640730 | 1.640728 | 1415.10 |
| 1411 cm⁻¹ (A″) | 7×6×4 | 500 | 0.22280 | -1.640729 | 1.640730 | 1415.10 |
| 1411 cm⁻¹ (A″) | 5×4×3 | 650 | 0.22280 | -1.641060 | 1.641057 | 1415.25 |

So the mode at 85 cm⁻¹ (A′) moves by 0.00 for the finer mesh, 0.02 for the higher cutoff, 0.13 for freezing the mode in place of single atoms and 0.28 for the noise in the force constants, which add in quadrature to ±0.4 cm⁻¹.

So the mode at 1411 cm⁻¹ (A″) moves by 0.00 for the finer mesh, 0.14 for the higher cutoff, 4.05 for freezing the mode in place of single atoms and 0.14 for the noise in the force constants, which add in quadrature to ±4.1 cm⁻¹.

A frozen mode moves its atoms further than the force constants' step does, so in a stiff bond the change from freezing it is largely that longer step's anharmonicity, and overstates the error.

The error bars are numerical, and rounded up. They leave out the functional's own error, which is usually the larger, and all effects of temperature.

### Against the learned potential

The search for structures calculated the same modes in its learned interatomic potential, which is neither PET-MAD nor PET-OMat, and returned the frequencies in the last column.

| Place | DFT (cm⁻¹) | Potential (cm⁻¹) |
| --- | --- | --- |
| 1 | 60 | 54 |
| 2 | 69 | 67 |
| 3 | 85 | 81 |
| 4 | 98 | 96 |
| 5 | 105 | 101 |
| 6 | 105 | 103 |
| 7 | 111 | 110 |
| 8 | 129 | 128 |
| 9 | 135 | 133 |
| 10 | 144 | 142 |
| 11 | 145 | 143 |
| 12 | 147 | 148 |
| 13 | 154 | 154 |
| 14 | 156 | 157 |
| 15 | 159 | 159 |
| 16 | 170 | 172 |
| 17 | 178 | 180 |
| 18 | 183 | 183 |
| 19 | 187 | 186 |
| 20 | 192 | 192 |
| 21 | 199 | 201 |
| 22 | 207 | 207 |
| 23 | 207 | 208 |
| 24 | 213 | 214 |
| 25 | 224 | 225 |
| 26 | 246 | 249 |
| 27 | 250 | 255 |
| 28 | 255 | 260 |
| 29 | 269 | 272 |
| 30 | 282 | 284 |
| 31 | 283 | 284 |
| 32 | 292 | 293 |
| 33 | 315 | 316 |
| 34 | 319 | 318 |
| 35 | 324 | 328 |
| 36 | 342 | 344 |
| 37 | 347 | 349 |
| 38 | 357 | 359 |
| 39 | 375 | 378 |
| 40 | 393 | 393 |
| 41 | 404 | 404 |
| 42 | 417 | 417 |
| 43 | 424 | 428 |
| 44 | 434 | 437 |
| 45 | 441 | 441 |
| 46 | 559 | 563 |
| 47 | 561 | 566 |
| 48 | 563 | 567 |
| 49 | 565 | 569 |
| 50 | 658 | 662 |
| 51 | 670 | 676 |
| 52 | 674 | 680 |
| 53 | 693 | 701 |
| 54 | 727 | 737 |
| 55 | 741 | 752 |
| 56 | 756 | 771 |
| 57 | 767 | 783 |
| 58 | 916 | 920 |
| 59 | 919 | 923 |
| 60 | 923 | 927 |
| 61 | 923 | 928 |
| 62 | 1164 | 1166 |
| 63 | 1169 | 1171 |
| 64 | 1181 | 1183 |
| 65 | 1186 | 1188 |
| 66 | 1311 | 1310 |
| 67 | 1312 | 1313 |
| 68 | 1315 | 1315 |
| 69 | 1411 | 1418 |

Paired in order of frequency, the learned potential's 69 optical modes differ from DFT's by 4 cm⁻¹ in root mean square, and by 16 at most. Above 100 cm⁻¹ the potential is 0.5% higher at the median. Its lowest is 54 cm⁻¹ and its highest 1418. Each method is on its own relaxed cell.

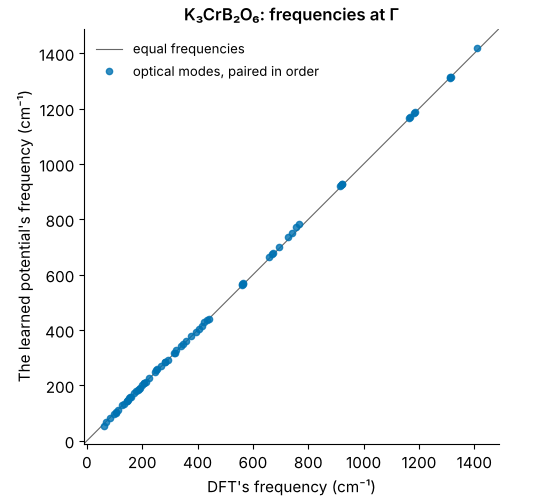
The optical frequencies at Γ of polymorph S2 of K3CrB2O6, in the learned potential against DFT, paired in order of frequency and not by symmetry. An imaginary frequency is drawn as negative.


```
Our DFT code, r²SCAN+rVV10+U with spin, the search for a lower electronic state: 24 atoms (Cc at rest), 3×3×2 k-points, 500 eV, 11 s on one NVIDIA H100 GPU
Our DFT code, r²SCAN+rVV10+U with spin, a relaxation of the cell and the atoms: 24 atoms (Cc at rest), 5×4×3 k-points, 500 eV, 9 s on one NVIDIA H100 GPU
Our DFT code, r²SCAN+rVV10+U with spin, the forces and stress at rest: 24 atoms (Cc at rest), 5×4×3 k-points, 500 eV, 4 s on one NVIDIA H100 GPU
Our DFT code, r²SCAN+rVV10+U with spin, the forces of a displaced cell: 24 atoms (Cc at rest), 5×4×3 k-points, 500 eV, 4 s (median of 72 runs) on one NVIDIA H100 GPU
Our DFT code, r²SCAN+rVV10+U with spin, the forces of a frozen mode: 24 atoms (Cc at rest), 5×4×3 k-points, 500 eV, 5 s (median of 4 runs) on one NVIDIA H100 GPU
Our DFT code, r²SCAN+rVV10+U with spin, the forces of a frozen mode: 24 atoms (Cc at rest), 7×6×4 k-points, 500 eV, 7 s (median of 4 runs) on one NVIDIA H100 GPU
Our DFT code, r²SCAN+rVV10+U with spin, the forces of a frozen mode: 24 atoms (Cc at rest), 5×4×3 k-points, 650 eV, 5 s (median of 4 runs) on one NVIDIA H100 GPU
```

### Limits

Only Γ was calculated, so these modes say nothing of distortions that enlarge the cell. They are harmonic, at 0 K.

## The vibrations under pressure: polymorph S2 of K3CrB2O6

The modes are from r²SCAN+rVV10 with a Hubbard U of 3.67 eV on Cr, in our DFT code. The log of the vibrations tells of the spins and the U.

Pressure shortens bonds and usually raises their frequencies, and a mode that falls instead may point to a coming distortion. The elastic constants and the atoms' shifts under strain, from strained cells, gave the cell and the atoms for a small pressure of each sign. Each of those cells then had its force constants calculated as the relaxed one had, by displacements of 0.015 Å in r²SCAN+rVV10 with a Hubbard U of 3.67 eV on Cr, in our DFT code.

### The squeezed cell

Its vectors, as rows in Å, are:

```
 6.0784   0.0000   0.0177
-2.7954   0.0000   6.0676
 3.0392  -8.5804   0.0089
```

It returned this stress in GPa, positive in tension:

```
-0.7168   0.0000   0.0048
 0.0000  -0.7004   0.0000
 0.0048   0.0000  -0.7087
```

So its pressure is +0.7079 GPa from the relaxed cell's 0.0008, at a volume -1.20% from it. The largest force left on an atom is 6.0 meV/Å. Its displaced cells returned these forces in eV/Å, with the shifts in Å:

```
at rest
B1 0.00086 -0.00082 -0.00110
B2 0.00086 0.00083 -0.00110
B3 0.00011 -0.00086 -0.00029
B4 0.00011 0.00086 -0.00029
O1 -0.00231 -0.00479 -0.00268
O2 0.00373 -0.00075 0.00184
O3 -0.00177 -0.00090 -0.00097
O4 -0.00177 0.00090 -0.00097
O5 0.00372 0.00075 0.00184
O6 -0.00231 0.00480 -0.00267
O7 0.00125 0.00007 -0.00085
O8 -0.00016 0.00051 0.00069
O9 0.00041 0.00019 0.00048
O10 0.00040 -0.00018 0.00047
O11 -0.00017 -0.00051 0.00069
O12 0.00125 -0.00006 -0.00085
K1 -0.00130 0.00125 0.00211
K2 0.00101 -0.00018 0.00045
K3 0.00101 0.00017 0.00045
K4 -0.00045 -0.00051 -0.00079
K5 -0.00130 -0.00126 0.00210
K6 -0.00046 0.00052 -0.00079
Cr1 -0.00136 -0.00019 0.00113
Cr2 -0.00136 0.00018 0.00112

B1 moved by 0.01500 0.00000 0.00004
B1 -0.51410 0.05842 -0.14636
B2 -0.00496 0.00378 -0.00711
B3 0.00304 -0.00139 -0.00014
B4 0.00168 -0.00210 -0.00122
O1 -0.00276 -0.00431 -0.00297
O2 0.00546 0.00143 0.00430
O3 0.08611 0.01719 0.00406
O4 0.00211 -0.00155 0.00470
O5 0.21511 0.03812 0.10966
O6 0.20697 -0.11395 0.03729
O7 0.00452 0.00234 0.00267
O8 0.00340 -0.00238 0.00213
O9 0.00210 -0.00017 0.00143
O10 0.00064 0.00056 0.00172
O11 -0.00158 0.00020 0.00126
O12 0.00214 -0.00223 -0.00363
K1 -0.00190 0.00212 0.00178
K2 0.02933 0.00312 -0.00102
K3 0.00605 0.00103 0.01585
K4 -0.00005 -0.00307 0.00052
K5 -0.00377 -0.00107 0.00340
K6 0.01115 0.00340 -0.00302
Cr1 -0.00459 -0.00407 0.00283
Cr2 -0.04610 0.00457 -0.02811

B1 moved by -0.01500 0.00000 -0.00004
B1 0.51669 -0.03623 0.15610
B2 0.00678 -0.00205 0.00492
B3 -0.00282 -0.00034 -0.00046
B4 -0.00145 0.00387 0.00063
O1 -0.00192 -0.00533 -0.00227
O2 0.00194 -0.00303 -0.00075
O3 -0.09045 -0.02252 -0.00775
O4 -0.00566 0.00338 -0.00654
O5 -0.21934 -0.04292 -0.12032
O6 -0.20012 0.10898 -0.03867
O7 -0.00203 -0.00218 -0.00435
O8 -0.00369 0.00337 -0.00075
O9 -0.00127 0.00055 -0.00049
O10 0.00012 -0.00098 -0.00080
O11 0.00123 -0.00119 0.00013
O12 0.00031 0.00214 0.00196
K1 -0.00072 0.00041 0.00243
K2 -0.02701 -0.00318 0.00178
K3 -0.00412 -0.00073 -0.01501
K4 -0.00085 0.00206 -0.00210
K5 0.00118 -0.00145 0.00081
K6 -0.01208 -0.00255 0.00145
Cr1 0.00215 0.00378 -0.00053
Cr2 0.04313 -0.00386 0.03058

B1 moved by -0.00628 0.00000 0.01362
B1 0.08132 -0.19422 -0.35575
B2 -0.00217 -0.00934 0.01539
B3 0.00044 0.00495 0.00141
B4 -0.00090 0.00724 -0.00226
O1 -0.00158 -0.00232 -0.00751
O2 0.00593 0.00073 -0.00504
O3 -0.03080 0.11125 0.11795
O4 0.00191 0.00497 -0.01042
O5 0.02207 0.02248 0.12558
O6 -0.05911 0.02676 0.06947
O7 0.00116 -0.00601 -0.00035
O8 0.00188 -0.00444 0.00127
O9 -0.00029 -0.00434 -0.00205
O10 0.00328 -0.00586 0.00276
O11 -0.00006 -0.00534 -0.00100
O12 0.00081 -0.00339 -0.00185
K1 -0.00094 0.00118 0.00079
K2 -0.00936 -0.00528 -0.00418
K3 0.00903 -0.00329 0.01251
K4 0.00000 -0.00025 0.00083
K5 -0.00117 -0.00313 0.00340
K6 -0.00327 0.00012 -0.00212
Cr1 -0.00713 0.01623 0.01487
Cr2 -0.01108 0.05132 0.02631

B1 moved by 0.00628 0.00000 -0.01362
B1 -0.07758 0.18973 0.35373
B2 0.00394 0.01135 -0.01767
B3 -0.00019 -0.00666 -0.00202
B4 0.00110 -0.00548 0.00169
O1 -0.00310 -0.00742 0.00216
O2 0.00156 -0.00240 0.00874
O3 0.02870 -0.10994 -0.12059
O4 -0.00551 -0.00310 0.00860
O5 -0.01690 -0.02174 -0.12198
O6 0.05327 -0.01621 -0.07441
O7 0.00135 0.00613 -0.00138
O8 -0.00219 0.00545 0.00006
O9 0.00113 0.00474 0.00298
O10 -0.00248 0.00550 -0.00180
O11 -0.00031 0.00433 0.00243
O12 0.00166 0.00327 0.00020
K1 -0.00166 0.00138 0.00346
K2 0.01154 0.00498 0.00514
K3 -0.00689 0.00359 -0.01156
K4 -0.00091 -0.00075 -0.00241
K5 -0.00141 0.00052 0.00080
K6 0.00236 0.00086 0.00052
Cr1 0.00449 -0.01623 -0.01290
Cr2 0.00805 -0.05189 -0.02379

B1 moved by 0.00501 -0.01414 0.00001
B1 -0.23147 0.70311 0.11583
B2 0.00166 0.02623 -0.01254
B3 -0.00217 -0.01969 -0.00476
B4 0.00495 -0.02123 0.00548
O1 -0.00615 -0.01142 0.00693
O2 -0.00081 -0.00879 0.01010
O3 0.00793 -0.31909 -0.11147
O4 -0.00252 -0.01683 0.01252
O5 0.03115 -0.08789 -0.00430
O6 0.18777 -0.22397 0.04631
O7 0.00178 0.01757 0.00015
O8 -0.00192 0.01298 0.00045
O9 0.00612 0.01522 0.00954
O10 -0.00679 0.01737 -0.00613
O11 0.00057 0.01305 0.00416
O12 0.00068 0.01489 0.00255
K1 -0.00501 -0.01015 0.00580
K2 0.00688 0.01009 0.00315
K3 0.00168 0.01028 0.00651
K4 -0.00040 -0.00468 -0.00181
K5 -0.00320 -0.00823 0.00735
K6 0.00312 -0.00462 -0.00076
Cr1 0.01900 -0.04365 -0.02198
Cr2 -0.01286 -0.06053 -0.07306

B1 moved by -0.00501 0.01414 -0.00001
B1 0.20316 -0.71326 -0.14066
B2 0.00003 -0.02468 0.01038
B3 0.00241 0.01797 0.00417
B4 -0.00467 0.02300 -0.00612
O1 0.00156 0.00185 -0.01230
O2 0.00826 0.00731 -0.00650
O3 -0.00717 0.34698 0.12515
O4 -0.00099 0.01858 -0.01441
O5 -0.02174 0.09054 0.01001
O6 -0.16879 0.21183 -0.04571
O7 0.00072 -0.01744 -0.00177
O8 0.00159 -0.01204 0.00094
O9 -0.00527 -0.01485 -0.00854
O10 0.00764 -0.01782 0.00704
O11 -0.00091 -0.01402 -0.00278
O12 0.00176 -0.01494 -0.00420
K1 0.00246 0.01276 -0.00162
K2 -0.00502 -0.01057 -0.00228
K3 0.00031 -0.00994 -0.00566
K4 -0.00050 0.00367 0.00022
K5 0.00056 0.00571 -0.00309
K6 -0.00392 0.00563 -0.00082
Cr1 -0.02161 0.04353 0.02465
Cr2 0.01012 0.06023 0.07388

B3 moved by 0.01500 0.00000 0.00004
B1 0.00378 0.00265 0.00060
B2 0.00242 0.00540 -0.00150
B3 -0.56548 -0.09675 0.10347
B4 -0.00231 -0.00387 0.00890
O1 0.00232 -0.01051 -0.00381
O2 0.00575 -0.00138 -0.00036
O3 0.00237 -0.00630 -0.00542
O4 -0.00220 -0.00079 0.00103
O5 0.00200 -0.00169 0.00011
O6 -0.00235 0.00340 -0.00309
O7 -0.00093 0.00157 -0.00311
O8 -0.00307 0.00205 -0.00161
O9 0.09009 0.05537 0.02534
O10 0.00344 0.00175 -0.00601
O11 0.19981 -0.06977 -0.09967
O12 0.27008 0.09480 -0.04389
K1 0.00091 0.00163 -0.00994
K2 0.00086 0.00115 0.00013
K3 0.00013 -0.00092 0.00018
K4 0.01388 -0.00466 0.00161
K5 0.02201 -0.00642 0.00278
K6 -0.00142 0.00457 -0.00660
Cr1 -0.04866 0.02041 0.03365
Cr2 0.00659 0.00832 0.00723

B3 moved by -0.01500 0.00000 -0.00004
B1 -0.00207 -0.00431 -0.00280
B2 -0.00072 -0.00373 -0.00073
B3 0.58381 0.12209 -0.09828
B4 0.00246 0.00556 -0.00945
O1 -0.00697 0.00097 -0.00152
O2 0.00168 -0.00016 0.00405
O3 -0.00589 0.00451 0.00348
O4 -0.00129 0.00253 -0.00300
O5 0.00546 0.00319 0.00359
O6 -0.00223 0.00622 -0.00217
O7 0.00347 -0.00146 0.00153
O8 0.00281 -0.00107 0.00282
O9 -0.09069 -0.05688 -0.02529
O10 -0.00263 -0.00204 0.00697
O11 -0.19201 0.06081 0.09047
O12 -0.29231 -0.11254 0.04774
K1 -0.00345 0.00085 0.01410
K2 0.00116 -0.00150 0.00077
K3 0.00191 0.00128 0.00071
K4 -0.01477 0.00340 -0.00312
K5 -0.02479 0.00417 0.00135
K6 0.00042 -0.00354 0.00506
Cr1 0.04626 -0.02049 -0.03128
Cr2 -0.00960 -0.00784 -0.00501

B3 moved by -0.00628 0.00000 0.01362
B1 -0.00021 0.00209 -0.00002
B2 -0.00063 0.00480 -0.00331
B3 0.32780 -0.10982 -0.41470
B4 0.00947 -0.00476 0.00391
O1 -0.00529 -0.00626 0.00068
O2 -0.00021 -0.00684 0.00538
O3 -0.00468 -0.00338 -0.00062
O4 -0.00312 -0.00426 -0.00179
O5 0.00493 -0.00100 0.00018
O6 -0.00225 0.00350 -0.00303
O7 -0.00037 0.00182 -0.00701
O8 -0.00188 0.00239 -0.00339
O9 -0.01431 0.07652 0.10290
O10 -0.00566 0.00272 0.00024
O11 -0.16548 0.07797 0.19247
O12 -0.15517 -0.06132 0.10393
K1 -0.00839 -0.00304 0.02081
K2 0.00113 0.00034 0.00115
K3 0.00023 0.00399 -0.00029
K4 -0.00650 -0.00090 -0.00372
K5 -0.01141 -0.00273 -0.00265
K6 -0.00532 -0.01111 0.01149
Cr1 0.04538 0.02868 -0.01716
Cr2 0.00195 0.01061 0.01457

B3 moved by 0.00628 0.00000 -0.01362
B1 0.00195 -0.00372 -0.00216
B2 0.00234 -0.00315 0.00109
B3 -0.33871 0.12769 0.43153
B4 -0.00918 0.00642 -0.00451
O1 0.00067 -0.00331 -0.00600
O2 0.00768 0.00531 -0.00170
O3 0.00116 0.00156 -0.00138
O4 -0.00039 0.00604 -0.00013
O5 0.00248 0.00247 0.00352
O6 -0.00236 0.00609 -0.00227
O7 0.00269 -0.00175 0.00526
O8 0.00164 -0.00138 0.00486
O9 0.01549 -0.07661 -0.10362
O10 0.00650 -0.00300 0.00066
O11 0.18318 -0.09378 -0.20606
O12 0.15030 0.05649 -0.10646
K1 0.00572 0.00533 -0.01646
K2 0.00089 -0.00068 -0.00024
K3 0.00179 -0.00362 0.00118
K4 0.00551 -0.00014 0.00213
K5 0.00890 0.00021 0.00686
K6 0.00447 0.01249 -0.01333
Cr1 -0.04822 -0.02889 0.01984
Cr2 -0.00452 -0.01006 -0.01260

B3 moved by 0.00501 -0.01414 0.00001
B1 0.00235 -0.01829 -0.00631
B2 -0.00146 -0.01875 0.00406
B3 -0.09872 0.64602 0.20403
B4 -0.00511 0.02047 -0.00503
O1 0.00132 0.00975 -0.00639
O2 0.00916 0.01318 -0.00155
O3 -0.00301 0.01640 0.00552
O4 0.00192 0.01757 -0.00441
O5 0.00264 0.00966 0.00661
O6 -0.00323 0.01745 0.00334
O7 0.00256 -0.01349 0.00789
O8 0.00454 -0.01279 0.00474
O9 -0.01294 -0.30647 -0.07938
O10 0.00656 -0.00799 0.00876
O11 0.14274 -0.15547 -0.10238
O12 -0.01132 -0.10501 0.00668
K1 -0.00089 0.00335 -0.00016
K2 0.00080 -0.00530 0.00050
K3 0.00530 -0.01279 0.00098
K4 0.00739 -0.00656 0.00341
K5 0.00857 0.00566 0.00565
K6 -0.00460 0.00260 0.00574
Cr1 -0.03420 -0.08208 -0.02642
Cr2 -0.02039 -0.01709 -0.03586

B3 moved by -0.00501 0.01414 -0.00001
B1 -0.00063 0.01668 0.00413
B2 0.00315 0.02043 -0.00628
B3 0.07974 -0.66855 -0.20444
B4 0.00533 -0.01882 0.00452
O1 -0.00586 -0.01937 0.00107
O2 -0.00171 -0.01476 0.00526
O3 -0.00051 -0.01829 -0.00746
O4 -0.00542 -0.01577 0.00242
O5 0.00477 -0.00816 -0.00295
O6 -0.00131 -0.00785 -0.00850
O7 -0.00012 0.01369 -0.00963
O8 -0.00488 0.01387 -0.00345
O9 0.02216 0.33368 0.09311
O10 -0.00574 0.00762 -0.00788
O11 -0.13200 0.14782 0.09186
O12 0.01416 0.10622 -0.00853
K1 -0.00169 -0.00083 0.00430
K2 0.00122 0.00499 0.00040
K3 -0.00334 0.01330 -0.00007
K4 -0.00812 0.00548 -0.00493
K5 -0.01136 -0.00830 -0.00149
K6 0.00373 -0.00165 -0.00739
Cr1 0.03075 0.08090 0.02782
Cr2 0.01768 0.01769 0.03812

O1 moved by 0.01500 0.00000 0.00004
B1 0.00042 0.00305 -0.00048
B2 0.19892 0.11041 0.02922
B3 0.00478 -0.00299 -0.00142
B4 0.00006 -0.00010 -0.00028
O1 -0.33451 -0.17005 -0.11190
O2 0.08388 0.02728 0.07329
O3 -0.00451 -0.00249 -0.01202
O4 -0.00818 0.03689 -0.00552
O5 0.00480 -0.00197 0.00270
O6 -0.00125 0.00355 -0.00480
O7 0.00136 0.00152 -0.00114
O8 -0.00027 0.00206 0.00116
O9 0.00140 -0.00042 0.00105
O10 0.00054 -0.00218 0.00844
O11 -0.00605 0.00329 -0.00477
O12 0.00221 -0.00654 0.00130
K1 -0.00034 0.00094 0.00224
K2 0.00189 -0.00030 0.00048
K3 0.00412 -0.00358 -0.00102
K4 0.00624 0.00580 -0.00007
K5 -0.00067 -0.00258 0.00188
K6 -0.00072 -0.00027 -0.00114
Cr1 0.05210 0.00321 0.01718
Cr2 -0.00623 -0.00452 0.00563

O1 moved by -0.01500 0.00000 -0.00004
B1 0.00126 -0.00477 -0.00174
B2 -0.20823 -0.12348 -0.03510
B3 -0.00450 0.00131 0.00084
B4 0.00018 0.00186 -0.00034
O1 0.34090 0.17553 0.11320
O2 -0.07831 -0.02996 -0.07190
O3 0.00089 0.00072 0.01017
O4 0.00522 -0.03468 0.00341
O5 0.00270 0.00344 0.00099
O6 -0.00338 0.00604 -0.00058
O7 0.00114 -0.00137 -0.00057
O8 -0.00007 -0.00100 0.00024
O9 -0.00055 0.00076 -0.00008
O10 0.00036 0.00178 -0.00738
O11 0.00566 -0.00426 0.00611
O12 0.00038 0.00642 -0.00303
K1 -0.00229 0.00160 0.00202
K2 0.00012 -0.00003 0.00042
K3 -0.00174 0.00353 0.00178
K4 -0.00619 -0.00630 -0.00151
K5 -0.00193 0.00004 0.00233
K6 -0.00020 0.00132 -0.00044
Cr1 -0.05486 -0.00332 -0.01552
Cr2 0.00343 0.00483 -0.00331

O1 moved by -0.00628 0.00000 0.01362
B1 0.00075 -0.01174 -0.00635
B2 -0.04938 -0.01535 0.07322
B3 -0.00287 0.00324 0.00303
B4 -0.00029 0.00710 -0.00087
O1 0.03633 0.07171 -0.13844
O2 0.02404 0.00030 -0.01818
O3 -0.00586 0.00685 0.02565
O4 -0.00921 -0.03981 -0.01588
O5 0.00661 0.00320 0.00330
O6 -0.00467 0.00691 -0.00011
O7 0.00247 -0.00256 0.00022
O8 -0.00086 -0.00236 0.00116
O9 -0.00106 -0.00297 -0.00119
O10 0.00916 -0.00867 0.01194
O11 -0.00136 -0.00783 0.00188
O12 0.00176 0.00049 -0.00910
K1 0.00030 -0.00071 -0.00035
K2 0.00192 -0.00688 0.01401
K3 -0.00208 0.00319 0.00381
K4 -0.00415 -0.00417 0.00172
K5 -0.00182 0.00002 0.00258
K6 -0.00040 0.00196 -0.00148
Cr1 -0.00223 -0.00686 0.05316
Cr2 0.00289 0.00494 -0.00370

O1 moved by 0.00628 0.00000 -0.01362
B1 0.00100 0.01031 0.00415
B2 0.05243 0.01821 -0.07555
B3 0.00312 -0.00502 -0.00364
B4 0.00050 -0.00544 0.00030
O1 -0.04262 -0.08447 0.13560
O2 -0.01584 -0.00158 0.02254
O3 0.00236 -0.00880 -0.02826
O4 0.00605 0.04183 0.01339
O5 0.00081 -0.00178 0.00032
O6 0.00007 0.00263 -0.00524
O7 0.00004 0.00277 -0.00193
O8 0.00053 0.00343 0.00018
O9 0.00190 0.00340 0.00216
O10 -0.00847 0.00841 -0.01110
O11 0.00102 0.00689 -0.00048
O12 0.00077 -0.00064 0.00748
K1 -0.00299 0.00329 0.00468
K2 0.00038 0.00621 -0.01215
K3 0.00425 -0.00303 -0.00291
K4 0.00345 0.00327 -0.00320
K5 -0.00077 -0.00258 0.00161
K6 -0.00052 -0.00095 -0.00011
Cr1 -0.00180 0.00834 -0.05389
Cr2 -0.00569 -0.00470 0.00606

O1 moved by 0.00501 -0.01414 0.00001
B1 0.00026 -0.00638 -0.00375
B2 -0.03861 -0.14201 -0.01694
B3 0.00701 0.01488 0.00335
B4 -0.00125 0.01366 -0.00224
O1 0.05063 0.25019 -0.04489
O2 0.00187 0.03099 0.00751
O3 -0.00383 0.01023 -0.00529
O4 -0.04963 -0.07627 0.01757
O5 0.00420 0.00089 0.00514
O6 -0.00313 0.00494 -0.00169
O7 0.00083 -0.00900 0.00174
O8 0.00062 -0.00712 0.00251
O9 -0.00311 -0.01317 -0.00389
O10 0.00523 -0.00789 0.01216
O11 -0.00222 -0.00817 0.00145
O12 0.00613 -0.02068 0.00713
K1 -0.00186 0.00086 0.00468
K2 0.00140 -0.00727 0.00721
K3 0.00570 -0.00774 -0.00124
K4 -0.00369 -0.00488 -0.00085
K5 -0.00212 0.00390 0.00346
K6 -0.00068 0.00393 -0.00147
Cr1 0.02035 -0.04304 0.01692
Cr2 0.00588 0.01916 -0.00856

O1 moved by -0.00501 0.01414 -0.00001
B1 0.00148 0.00462 0.00155
B2 0.03521 0.14096 0.01360
B3 -0.00689 -0.01663 -0.00395
B4 0.00144 -0.01193 0.00165
O1 -0.04941 -0.25742 0.04241
O2 0.00657 -0.03229 -0.00317
O3 0.00031 -0.01201 0.00344
O4 0.04486 0.07675 -0.01911
O5 0.00322 0.00068 -0.00144
O6 -0.00148 0.00471 -0.00364
O7 0.00165 0.00910 -0.00340
O8 -0.00093 0.00814 -0.00114
O9 0.00396 0.01358 0.00487
O10 -0.00449 0.00747 -0.01135
O11 0.00191 0.00722 -0.00013
O12 -0.00388 0.02109 -0.00909
K1 -0.00082 0.00179 -0.00037
K2 0.00060 0.00701 -0.00624
K3 -0.00309 0.00750 0.00192
K4 0.00281 0.00387 -0.00071
K5 -0.00048 -0.00642 0.00075
K6 -0.00024 -0.00294 -0.00011
Cr1 -0.02370 0.04400 -0.01706
Cr2 -0.00862 -0.01884 0.01073

O2 moved by 0.01500 0.00000 0.00004
B1 0.00263 0.00459 0.00209
B2 0.22373 -0.05144 0.12811
B3 0.00219 -0.00590 -0.00369
B4 -0.00163 0.00036 0.00025
O1 0.07972 0.02702 0.05764
O2 -0.37530 0.01504 -0.20946
O3 0.00851 -0.00272 -0.00773
O4 -0.00719 -0.02576 0.02265
O5 0.00162 0.00217 -0.00135
O6 -0.00127 0.00495 0.00098
O7 0.00122 -0.00019 -0.00038
O8 0.00012 -0.00086 0.00009
O9 -0.00109 0.00493 0.00163
O10 -0.00420 -0.00172 -0.00223
O11 0.00423 0.01012 0.00072
O12 -0.00468 0.00156 0.00173
K1 -0.00041 0.00192 0.00208
K2 0.00235 0.00046 0.00238
K3 0.00880 0.00655 -0.00210
K4 0.00096 -0.00311 -0.00294
K5 -0.00210 -0.00105 0.00220
K6 -0.00005 -0.00187 -0.00148
Cr1 0.05839 0.01360 0.01019
Cr2 0.00347 0.00137 -0.00137

O2 moved by -0.01500 0.00000 -0.00004
B1 -0.00088 -0.00623 -0.00429
B2 -0.21070 0.04674 -0.11603
B3 -0.00189 0.00418 0.00310
B4 0.00184 0.00136 -0.00083
O1 -0.08255 -0.03554 -0.06092
O2 0.36930 -0.01354 0.19733
O3 -0.01198 0.00100 0.00568
O4 0.00304 0.02771 -0.02476
O5 0.00583 -0.00069 0.00507
O6 -0.00335 0.00463 -0.00637
O7 0.00128 0.00034 -0.00132
O8 -0.00044 0.00192 0.00129
O9 0.00192 -0.00458 -0.00067
O10 0.00501 0.00132 0.00320
O11 -0.00461 -0.01101 0.00064
O12 0.00711 -0.00177 -0.00340
K1 -0.00218 0.00059 0.00217
K2 -0.00032 -0.00080 -0.00166
K3 -0.00761 -0.00676 0.00325
K4 -0.00219 0.00243 0.00159
K5 -0.00049 -0.00148 0.00200
K6 -0.00088 0.00289 -0.00010
Cr1 -0.05902 -0.01165 -0.00862
Cr2 -0.00625 -0.00104 0.00368

O2 moved by -0.00628 0.00000 0.01362
B1 0.00240 -0.01022 -0.00828
B2 0.01489 -0.02288 0.11967
B3 -0.00275 0.00381 0.00374
B4 -0.00073 0.00623 -0.00291
O1 0.02938 0.00022 -0.01781
O2 -0.02560 0.07255 -0.16737
O3 -0.01472 0.00005 0.00591
O4 0.02755 -0.02903 0.00910
O5 0.00168 0.00156 0.00999
O6 -0.00195 0.00761 -0.00237
O7 0.00137 -0.00267 0.00028
O8 -0.00057 -0.00174 0.00337
O9 0.00106 -0.00526 -0.00155
O10 0.00097 -0.00744 0.00627
O11 -0.00503 -0.00979 -0.00449
O12 0.00699 -0.00144 -0.00584
K1 -0.00190 0.00031 -0.00118
K2 0.00452 -0.00115 0.01115
K3 -0.00740 -0.00469 0.00533
K4 -0.00458 0.00236 0.00353
K5 -0.00100 -0.00008 0.00371
K6 -0.00118 -0.00048 -0.00191
Cr1 -0.02558 -0.00511 0.03682
Cr2 0.00218 0.00727 -0.00515

O2 moved by 0.00628 0.00000 -0.01362
B1 -0.00076 0.00869 0.00607
B2 -0.01123 0.02389 -0.12198
B3 0.00298 -0.00555 -0.00433
B4 0.00096 -0.00453 0.00233
O1 -0.03468 -0.01006 0.01177
O2 0.03102 -0.07475 0.17370
O3 0.01156 -0.00176 -0.00797
O4 -0.03081 0.03076 -0.01152
O5 0.00579 -0.00015 -0.00631
O6 -0.00262 0.00195 -0.00299
O7 0.00112 0.00283 -0.00198
O8 0.00025 0.00279 -0.00200
O9 -0.00023 0.00566 0.00250
O10 -0.00016 0.00716 -0.00536
O11 0.00469 0.00882 0.00596
O12 -0.00451 0.00133 0.00416
K1 -0.00073 0.00216 0.00540
K2 -0.00289 0.00078 -0.01104
K3 0.00907 0.00481 -0.00442
K4 0.00343 -0.00310 -0.00498
K5 -0.00159 -0.00246 0.00049
K6 0.00027 0.00151 0.00031
Cr1 0.02404 0.00616 -0.03522
Cr2 -0.00499 -0.00692 0.00745

O2 moved by 0.00501 -0.01414 0.00001
B1 -0.00064 -0.00784 -0.00262
B2 0.11472 -0.11864 0.08367
B3 0.00133 0.01161 0.00514
B4 -0.00276 0.01041 -0.00297
O1 -0.00274 0.02762 0.00350
O2 -0.13727 0.18291 -0.15251
O3 0.00206 0.01103 -0.00003
O4 0.03084 -0.04405 0.05868
O5 0.00436 0.00281 0.00225
O6 -0.00452 0.00588 -0.00002
O7 0.00154 -0.00685 0.00123
O8 0.00004 -0.00754 0.00159
O9 -0.00257 -0.01137 -0.00321
O10 0.00131 -0.00802 0.00662
O11 -0.00845 -0.01264 0.00096
O12 -0.00433 -0.00993 -0.00260
K1 -0.00038 0.00225 0.00251
K2 0.00054 -0.00515 0.00089
K3 -0.00370 -0.00476 0.00176
K4 0.00385 -0.00823 -0.00321
K5 -0.00278 0.00540 0.00319
K6 -0.00014 0.00546 -0.00032
Cr1 0.00183 -0.03824 0.00109
Cr2 0.00785 0.01790 -0.00558

O2 moved by -0.00501 0.01414 -0.00001
B1 0.00238 0.00613 0.00043
B2 -0.10636 0.11944 -0.07874
B3 -0.00115 -0.01337 -0.00572
B4 0.00299 -0.00870 0.00238
O1 -0.00305 -0.03743 -0.00931
O2 0.13772 -0.18472 0.14833
O3 -0.00565 -0.01286 -0.00190
O4 -0.03370 0.04507 -0.05914
O5 0.00308 -0.00127 0.00139
O6 -0.00010 0.00375 -0.00528
O7 0.00094 0.00698 -0.00293
O8 -0.00038 0.00859 -0.00021
O9 0.00341 0.01180 0.00417
O10 -0.00047 0.00770 -0.00574
O11 0.00822 0.01167 0.00045
O12 0.00697 0.00998 0.00091
K1 -0.00223 0.00029 0.00172
K2 0.00153 0.00477 0.00010
K3 0.00574 0.00516 -0.00089
K4 -0.00526 0.00773 0.00199
K5 0.00016 -0.00792 0.00102
K6 -0.00077 -0.00445 -0.00126
Cr1 -0.00353 0.03920 0.00045
Cr2 -0.01050 -0.01753 0.00780

O3 moved by 0.01500 0.00000 0.00004
B1 0.08972 0.02427 0.00795
B2 0.00470 -0.00128 0.00472
B3 0.00422 0.00185 -0.00161
B4 -0.00032 0.00485 -0.00198
O1 -0.00499 -0.00357 -0.00840
O2 0.01388 -0.00124 -0.00772
O3 -0.13543 0.01349 0.00507
O4 -0.00296 0.00204 -0.00304
O5 -0.00119 0.03695 0.03154
O6 -0.00919 -0.04288 -0.01409
O7 0.00234 -0.00185 -0.00117
O8 -0.00162 0.00034 0.00032
O9 -0.00134 -0.00227 -0.00018
O10 0.00679 -0.00854 0.00375
O11 -0.00594 -0.00080 0.00338
O12 -0.00047 -0.00648 -0.00525
K1 0.00094 0.00413 0.00088
K2 -0.00674 -0.00164 -0.00007
K3 0.00047 0.00144 -0.00348
K4 -0.00145 -0.00208 -0.00371
K5 -0.00111 -0.00078 0.00158
K6 -0.00231 0.00068 -0.00062
Cr1 0.04525 -0.01493 -0.01725
Cr2 0.00676 -0.00167 0.00939

O3 moved by -0.01500 0.00000 -0.00004
B1 -0.08684 -0.02271 -0.00860
B2 -0.00307 0.00302 -0.00698
B3 -0.00402 -0.00367 0.00101
B4 0.00056 -0.00324 0.00144
O1 0.00045 -0.00606 0.00298
O2 -0.00664 -0.00031 0.01172
O3 0.13142 -0.02049 -0.01035
O4 -0.00057 -0.00032 0.00114
O5 0.00908 -0.03545 -0.02805
O6 0.00417 0.05247 0.00896
O7 0.00013 0.00207 -0.00054
O8 0.00129 0.00075 0.00105
O9 0.00218 0.00272 0.00117
O10 -0.00605 0.00841 -0.00289
O11 0.00563 -0.00014 -0.00200
O12 0.00297 0.00649 0.00361
K1 -0.00355 -0.00154 0.00328
K2 0.00920 0.00127 0.00088
K3 0.00160 -0.00112 0.00445
K4 0.00055 0.00105 0.00212
K5 -0.00150 -0.00176 0.00264
K6 0.00140 0.00034 -0.00095
Cr1 -0.04892 0.01636 0.02123
Cr2 -0.00947 0.00188 -0.00732

O3 moved by -0.00628 0.00000 0.01362
B1 -0.03165 0.10367 0.11750
B2 0.00438 0.01300 -0.01068
B3 -0.00569 -0.00979 -0.00123
B4 0.00214 -0.00482 0.00044
O1 -0.01142 -0.00463 0.02234
O2 -0.00683 -0.00364 0.01010
O3 0.06387 -0.20864 -0.18374
O4 -0.00320 -0.00637 0.00546
O5 0.02724 0.03481 0.00985
O6 -0.00368 0.04406 -0.01399
O7 -0.00037 0.00336 -0.00083
O8 -0.00142 0.00417 0.00181
O9 0.00357 0.00717 0.00501
O10 -0.00158 0.00247 -0.00715
O11 0.00465 0.00637 -0.00078
O12 -0.00196 0.01555 0.00637
K1 -0.00368 -0.00554 0.00633
K2 0.00407 0.00226 0.00291
K3 -0.00122 0.00215 -0.00032
K4 -0.00238 -0.00053 -0.00438
K5 -0.00123 -0.00224 0.00311
K6 -0.00006 -0.00067 0.00060
Cr1 -0.03691 0.01477 0.04303
Cr2 0.00336 -0.00694 -0.01173

O3 moved by 0.00628 0.00000 -0.01362
B1 0.03216 -0.10827 -0.11907
B2 -0.00263 -0.01116 0.00853
B3 0.00584 0.00790 0.00063
B4 -0.00189 0.00646 -0.00101
O1 0.00662 -0.00487 -0.02704
O2 0.01398 0.00210 -0.00631
O3 -0.06285 0.20573 0.17712
O4 -0.00036 0.00801 -0.00734
O5 -0.02006 -0.03328 -0.00568
O6 -0.00124 -0.03409 0.00937
O7 0.00288 -0.00315 -0.00087
O8 0.00106 -0.00306 -0.00042
O9 -0.00269 -0.00667 -0.00397
O10 0.00243 -0.00287 0.00804
O11 -0.00490 -0.00728 0.00215
O12 0.00445 -0.01538 -0.00799
K1 0.00119 0.00843 -0.00228
K2 -0.00190 -0.00261 -0.00211
K3 0.00329 -0.00183 0.00133
K4 0.00149 -0.00050 0.00283
K5 -0.00138 -0.00030 0.00111
K6 -0.00085 0.00167 -0.00217
Cr1 0.03143 -0.01218 -0.03862
Cr2 -0.00607 0.00718 0.01377

O3 moved by 0.00501 -0.01414 0.00001
B1 0.00929 -0.34766 -0.12979
B2 -0.00017 -0.01683 0.00399
B3 0.00653 0.01916 0.00416
B4 -0.00159 0.01943 -0.00691
O1 -0.00160 0.00717 -0.01203
O2 0.00892 0.01158 -0.00162
O3 -0.05925 0.54602 0.21615
O4 -0.00103 0.01081 -0.00862
O5 -0.02317 -0.02241 -0.03079
O6 0.02983 -0.10111 -0.03372
O7 0.00060 -0.01489 0.00014
O8 0.00279 -0.01218 0.00149
O9 -0.00465 -0.01723 -0.00880
O10 0.01235 -0.01759 0.00912
O11 -0.00089 -0.01516 -0.00468
O12 0.00572 -0.01950 -0.01146
K1 -0.00301 -0.00749 0.00694
K2 -0.00243 -0.01013 -0.00029
K3 0.00011 -0.00400 -0.00207
K4 -0.00068 -0.00157 0.00026
K5 -0.00090 0.00453 0.00020
K6 -0.00244 0.00630 -0.00183
Cr1 0.02470 -0.04017 -0.01350
Cr2 0.00097 0.02292 0.02367

O3 moved by -0.00501 0.01414 -0.00001
B1 -0.01266 0.31600 0.11169
B2 0.00190 0.01838 -0.00614
B3 -0.00638 -0.02098 -0.00477
B4 0.00179 -0.01771 0.00634
O1 -0.00286 -0.01697 0.00659
O2 -0.00144 -0.01324 0.00514
O3 0.06289 -0.51944 -0.20429
O4 -0.00250 -0.00890 0.00666
O5 0.03041 0.02467 0.03447
O6 -0.03336 0.10768 0.02757
O7 0.00186 0.01502 -0.00184
O8 -0.00312 0.01321 -0.00014
O9 0.00545 0.01771 0.00975
O10 -0.01180 0.01736 -0.00831
O11 0.00061 0.01434 0.00614
O12 -0.00333 0.01970 0.01004
K1 0.00068 0.01060 -0.00311
K2 0.00451 0.00977 0.00114
K3 0.00199 0.00417 0.00308
K4 -0.00022 0.00065 -0.00182
K5 -0.00169 -0.00708 0.00399
K6 0.00149 -0.00532 0.00027
Cr1 -0.03072 0.04314 0.01888
Cr2 -0.00350 -0.02277 -0.02133

O7 moved by 0.01500 0.00000 0.00004
B1 0.00411 -0.00018 0.00031
B2 0.00175 -0.00001 -0.00118
B3 -0.00209 -0.00314 -0.00304
B4 0.29343 -0.12122 -0.04149
O1 -0.00221 -0.00435 -0.00129
O2 0.00370 -0.00110 0.00198
O3 -0.00067 0.00013 -0.00225
O4 -0.00352 0.00624 -0.00525
O5 -0.00215 -0.00315 0.00543
O6 -0.00144 0.00978 -0.00175
O7 -0.47214 0.13838 0.11962
O8 0.09822 0.00390 -0.06769
O9 -0.00336 -0.00318 0.00567
O10 0.01558 -0.04804 0.00746
O11 0.00503 0.00379 -0.00331
O12 0.00487 0.00150 0.00216
K1 0.00847 0.01332 0.00592
K2 0.00212 0.00128 0.00046
K3 0.00056 0.00141 0.00040
K4 -0.00086 0.00052 0.00116
K5 -0.00126 -0.00217 0.00584
K6 0.00081 -0.00365 -0.00363
Cr1 -0.00772 0.00093 -0.00771
Cr2 0.05876 0.00904 -0.01782

O7 moved by -0.01500 0.00000 -0.00004
B1 -0.00245 -0.00138 -0.00251
B2 -0.00006 0.00176 -0.00106
B3 0.00231 0.00132 0.00239
B4 -0.26894 0.10528 0.03546
O1 -0.00242 -0.00528 -0.00406
O2 0.00376 -0.00042 0.00171
O3 -0.00288 -0.00198 0.00031
O4 -0.00008 -0.00453 0.00335
O5 0.00965 0.00468 -0.00176
O6 -0.00327 -0.00024 -0.00363
O7 0.44933 -0.12021 -0.11289
O8 -0.09590 -0.00309 0.06667
O9 0.00425 0.00355 -0.00456
O10 -0.01510 0.04735 -0.00658
O11 -0.00545 -0.00484 0.00476
O12 -0.00236 -0.00162 -0.00389
K1 -0.01159 -0.01154 -0.00192
K2 -0.00010 -0.00164 0.00044
K3 0.00146 -0.00107 0.00050
K4 -0.00003 -0.00154 -0.00273
K5 -0.00135 -0.00039 -0.00172
K6 -0.00244 0.00510 0.00220
Cr1 0.00501 -0.00128 0.01000
Cr2 -0.06137 -0.00798 0.01952

O7 moved by -0.00628 0.00000 0.01362
B1 0.00266 -0.00089 0.00029
B2 -0.00205 0.00531 -0.00326
B3 -0.00105 -0.00911 -0.00627
B4 -0.15563 0.06772 0.10240
O1 -0.00262 -0.00753 -0.00231
O2 0.00416 -0.00245 0.00310
O3 -0.00252 -0.00238 -0.00056
O4 -0.00507 -0.01020 0.00615
O5 0.00852 -0.00013 -0.00358
O6 -0.00073 0.00977 -0.01043
O7 0.29464 -0.03981 -0.19943
O8 -0.09620 -0.00469 0.03107
O9 0.00257 0.00093 0.01382
O10 0.00650 0.00440 -0.02057
O11 -0.00725 -0.00187 0.00558
O12 0.00248 -0.00014 0.00228
K1 -0.00146 -0.00021 0.00354
K2 0.00091 0.00011 0.00097
K3 0.00039 -0.00042 -0.00052
K4 0.00048 -0.00066 -0.00361
K5 -0.00035 0.00364 0.01649
K6 -0.00146 0.00218 0.00293
Cr1 -0.00003 0.00269 0.00227
Cr2 -0.04690 -0.01625 0.05967

O7 moved by 0.00628 0.00000 -0.01362
B1 -0.00098 -0.00081 -0.00250
B2 0.00378 -0.00374 0.00108
B3 0.00129 0.00742 0.00566
B4 0.16319 -0.07102 -0.10185
O1 -0.00200 -0.00200 -0.00306
O2 0.00329 0.00098 0.00055
O3 -0.00102 0.00062 -0.00140
O4 0.00157 0.01220 -0.00811
O5 -0.00110 0.00164 0.00729
O6 -0.00394 -0.00029 0.00512
O7 -0.30295 0.04003 0.19781
O8 0.09853 0.00580 -0.02993
O9 -0.00177 -0.00046 -0.01301
O10 -0.00630 -0.00404 0.02142
O11 0.00678 0.00076 -0.00415
O12 0.00003 -0.00005 -0.00397
K1 -0.00105 0.00284 0.00069
K2 0.00110 -0.00051 -0.00008
K3 0.00161 0.00073 0.00142
K4 -0.00138 -0.00033 0.00200
K5 -0.00223 -0.00573 -0.01088
K6 0.00031 -0.00099 -0.00447
Cr1 -0.00264 -0.00308 0.00020
Cr2 0.04587 0.02003 -0.05981

O7 moved by 0.00501 -0.01414 0.00001
B1 -0.00021 0.01610 0.00465
B2 -0.00089 0.01616 -0.00552
B3 -0.00204 -0.01568 -0.00372
B4 0.20290 -0.18234 -0.03154
O1 -0.00364 -0.01417 -0.00005
O2 0.00395 -0.00768 0.00485
O3 0.00047 -0.01482 -0.00391
O4 -0.00841 -0.01475 0.01075
O5 0.00334 -0.01095 0.00230
O6 -0.00803 -0.01219 -0.00455
O7 -0.28649 0.31507 0.02627
O8 0.04168 0.03400 -0.02580
O9 0.00193 0.01015 0.00983
O10 0.06534 -0.07577 0.01844
O11 -0.00017 0.00614 0.00394
O12 0.00391 0.00548 0.00081
K1 -0.01066 -0.00900 -0.00015
K2 0.00270 0.00678 0.00097
K3 0.00086 0.00296 0.00039
K4 -0.00075 0.00169 0.00124
K5 -0.00083 -0.00776 -0.00228
K6 0.00320 -0.00737 -0.00246
Cr1 -0.00902 0.01189 -0.01796
Cr2 0.00086 -0.05394 0.01349

O7 moved by -0.00501 0.01414 -0.00001
B1 0.00188 -0.01780 -0.00692
B2 0.00260 -0.01454 0.00332
B3 0.00227 0.01399 0.00310
B4 -0.18026 0.17352 0.02659
O1 -0.00097 0.00458 -0.00525
O2 0.00349 0.00620 -0.00117
O3 -0.00397 0.01308 0.00200
O4 0.00504 0.01653 -0.01281
O5 0.00414 0.01268 0.00133
O6 0.00357 0.02191 -0.00072
O7 0.26467 -0.30597 -0.02223
O8 -0.04276 -0.03258 0.02761
O9 -0.00113 -0.00991 -0.00886
O10 -0.06262 0.07345 -0.01702
O11 -0.00007 -0.00708 -0.00261
O12 -0.00144 -0.00554 -0.00247
K1 0.00779 0.01139 0.00430
K2 -0.00065 -0.00713 -0.00007
K3 0.00116 -0.00260 0.00052
K4 -0.00017 -0.00277 -0.00280
K5 -0.00175 0.00520 0.00649
K6 -0.00471 0.00875 0.00101
Cr1 0.00625 -0.01236 0.01999
Cr2 -0.00237 0.05700 -0.01332

O8 moved by 0.01500 0.00000 0.00004
B1 0.00437 0.00229 0.00276
B2 -0.00054 0.00211 -0.00161
B3 -0.00285 -0.00692 -0.00360
B4 0.19216 0.07286 -0.09587
O1 -0.00241 -0.00565 -0.00350
O2 0.00400 -0.00086 0.00151
O3 -0.00322 -0.00456 -0.00299
O4 -0.00755 0.00213 0.00161
O5 0.00818 -0.00959 -0.00148
O6 -0.00812 0.00465 -0.00667
O7 0.09696 -0.01022 -0.06209
O8 -0.34556 -0.06136 0.17043
O9 0.00722 0.00146 0.00831
O10 -0.01820 0.01469 -0.01062
O11 0.00126 -0.00096 0.00296
O12 0.00652 -0.00199 -0.00619
K1 -0.00475 0.00209 0.00034
K2 0.00031 -0.00118 0.00041
K3 0.00046 -0.00044 0.00023
K4 0.00219 0.00121 -0.00035
K5 0.00005 -0.00043 0.00335
K6 0.00506 0.00690 0.00700
Cr1 0.00061 0.00231 0.00535
Cr2 0.06384 -0.00855 -0.00928

O8 moved by -0.01500 0.00000 -0.00004
B1 -0.00270 -0.00395 -0.00499
B2 0.00226 -0.00048 -0.00058
B3 0.00303 0.00519 0.00301
B4 -0.19970 -0.07938 0.10595
O1 -0.00221 -0.00392 -0.00188
O2 0.00344 -0.00061 0.00214
O3 -0.00032 0.00275 0.00107
O4 0.00402 -0.00034 -0.00358
O5 -0.00068 0.01123 0.00518
O6 0.00359 0.00486 0.00134
O7 -0.09714 0.01060 0.06270
O8 0.35702 0.06672 -0.18197
O9 -0.00640 -0.00104 -0.00738
O10 0.01942 -0.01438 0.01106
O11 -0.00160 -0.00010 -0.00153
O12 -0.00397 0.00180 0.00439
K1 0.00235 0.00030 0.00391
K2 0.00170 0.00079 0.00049
K3 0.00155 0.00075 0.00068
K4 -0.00306 -0.00222 -0.00123
K5 -0.00266 -0.00206 0.00078
K6 -0.00558 -0.00549 -0.00812
Cr1 -0.00322 -0.00270 -0.00297
Cr2 -0.06916 0.01169 0.01154

O8 moved by -0.00628 0.00000 0.01362
B1 0.00071 -0.00140 -0.00149
B2 0.00196 0.00346 -0.00236
B3 -0.00068 -0.00303 -0.00397
B4 -0.17774 -0.10149 0.20871
O1 -0.00186 -0.00605 -0.00166
O2 0.00305 -0.00176 0.00440
O3 -0.00150 -0.00030 0.00083
O4 0.00308 -0.00568 -0.00238
O5 0.00194 0.00530 -0.00200
O6 -0.00482 0.00736 -0.00214
O7 -0.10181 0.00851 0.02773
O8 0.31784 0.14227 -0.30746
O9 0.00597 -0.00318 0.00067
O10 -0.00767 -0.05296 0.01853
O11 0.00124 0.00111 0.00710
O12 -0.00458 0.00517 0.00451
K1 0.00141 0.00056 0.00608
K2 0.00189 0.00140 0.00107
K3 0.00158 0.00133 -0.00012
K4 -0.00147 -0.00131 0.00150
K5 -0.00352 -0.00572 0.00725
K6 0.00450 0.00273 0.00288
Cr1 -0.00594 0.00058 -0.01133
Cr2 -0.03360 0.00311 0.04368

O8 moved by 0.00628 0.00000 -0.01362
B1 0.00106 -0.00019 -0.00066
B2 -0.00024 -0.00179 0.00017
B3 0.00086 0.00123 0.00337
B4 0.16034 0.08856 -0.19471
O1 -0.00277 -0.00355 -0.00370
O2 0.00440 0.00025 -0.00073
O3 -0.00204 -0.00155 -0.00280
O4 -0.00665 0.00753 0.00047
O5 0.00554 -0.00388 0.00562
O6 0.00017 0.00225 -0.00330
O7 0.10160 -0.00847 -0.02927
O8 -0.29821 -0.12614 0.29591
O9 -0.00509 0.00359 0.00035
O10 0.00843 0.05201 -0.01785
O11 -0.00160 -0.00214 -0.00573
O12 0.00717 -0.00534 -0.00627
K1 -0.00399 0.00195 -0.00187
K2 0.00012 -0.00175 -0.00017
K3 0.00042 -0.00101 0.00102
K4 0.00057 0.00012 -0.00316
K5 0.00122 0.00359 -0.00424
K6 -0.00535 -0.00172 -0.00451
Cr1 0.00322 -0.00090 0.01361
Cr2 0.03081 -0.00266 -0.04152

O8 moved by 0.00501 -0.01414 0.00001
B1 0.00469 0.01363 0.00652
B2 0.00107 0.01452 -0.00597
B3 -0.00233 -0.01670 -0.00402
B4 0.00341 -0.10326 0.02675
O1 -0.00379 -0.01319 -0.00061
O2 0.00513 -0.00837 0.00467
O3 -0.00205 -0.01468 -0.00529
O4 -0.00402 -0.01326 0.00676
O5 0.01502 -0.01822 -0.00422
O6 -0.00069 -0.00414 -0.00990
O7 0.03076 0.02843 -0.01794
O8 -0.05371 0.21495 -0.05187
O9 0.00680 0.01136 0.00896
O10 -0.02967 -0.05568 0.05628
O11 -0.00010 0.00487 0.00292
O12 0.00705 0.00450 -0.00210
K1 -0.00256 -0.00078 0.00162
K2 0.00208 0.00565 0.00106
K3 0.00087 0.00312 -0.00039
K4 0.00011 -0.00303 -0.00012
K5 -0.00082 -0.00774 0.00533
K6 -0.00436 -0.00651 -0.00396
Cr1 -0.01080 0.01145 -0.00920
Cr2 0.03791 -0.04689 -0.00527

O8 moved by -0.00501 0.01414 -0.00001
B1 -0.00305 -0.01539 -0.00882
B2 0.00066 -0.01295 0.00380
B3 0.00255 0.01505 0.00344
B4 -0.00415 0.10567 -0.02690
O1 -0.00083 0.00367 -0.00475
O2 0.00233 0.00692 -0.00102
O3 -0.00149 0.01302 0.00339
O4 0.00051 0.01520 -0.00882
O5 -0.00788 0.02009 0.00812
O6 -0.00393 0.01385 0.00476
O7 -0.02740 -0.02887 0.01588
O8 0.05973 -0.21937 0.05273
O9 -0.00598 -0.01118 -0.00809
O10 0.02985 0.05486 -0.05444
O11 -0.00023 -0.00585 -0.00158
O12 -0.00458 -0.00458 0.00042
K1 0.00018 0.00302 0.00265
K2 -0.00007 -0.00604 -0.00017
K3 0.00115 -0.00276 0.00132
K4 -0.00102 0.00151 -0.00175
K5 -0.00176 0.00527 -0.00117
K6 0.00349 0.00758 0.00241
Cr1 0.00809 -0.01202 0.01152
Cr2 -0.04617 0.05332 0.00708

O9 moved by 0.01500 0.00000 0.00004
B1 0.00257 -0.00635 -0.00112
B2 0.00112 -0.00700 0.00222
B3 0.09112 0.05052 0.02551
B4 0.00318 0.00640 -0.00563
O1 -0.00132 -0.00064 -0.00387
O2 0.00223 0.00193 0.00183
O3 -0.00353 0.00391 0.00169
O4 0.00469 0.01157 -0.00023
O5 -0.00090 0.00335 0.00035
O6 -0.00222 0.01000 0.00717
O7 -0.00260 -0.00296 -0.00023
O8 0.00671 -0.00395 0.01003
O9 -0.12625 -0.09372 -0.05824
O10 0.00024 -0.00359 0.00379
O11 -0.01908 -0.02491 -0.01664
O12 0.01662 0.06200 0.01319
K1 -0.00182 0.00020 0.00498
K2 0.00072 -0.00084 0.00043
K3 0.00479 -0.00633 0.00104
K4 -0.00281 0.00078 -0.00030
K5 -0.01170 0.00100 0.00177
K6 0.00075 0.00119 0.00049
Cr1 0.00720 -0.00593 -0.00917
Cr2 0.03029 0.00338 0.02093

O9 moved by -0.01500 0.00000 -0.00004
B1 -0.00081 0.00459 -0.00109
B2 0.00061 0.00853 -0.00437
B3 -0.08968 -0.05094 -0.02562
B4 -0.00288 -0.00458 0.00497
O1 -0.00329 -0.00886 -0.00151
O2 0.00524 -0.00336 0.00181
O3 0.00000 -0.00562 -0.00361
O4 -0.00816 -0.00956 -0.00169
O5 0.00831 -0.00184 0.00331
O6 -0.00239 -0.00030 -0.01239
O7 0.00498 0.00303 -0.00159
O8 -0.00690 0.00482 -0.00841
O9 0.12538 0.09196 0.05699
O10 0.00058 0.00319 -0.00280
O11 0.01850 0.02454 0.01828
O12 -0.01401 -0.06295 -0.01488
K1 -0.00079 0.00231 -0.00078
K2 0.00130 0.00047 0.00047
K3 -0.00282 0.00688 -0.00016
K4 0.00191 -0.00181 -0.00125
K5 0.00933 -0.00348 0.00241
K6 -0.00167 -0.00011 -0.00213
Cr1 -0.01007 0.00533 0.01140
Cr2 -0.03270 -0.00225 -0.01735

O9 moved by -0.00628 0.00000 0.01362
B1 0.00102 -0.00701 -0.00324
B2 0.00188 -0.00272 0.00033
B3 -0.01533 0.06913 0.10351
B4 -0.00711 0.00875 -0.00098
O1 -0.00221 -0.00208 -0.00362
O2 0.00540 0.00210 0.00029
O3 -0.00167 0.00590 0.00217
O4 -0.00144 0.00381 -0.00754
O5 0.00318 0.00656 0.00717
O6 0.00484 0.01152 0.00815
O7 0.00754 -0.00614 0.01461
O8 0.00410 -0.00339 0.00020
O9 0.00034 -0.13679 -0.16143
O10 0.00349 -0.00511 0.00307
O11 -0.00216 0.06624 0.02169
O12 0.00146 -0.01097 -0.02471
K1 0.00043 0.00341 -0.00140
K2 0.00101 -0.00052 -0.00014
K3 -0.00035 0.00157 0.00234
K4 0.00063 -0.00139 0.00091
K5 0.00180 -0.00073 0.00478
K6 0.00102 0.00280 -0.00631
Cr1 -0.01241 -0.00834 -0.00047
Cr2 0.00451 0.00341 0.04062

O9 moved by 0.00628 0.00000 -0.01362
B1 0.00067 0.00523 0.00098
B2 -0.00017 0.00430 -0.00253
B3 0.01494 -0.07072 -0.10281
B4 0.00722 -0.00689 0.00044
O1 -0.00242 -0.00745 -0.00174
O2 0.00204 -0.00355 0.00339
O3 -0.00189 -0.00757 -0.00403
O4 -0.00213 -0.00202 0.00549
O5 0.00430 -0.00493 -0.00342
O6 -0.00940 -0.00177 -0.01332
O7 -0.00486 0.00608 -0.01594
O8 -0.00446 0.00433 0.00102
O9 -0.00121 0.13639 0.15946
O10 -0.00263 0.00469 -0.00207
O11 0.00191 -0.06826 -0.02022
O12 0.00140 0.01162 0.02315
K1 -0.00302 -0.00086 0.00563
K2 0.00101 0.00013 0.00104
K3 0.00239 -0.00128 -0.00144
K4 -0.00154 0.00033 -0.00246
K5 -0.00431 -0.00175 -0.00063
K6 -0.00182 -0.00171 0.00425
Cr1 0.00977 0.00774 0.00255
Cr2 -0.00581 -0.00208 -0.03677

O9 moved by 0.00501 -0.01414 0.00001
B1 0.00172 0.01258 0.00378
B2 0.00169 0.01564 -0.00558
B3 -0.02677 -0.33602 -0.10189
B4 0.00293 -0.00585 0.00176
O1 -0.00146 -0.01663 0.00051
O2 -0.00127 -0.01308 0.00545
O3 0.00002 -0.01600 -0.00621
O4 -0.00759 -0.01030 -0.00160
O5 0.00082 -0.00576 -0.00682
O6 -0.00409 -0.00058 -0.00914
O7 0.00311 0.01028 0.00007
O8 0.00093 0.00995 0.00673
O9 0.05048 0.48480 0.17060
O10 -0.00286 0.00149 -0.00502
O11 0.00755 -0.06967 -0.05411
O12 -0.03894 -0.03790 -0.01251
K1 -0.00120 0.00211 0.00236
K2 0.00117 0.00420 0.00068
K3 0.00751 -0.01433 0.00147
K4 -0.00119 0.00495 -0.00274
K5 -0.00307 -0.01038 0.00109
K6 -0.00011 -0.00648 0.00140
Cr1 0.00414 0.02874 0.00376
Cr2 0.00648 -0.03174 0.00598

O9 moved by -0.00501 0.01414 -0.00001
B1 -0.00006 -0.01407 -0.00594
B2 0.00003 -0.01384 0.00332
B3 0.01845 0.30775 0.08888
B4 -0.00264 0.00736 -0.00228
O1 -0.00321 0.00699 -0.00581
O2 0.00872 0.01150 -0.00175
O3 -0.00354 0.01409 0.00421
O4 0.00409 0.01193 -0.00027
O5 0.00671 0.00721 0.01061
O6 -0.00048 0.01001 0.00374
O7 -0.00069 -0.01003 -0.00186
O8 -0.00124 -0.00882 -0.00536
O9 -0.03982 -0.45794 -0.15504
O10 0.00361 -0.00172 0.00587
O11 -0.00758 0.06710 0.05376
O12 0.04066 0.03772 0.01074
K1 -0.00140 0.00035 0.00187
K2 0.00086 -0.00452 0.00022
K3 -0.00626 0.01625 -0.00075
K4 0.00025 -0.00599 0.00114
K5 0.00051 0.00782 0.00308
K6 -0.00081 0.00749 -0.00298
Cr1 -0.00674 -0.02902 -0.00153
Cr2 -0.00942 0.03239 -0.00386

K1 moved by 0.01500 0.00000 0.00004
B1 0.00028 0.00295 -0.00097
B2 -0.00160 -0.00026 -0.00209
B3 0.00226 -0.00053 -0.00701
B4 0.02358 0.00332 -0.00066
O1 -0.00132 -0.00393 -0.00047
O2 0.00460 -0.00141 0.00158
O3 0.00047 0.00180 -0.00258
O4 -0.00158 0.00123 -0.00080
O5 0.00292 -0.00053 0.00179
O6 -0.00167 0.00370 -0.00296
O7 0.01157 0.01377 0.00364
O8 -0.00383 0.00075 0.00201
O9 -0.00009 -0.00009 0.00214
O10 -0.01024 0.00167 -0.00101
O11 0.00121 -0.00049 -0.00127
O12 0.00130 0.00037 0.00031
K1 -0.04577 -0.01836 0.00537
K2 0.00494 -0.00715 0.00191
K3 0.00114 0.00051 0.00054
K4 0.00854 0.00138 0.00824
K5 -0.00115 -0.00127 0.00398
K6 -0.00246 -0.00189 -0.00151
Cr1 0.00518 0.00213 -0.01070
Cr2 0.00172 0.00234 0.00050

K1 moved by -0.01500 0.00000 -0.00004
B1 0.00146 -0.00454 -0.00121
B2 0.00334 0.00195 -0.00009
B3 -0.00207 -0.00121 0.00641
B4 -0.02322 -0.00127 0.00018
O1 -0.00326 -0.00571 -0.00497
O2 0.00284 -0.00008 0.00207
O3 -0.00402 -0.00366 0.00068
O4 -0.00197 0.00054 -0.00115
O5 0.00453 0.00201 0.00187
O6 -0.00293 0.00588 -0.00239
O7 -0.00849 -0.01294 -0.00515
O8 0.00329 0.00036 -0.00068
O9 0.00093 0.00048 -0.00116
O10 0.01079 -0.00198 0.00194
O11 -0.00152 -0.00054 0.00266
O12 0.00119 -0.00053 -0.00190
K1 0.04295 0.02009 -0.00147
K2 -0.00293 0.00668 -0.00099
K3 0.00087 -0.00017 0.00035
K4 -0.00956 -0.00249 -0.01009
K5 -0.00145 -0.00124 0.00023
K6 0.00158 0.00288 -0.00008
Cr1 -0.00788 -0.00260 0.01321
Cr2 -0.00446 -0.00191 0.00174

K1 moved by -0.00628 0.00000 0.01362
B1 0.00081 -0.00608 -0.00262
B2 0.00307 0.00586 0.00116
B3 -0.01175 -0.00264 0.01607
B4 -0.00907 0.00314 -0.00456
O1 -0.00258 -0.00759 -0.00617
O2 0.00334 -0.00084 -0.00136
O3 -0.00389 -0.00748 0.00363
O4 -0.00233 -0.00088 -0.00029
O5 0.00415 0.00230 0.00351
O6 -0.00277 0.00663 -0.00216
O7 0.00058 -0.00214 0.00038
O8 -0.00031 0.00036 0.00334
O9 0.00324 0.00096 -0.00254
O10 0.00450 -0.00182 0.00370
O11 0.00022 0.00238 0.00845
O12 0.00465 -0.00549 0.01323
K1 0.02099 0.01372 -0.06270
K2 0.00059 0.00115 -0.00264
K3 0.00104 -0.00007 0.00103
K4 0.00467 0.00046 0.00361
K5 0.00033 -0.00117 0.00411
K6 -0.00039 0.00505 -0.00166
Cr1 -0.01690 -0.00443 0.02480
Cr2 -0.00219 -0.00140 -0.00030

K1 moved by 0.00628 0.00000 -0.01362
B1 0.00090 0.00442 0.00043
B2 -0.00134 -0.00429 -0.00336
B3 0.01200 0.00108 -0.01676
B4 0.00919 -0.00137 0.00400
O1 -0.00198 -0.00204 0.00065
O2 0.00414 -0.00061 0.00505
O3 0.00019 0.00528 -0.00534
O4 -0.00120 0.00272 -0.00170
O5 0.00330 -0.00080 0.00017
O6 -0.00184 0.00296 -0.00318
O7 0.00186 0.00222 -0.00208
O8 -0.00003 0.00068 -0.00200
O9 -0.00245 -0.00067 0.00347
O10 -0.00370 0.00142 -0.00266
O11 -0.00093 -0.00305 -0.00576
O12 -0.00210 0.00580 -0.01638
K1 -0.02274 -0.01139 0.06682
K2 0.00137 -0.00143 0.00354
K3 0.00097 0.00041 -0.00013
K4 -0.00553 -0.00149 -0.00508
K5 -0.00293 -0.00133 0.00009
K6 -0.00050 -0.00404 0.00002
Cr1 0.01387 0.00381 -0.02243
Cr2 -0.00053 0.00172 0.00262

K1 moved by 0.00501 -0.01414 0.00001
B1 -0.00017 -0.01133 -0.00128
B2 0.00024 -0.00658 -0.00329
B3 0.00045 0.00114 0.00164
B4 0.00286 0.01034 -0.00424
O1 -0.00166 -0.00493 0.00025
O2 0.00338 -0.00023 0.00243
O3 -0.00384 -0.01024 0.00466
O4 -0.00124 0.00666 -0.00169
O5 0.00365 0.00692 0.00315
O6 -0.00332 0.01004 -0.00199
O7 -0.00693 -0.00973 -0.00315
O8 -0.00231 -0.00149 0.00142
O9 0.00124 0.00136 -0.00071
O10 -0.00100 -0.00943 0.00148
O11 0.00106 -0.00727 -0.00436
O12 0.00042 -0.00613 0.00398
K1 0.00200 0.05131 -0.00174
K2 0.00912 -0.01008 0.00273
K3 0.00130 -0.00218 0.00074
K4 -0.00006 0.00453 -0.00004
K5 -0.00126 -0.00281 0.00280
K6 0.00163 -0.01089 -0.00484
Cr1 -0.00348 0.01148 0.00109
Cr2 -0.00209 -0.01046 0.00095

K1 moved by -0.00501 0.01414 -0.00001
B1 0.00184 0.00965 -0.00083
B2 0.00153 0.00823 0.00100
B3 -0.00023 -0.00301 -0.00221
B4 -0.00281 -0.00868 0.00368
O1 -0.00291 -0.00481 -0.00569
O2 0.00405 -0.00130 0.00125
O3 0.00004 0.00791 -0.00628
O4 -0.00230 -0.00485 -0.00023
O5 0.00378 -0.00541 0.00052
O6 -0.00126 -0.00043 -0.00336
O7 0.00977 0.01004 0.00153
O8 0.00175 0.00278 -0.00013
O9 -0.00042 -0.00092 0.00169
O10 0.00182 0.00906 -0.00053
O11 -0.00142 0.00626 0.00588
O12 0.00209 0.00593 -0.00568
K1 -0.00465 -0.04837 0.00533
K2 -0.00684 0.00949 -0.00176
K3 0.00071 0.00252 0.00015
K4 -0.00077 -0.00552 -0.00148
K5 -0.00134 0.00027 0.00139
K6 -0.00258 0.01214 0.00338
Cr1 0.00080 -0.01172 0.00109
Cr2 -0.00064 0.01074 0.00129

K2 moved by 0.01500 0.00000 0.00004
B1 0.02888 0.00266 0.00041
B2 0.00598 -0.00023 0.01001
B3 -0.00004 -0.00070 -0.00023
B4 -0.00077 0.00573 -0.00154
O1 -0.00143 -0.00494 -0.00139
O2 0.00503 0.00026 0.00662
O3 -0.00996 -0.00007 -0.00135
O4 -0.00236 0.00007 -0.00373
O5 0.01242 -0.00746 -0.00356
O6 0.00044 0.00830 -0.00475
O7 0.00235 -0.00130 -0.00044
O8 -0.00086 -0.00087 0.00133
O9 0.00013 -0.00008 0.00035
O10 0.00425 0.00593 0.00073
O11 -0.00072 -0.00046 0.00107
O12 0.00080 -0.00007 -0.00173
K1 0.00264 -0.00576 0.00347
K2 -0.05418 -0.00527 -0.00937
K3 0.00080 -0.00001 -0.00567
K4 0.00035 0.00103 -0.00410
K5 -0.00117 -0.00099 0.00221
K6 -0.00317 -0.00196 -0.00039
Cr1 0.00709 0.00381 0.00990
Cr2 0.00347 0.00240 0.00214

K2 moved by -0.01500 0.00000 -0.00004
B1 -0.02744 -0.00466 -0.00249
B2 -0.00422 0.00192 -0.01230
B3 0.00026 -0.00104 -0.00035
B4 0.00100 -0.00406 0.00099
O1 -0.00319 -0.00469 -0.00397
O2 0.00238 -0.00174 -0.00283
O3 0.00597 -0.00179 -0.00059
O4 -0.00123 0.00167 0.00176
O5 -0.00401 0.00836 0.00698
O6 -0.00543 0.00106 -0.00050
O7 0.00013 0.00146 -0.00126
O8 0.00054 0.00191 0.00002
O9 0.00070 0.00046 0.00062
O10 -0.00336 -0.00597 0.00024
O11 0.00039 -0.00055 0.00031
O12 0.00171 -0.00006 0.00003
K1 -0.00523 0.00839 0.00072
K2 0.05635 0.00565 0.01012
K3 0.00121 0.00036 0.00658
K4 -0.00128 -0.00205 0.00251
K5 -0.00144 -0.00153 0.00200
K6 0.00223 0.00307 -0.00120
Cr1 -0.00987 -0.00408 -0.00747
Cr2 -0.00619 -0.00209 0.00006

K2 moved by -0.00628 0.00000 0.01362
B1 -0.01222 -0.00544 -0.00698
B2 0.01267 0.00217 0.01272
B3 -0.00012 -0.00109 0.00024
B4 0.00024 -0.00063 -0.00059
O1 -0.00283 -0.01106 0.00936
O2 0.00517 -0.00089 0.01224
O3 0.00104 -0.00072 0.00155
O4 -0.00514 0.00003 -0.00237
O5 -0.00195 0.00608 0.00777
O6 -0.00490 0.00213 0.00100
O7 0.00078 0.00016 -0.00050
O8 0.00009 0.00050 0.00100
O9 0.00051 0.00008 -0.00007
O10 -0.00066 -0.00181 0.00251
O11 -0.00014 -0.00129 -0.00012
O12 0.00140 -0.00011 -0.00146
K1 -0.00159 0.00249 -0.00095
K2 0.01544 0.00774 -0.05727
K3 -0.00451 0.00021 0.01311
K4 -0.00405 -0.00223 0.00536
K5 -0.00127 -0.00112 0.00267
K6 0.00103 -0.00117 -0.00341
Cr1 0.00321 0.00458 0.00513
Cr2 -0.00220 0.00139 -0.00094

K2 moved by 0.00628 0.00000 -0.01362
B1 0.01386 0.00375 0.00473
B2 -0.01103 -0.00053 -0.01493
B3 0.00034 -0.00065 -0.00083
B4 -0.00002 0.00229 0.00004
O1 -0.00208 0.00180 -0.01574
O2 0.00266 -0.00060 -0.00769
O3 -0.00475 -0.00107 -0.00339
O4 0.00159 0.00177 0.00030
O5 0.00980 -0.00482 -0.00415
O6 0.00012 0.00730 -0.00632
O7 0.00170 0.00000 -0.00121
O8 -0.00041 0.00054 0.00034
O9 0.00030 0.00032 0.00101
O10 0.00144 0.00142 -0.00157
O11 -0.00019 0.00026 0.00153
O12 0.00110 -0.00002 -0.00023
K1 -0.00095 -0.00004 0.00517
K2 -0.01341 -0.00790 0.05852
K3 0.00652 0.00000 -0.01220
K4 0.00318 0.00130 -0.00693
K5 -0.00133 -0.00140 0.00153
K6 -0.00195 0.00228 0.00180
Cr1 -0.00598 -0.00499 -0.00301
Cr2 -0.00051 -0.00101 0.00324

K2 moved by 0.00501 -0.01414 0.00001
B1 0.00738 0.00971 0.00334
B2 0.00342 0.01029 -0.00054
B3 -0.00118 -0.00640 -0.00137
B4 -0.00119 -0.01017 0.00276
O1 -0.00190 -0.01195 0.00455
O2 0.00355 -0.00557 0.00408
O3 -0.00312 -0.01007 -0.00297
O4 -0.00078 -0.00393 0.00070
O5 0.01311 -0.00926 -0.00206
O6 -0.00476 -0.00049 -0.00168
O7 0.00022 0.00606 -0.00167
O8 0.00054 0.00623 -0.00031
O9 0.00093 0.00467 0.00105
O10 -0.00432 -0.01091 -0.00079
O11 -0.00090 0.00266 0.00176
O12 0.00226 0.00231 -0.00119
K1 0.00640 -0.00846 0.00419
K2 -0.01275 0.05812 -0.00840
K3 0.00076 0.00191 -0.00159
K4 -0.00147 -0.00079 -0.00046
K5 -0.00093 -0.00363 0.00204
K6 0.00085 -0.01582 0.00211
Cr1 -0.00494 0.00278 -0.00316
Cr2 -0.00120 -0.00731 -0.00039

K2 moved by -0.00501 0.01414 -0.00001
B1 -0.00546 -0.01129 -0.00553
B2 -0.00167 -0.00862 -0.00162
B3 0.00140 0.00467 0.00079
B4 0.00149 0.01191 -0.00332
O1 -0.00271 0.00232 -0.00999
O2 0.00386 0.00410 -0.00052
O3 -0.00055 0.00829 0.00106
O4 -0.00280 0.00563 -0.00270
O5 -0.00492 0.01039 0.00553
O6 -0.00001 0.00995 -0.00362
O7 0.00223 -0.00596 -0.00003
O8 -0.00085 -0.00520 0.00167
O9 -0.00011 -0.00431 -0.00010
O10 0.00559 0.01127 0.00181
O11 0.00059 -0.00365 -0.00040
O12 0.00023 -0.00242 -0.00048
K1 -0.00927 0.01121 -0.00005
K2 0.01382 -0.05845 0.00957
K3 0.00125 -0.00151 0.00244
K4 0.00057 -0.00028 -0.00111
K5 -0.00166 0.00112 0.00217
K6 -0.00174 0.01638 -0.00358
Cr1 0.00219 -0.00333 0.00539
Cr2 -0.00150 0.00777 0.00262

K4 moved by 0.01500 0.00000 0.00004
B1 0.00124 -0.00075 -0.00042
B2 0.01243 0.00037 0.00112
B3 0.01446 -0.00393 -0.00038
B4 -0.00074 -0.00321 -0.00609
O1 0.00336 0.00059 -0.00398
O2 0.00548 -0.00518 -0.00194
O3 -0.00278 -0.00099 -0.00355
O4 -0.00361 -0.00050 -0.00140
O5 0.00415 0.00093 0.00124
O6 -0.00257 0.00466 -0.00273
O7 0.00082 0.00022 -0.00003
O8 0.00245 0.00086 0.00080
O9 -0.00196 0.00010 0.00059
O10 0.00161 -0.00024 0.00265
O11 0.00492 -0.00639 0.00836
O12 0.00325 0.00375 -0.00113
K1 0.00779 0.00413 0.01204
K2 0.00184 0.00119 -0.00312
K3 -0.00168 0.00255 0.00085
K4 -0.06585 0.00087 -0.00616
K5 -0.00334 0.00165 0.00125
K6 -0.00052 0.00064 -0.00051
Cr1 0.02052 -0.00103 0.00181
Cr2 -0.00131 -0.00029 0.00073

K4 moved by -0.01500 0.00000 -0.00004
B1 0.00045 -0.00093 -0.00180
B2 -0.01078 0.00113 -0.00337
B3 -0.01420 0.00239 -0.00035
B4 0.00109 0.00492 0.00545
O1 -0.00907 -0.01072 -0.00135
O2 0.00233 0.00337 0.00540
O3 -0.00077 -0.00076 0.00166
O4 0.00009 0.00236 -0.00056
O5 0.00331 0.00055 0.00246
O6 -0.00205 0.00494 -0.00262
O7 0.00164 -0.00009 -0.00169
O8 -0.00280 0.00021 0.00061
O9 0.00276 0.00022 0.00036
O10 -0.00081 -0.00014 -0.00157
O11 -0.00571 0.00574 -0.00741
O12 0.00003 -0.00349 -0.00068
K1 -0.01030 -0.00154 -0.00756
K2 0.00021 -0.00155 0.00404
K3 0.00372 -0.00212 0.00007
K4 0.06524 -0.00189 0.00541
K5 0.00070 -0.00423 0.00298
K6 -0.00040 0.00039 -0.00108
Cr1 -0.02329 0.00060 0.00003
Cr2 -0.00139 0.00063 0.00155

K4 moved by -0.00628 0.00000 0.01362
B1 0.00187 0.00053 0.00077
B2 -0.00602 0.00174 -0.00431
B3 -0.00368 -0.00283 -0.00224
B4 -0.00486 0.01096 0.01221
O1 -0.00435 -0.00690 0.00062
O2 0.00117 0.00265 0.00661
O3 -0.00399 -0.00278 -0.00472
O4 -0.00085 0.00042 0.00066
O5 0.00292 0.00135 0.00071
O6 -0.00251 0.00431 -0.00348
O7 0.00320 -0.00135 -0.00319
O8 -0.00090 -0.00025 0.00323
O9 0.00183 0.00226 0.00233
O10 0.00101 0.00159 -0.00492
O11 0.00439 -0.00345 0.00424
O12 -0.00196 -0.00226 0.00173
K1 0.00320 0.00233 0.00615
K2 -0.00237 -0.00218 0.00671
K3 0.00252 0.00186 -0.00213
K4 0.02165 -0.00599 -0.02890
K5 -0.00111 -0.00623 0.00135
K6 -0.00018 0.00052 0.00002
Cr1 -0.00856 0.00137 0.00671
Cr2 -0.00242 0.00234 -0.00014

K4 moved by 0.00628 0.00000 -0.01362
B1 -0.00016 -0.00219 -0.00298
B2 0.00774 -0.00008 0.00208
B3 0.00400 0.00105 0.00162
B4 0.00504 -0.00887 -0.01256
O1 -0.00044 -0.00277 -0.00601
O2 0.00662 -0.00447 -0.00308
O3 0.00045 0.00100 0.00274
O4 -0.00269 0.00135 -0.00259
O5 0.00452 0.00015 0.00299
O6 -0.00210 0.00529 -0.00187
O7 -0.00070 0.00142 0.00149
O8 0.00052 0.00132 -0.00171
O9 -0.00100 -0.00185 -0.00134
O10 -0.00038 -0.00185 0.00630
O11 -0.00487 0.00249 -0.00287
O12 0.00470 0.00224 -0.00342
K1 -0.00584 0.00019 -0.00201
K2 0.00435 0.00173 -0.00581
K3 -0.00050 -0.00142 0.00306
K4 -0.02285 0.00476 0.02665
K5 -0.00151 0.00370 0.00290
K6 -0.00074 0.00051 -0.00159
Cr1 0.00612 -0.00175 -0.00434
Cr2 -0.00030 -0.00195 0.00234

K4 moved by 0.00501 -0.01414 0.00001
B1 0.00342 -0.00408 0.00001
B2 0.00762 -0.00541 0.00052
B3 0.00859 -0.00662 0.00177
B4 0.00367 0.00025 -0.01258
O1 -0.00596 -0.00930 -0.00189
O2 0.00714 -0.00949 -0.00118
O3 -0.00063 -0.00156 -0.00116
O4 -0.00223 0.00615 -0.00225
O5 0.00162 0.00656 -0.00045
O6 -0.00315 0.00844 -0.00152
O7 0.00013 0.00202 -0.00086
O8 -0.00092 -0.00196 0.00087
O9 -0.00157 0.00521 0.00086
O10 0.00141 -0.00736 0.00379
O11 0.00714 -0.01146 0.00806
O12 -0.00232 -0.00545 -0.00116
K1 -0.00013 0.00657 0.00350
K2 -0.00016 -0.00046 0.00040
K3 -0.00232 -0.01448 -0.00234
K4 -0.02360 0.05129 0.00261
K5 -0.00419 -0.01093 0.00545
K6 -0.00036 -0.00187 -0.00064
Cr1 0.00597 0.01540 -0.00136
Cr2 0.00085 -0.01147 -0.00045

K4 moved by -0.00501 0.01414 -0.00001
B1 -0.00168 0.00249 -0.00216
B2 -0.00573 0.00708 -0.00279
B3 -0.00856 0.00485 -0.00251
B4 -0.00343 0.00142 0.01222
O1 0.00130 -0.00029 -0.00348
O2 0.00086 0.00747 0.00453
O3 -0.00291 -0.00031 -0.00081
O4 -0.00132 -0.00440 0.00031
O5 0.00582 -0.00506 0.00408
O6 -0.00147 0.00114 -0.00381
O7 0.00235 -0.00185 -0.00086
O8 0.00056 0.00350 0.00082
O9 0.00245 -0.00482 0.00012
O10 -0.00061 0.00708 -0.00286
O11 -0.00806 0.01081 -0.00719
O12 0.00484 0.00533 -0.00051
K1 -0.00254 -0.00409 0.00066
K2 0.00219 0.00016 0.00047
K3 0.00421 0.01448 0.00315
K4 0.02282 -0.05251 -0.00347
K5 0.00168 0.00855 -0.00132
K6 -0.00056 0.00289 -0.00095
Cr1 -0.00864 -0.01573 0.00362
Cr2 -0.00355 0.01183 0.00274

Cr1 moved by 0.01500 0.00000 0.00004
B1 -0.00238 -0.02350 -0.00899
B2 -0.04362 0.00445 -0.03224
B3 -0.04750 0.01668 0.02925
B4 0.00812 -0.02232 0.00697
O1 0.05120 -0.00942 0.02220
O2 0.06127 0.01577 0.00219
O3 0.04604 -0.01458 -0.01770
O4 0.00633 0.00043 0.00791
O5 0.00856 0.00877 0.00800
O6 -0.00713 0.01413 -0.00018
O7 -0.00515 0.00597 -0.00232
O8 0.00180 0.01122 -0.00349
O9 0.00904 -0.00253 -0.00776
O10 0.03162 -0.00256 0.01994
O11 0.06779 0.02222 -0.00394
O12 0.06126 -0.01909 -0.02369
K1 0.00527 0.00586 -0.01185
K2 0.00946 0.00657 0.00936
K3 0.00583 -0.00142 0.00175
K4 0.02145 -0.00046 0.00139
K5 0.00178 -0.00310 0.00261
K6 -0.00041 0.00283 -0.00194
Cr1 -0.29259 -0.01213 0.00334
Cr2 0.00196 -0.00380 -0.00082

Cr1 moved by -0.01500 0.00000 -0.00004
B1 0.00431 0.02183 0.00680
B2 0.04560 -0.00239 0.02977
B3 0.04740 -0.01882 -0.02997
B4 -0.00807 0.02405 -0.00769
O1 -0.05571 -0.00051 -0.02689
O2 -0.05619 -0.02016 0.00249
O3 -0.04810 0.01075 0.01388
O4 -0.00989 0.00132 -0.00987
O5 -0.00111 -0.00722 -0.00430
O6 0.00251 -0.00461 -0.00515
O7 0.00762 -0.00581 0.00068
O8 -0.00208 -0.01025 0.00488
O9 -0.00821 0.00293 0.00872
O10 -0.03135 0.00290 -0.02068
O11 -0.06516 -0.01975 0.00547
O12 -0.05890 0.01988 0.02270
K1 -0.00780 -0.00327 0.01586
K2 -0.00749 -0.00704 -0.00860
K3 -0.00383 0.00169 -0.00083
K4 -0.02235 -0.00050 -0.00266
K5 -0.00438 0.00062 0.00161
K6 -0.00050 -0.00180 0.00037
Cr1 0.28835 0.01201 0.00035
Cr2 -0.00468 0.00416 0.00306

Cr1 moved by -0.00628 0.00000 0.01362
B1 0.00385 0.03160 0.01669
B2 -0.00715 -0.06248 0.02470
B3 0.04955 0.02818 -0.01778
B4 0.00222 -0.02710 0.01268
O1 -0.00939 -0.01504 0.04902
O2 -0.01298 -0.00629 0.04219
O3 -0.03762 0.01219 0.03717
O4 0.00248 0.02008 -0.01395
O5 -0.00059 -0.00819 -0.00807
O6 0.00377 -0.00986 -0.00668
O7 -0.00415 0.01303 -0.00288
O8 0.00287 0.00736 -0.00827
O9 -0.01252 -0.00450 -0.00187
O10 0.00375 -0.00001 0.03769
O11 -0.03741 -0.01177 0.04096
O12 -0.04191 0.02906 0.06217
K1 -0.01482 -0.00440 0.02642
K2 0.00533 0.00388 0.00442
K3 -0.00007 -0.00098 -0.00174
K4 -0.00893 0.00219 0.00424
K5 -0.00315 -0.00045 0.00017
K6 -0.00085 -0.00186 -0.00171
Cr1 0.12228 0.00971 -0.30971
Cr2 -0.00455 -0.00431 0.01415

Cr1 moved by 0.00628 0.00000 -0.01362
B1 -0.00192 -0.03344 -0.01910
B2 0.00896 0.06323 -0.02679
B3 -0.04924 -0.03020 0.01682
B4 -0.00205 0.02883 -0.01348
O1 0.00592 0.00349 -0.05117
O2 0.01928 0.00329 -0.03785
O3 0.03698 -0.01725 -0.04159
O4 -0.00598 -0.01833 0.01201
O5 0.00801 0.00978 0.01178
O6 -0.00842 0.01946 0.00142
O7 0.00661 -0.01295 0.00122
O8 -0.00314 -0.00633 0.00968
O9 0.01337 0.00494 0.00286
O10 -0.00446 0.00056 -0.03872
O11 0.03737 0.01099 -0.03945
O12 0.04266 -0.02519 -0.06109
K1 0.01250 0.00712 -0.02240
K2 -0.00332 -0.00427 -0.00347
K3 0.00207 0.00129 0.00265
K4 0.00781 -0.00317 -0.00585
K5 0.00055 -0.00207 0.00403
K6 -0.00007 0.00289 0.00015
Cr1 -0.12532 -0.00733 0.31033
Cr2 0.00183 0.00465 -0.01197

Cr1 moved by 0.00501 -0.01414 0.00001
B1 0.00367 -0.05086 -0.01901
B2 -0.01051 -0.06005 0.04435
B3 -0.03453 -0.08266 -0.02868
B4 0.01031 -0.02699 0.01616
O1 0.01287 -0.05151 0.01321
O2 0.01085 -0.03839 0.00246
O3 0.03043 -0.04339 -0.01508
O4 -0.00068 0.02414 -0.00611
O5 0.00645 0.02078 0.01181
O6 -0.00835 0.02847 0.00115
O7 -0.00192 0.01381 -0.00478
O8 -0.00185 0.01501 -0.00255
O9 0.00856 0.03008 0.00851
O10 0.01309 -0.03378 0.01051
O11 0.01307 -0.03939 -0.00213
O12 0.02821 -0.06201 -0.02149
K1 -0.00137 0.01356 0.00075
K2 0.00015 0.00386 -0.00321
K3 0.00476 -0.00866 0.00312
K4 0.00760 0.01532 -0.00138
K5 0.00171 -0.01316 0.00159
K6 -0.00088 -0.01020 0.00084
Cr1 -0.08766 0.39099 -0.00413
Cr2 -0.00398 -0.03498 -0.00592

Cr1 moved by -0.00501 0.01414 -0.00001
B1 -0.00159 0.04883 0.01651
B2 0.01166 0.06123 -0.04558
B3 0.03550 0.08213 0.02897
B4 -0.01024 0.02867 -0.01717
O1 -0.01665 0.04068 -0.01611
O2 -0.00457 0.03548 0.00181
O3 -0.03058 0.03794 0.00984
O4 -0.00279 -0.02244 0.00413
O5 0.00099 -0.01918 -0.00805
O6 0.00369 -0.01892 -0.00644
O7 0.00441 -0.01364 0.00317
O8 0.00157 -0.01394 0.00395
O9 -0.00776 -0.02962 -0.00754
O10 -0.01322 0.03404 -0.01117
O11 -0.01227 0.03994 0.00379
O12 -0.02809 0.06771 0.02427
K1 -0.00126 -0.01110 0.00352
K2 0.00189 -0.00416 0.00413
K3 -0.00268 0.00895 -0.00218
K4 -0.00857 -0.01636 -0.00020
K5 -0.00436 0.01069 0.00265
K6 -0.00003 0.01124 -0.00242
Cr1 0.08367 -0.39348 0.00201
Cr2 0.00127 0.03530 0.00812
```

### The stretched cell

Its vectors, as rows in Å, are:

```
 6.1215   0.0000   0.0002
-2.8329   0.0000   6.1356
 3.0607  -8.6416   0.0001
```

It returned this stress in GPa, positive in tension:

```
0.6836  0.0000  0.0037
0.0000  0.6992  0.0000
0.0037  0.0000  0.6915
```

So its pressure is -0.6922 GPa from the relaxed cell's 0.0008, at a volume +1.20% from it. The largest force left on an atom is 5.4 meV/Å. Its displaced cells returned these forces in eV/Å, with the shifts in Å:

```
at rest
B1 0.00068 -0.00063 -0.00112
B2 0.00068 0.00063 -0.00112
B3 0.00028 -0.00098 -0.00064
B4 0.00029 0.00098 -0.00063
O1 -0.00261 -0.00413 -0.00224
O2 0.00380 -0.00092 0.00184
O3 -0.00147 -0.00114 -0.00068
O4 -0.00147 0.00115 -0.00067
O5 0.00380 0.00092 0.00184
O6 -0.00261 0.00413 -0.00225
O7 0.00107 -0.00044 -0.00096
O8 -0.00021 0.00056 0.00093
O9 0.00042 0.00016 0.00049
O10 0.00044 -0.00016 0.00049
O11 -0.00021 -0.00055 0.00093
O12 0.00106 0.00044 -0.00097
K1 -0.00097 0.00083 0.00171
K2 0.00083 -0.00027 0.00038
K3 0.00083 0.00027 0.00038
K4 -0.00041 -0.00044 -0.00078
K5 -0.00097 -0.00083 0.00171
K6 -0.00042 0.00044 -0.00078
Cr1 -0.00141 -0.00023 0.00107
Cr2 -0.00141 0.00023 0.00108

B1 moved by 0.01500 0.00000 0.00000
B1 -0.51244 0.06376 -0.13512
B2 -0.00451 0.00376 -0.00699
B3 0.00302 -0.00181 -0.00063
B4 0.00190 -0.00216 -0.00142
O1 -0.00332 -0.00374 -0.00233
O2 0.00523 0.00088 0.00419
O3 0.08493 0.00955 -0.00012
O4 0.00232 -0.00126 0.00505
O5 0.21135 0.04006 0.10381
O6 0.21116 -0.11213 0.03658
O7 0.00452 0.00204 0.00253
O8 0.00329 -0.00201 0.00255
O9 0.00230 0.00020 0.00174
O10 0.00064 0.00058 0.00149
O11 -0.00164 0.00039 0.00155
O12 0.00184 -0.00137 -0.00364
K1 -0.00153 0.00168 0.00146
K2 0.02773 0.00264 -0.00101
K3 0.00553 0.00116 0.01527
K4 -0.00002 -0.00305 0.00050
K5 -0.00323 -0.00112 0.00322
K6 0.01096 0.00311 -0.00302
Cr1 -0.00338 -0.00423 0.00302
Cr2 -0.04663 0.00305 -0.02869

B1 moved by -0.01500 0.00000 0.00000
B1 0.51317 -0.04043 0.14428
B2 0.00597 -0.00243 0.00476
B3 -0.00247 -0.00016 -0.00066
B4 -0.00132 0.00415 0.00015
O1 -0.00195 -0.00458 -0.00204
O2 0.00231 -0.00282 -0.00062
O3 -0.08843 -0.01552 -0.00305
O4 -0.00527 0.00358 -0.00630
O5 -0.21518 -0.04475 -0.11391
O6 -0.20388 0.10554 -0.03709
O7 -0.00238 -0.00289 -0.00444
O8 -0.00367 0.00309 -0.00068
O9 -0.00145 0.00011 -0.00077
O10 0.00019 -0.00096 -0.00053
O11 0.00122 -0.00147 0.00031
O12 0.00024 0.00229 0.00173
K1 -0.00043 -0.00001 0.00195
K2 -0.02582 -0.00290 0.00165
K3 -0.00393 -0.00065 -0.01457
K4 -0.00080 0.00218 -0.00206
K5 0.00130 -0.00055 0.00020
K6 -0.01180 -0.00240 0.00148
Cr1 0.00085 0.00387 -0.00082
Cr2 0.04355 -0.00228 0.03103

B1 moved by -0.00629 0.00000 0.01362
B1 0.08981 -0.19598 -0.35082
B2 -0.00243 -0.00938 0.01439
B3 0.00055 0.00487 0.00112
B4 -0.00078 0.00763 -0.00268
O1 -0.00169 -0.00169 -0.00713
O2 0.00599 0.00066 -0.00480
O3 -0.03392 0.11208 0.11904
O4 0.00213 0.00526 -0.00979
O5 0.01858 0.02288 0.12267
O6 -0.06198 0.02704 0.06965
O7 0.00101 -0.00671 -0.00050
O8 0.00178 -0.00442 0.00153
O9 -0.00029 -0.00453 -0.00208
O10 0.00339 -0.00619 0.00267
O11 -0.00006 -0.00533 -0.00087
O12 0.00058 -0.00278 -0.00190
K1 -0.00047 0.00120 0.00034
K2 -0.00887 -0.00520 -0.00412
K3 0.00831 -0.00319 0.01163
K4 0.00000 -0.00028 0.00066
K5 -0.00073 -0.00188 0.00264
K6 -0.00314 0.00004 -0.00207
Cr1 -0.00697 0.01568 0.01491
Cr2 -0.01079 0.05022 0.02551

B1 moved by 0.00629 0.00000 -0.01362
B1 -0.08668 0.19175 0.34852
B2 0.00384 0.01097 -0.01671
B3 0.00004 -0.00683 -0.00241
B4 0.00134 -0.00563 0.00143
O1 -0.00357 -0.00672 0.00266
O2 0.00164 -0.00266 0.00851
O3 0.03235 -0.11107 -0.12103
O4 -0.00512 -0.00290 0.00855
O5 -0.01302 -0.02174 -0.11897
O6 0.05562 -0.01797 -0.07366
O7 0.00115 0.00582 -0.00145
O8 -0.00219 0.00551 0.00028
O9 0.00114 0.00485 0.00303
O10 -0.00253 0.00586 -0.00166
O11 -0.00039 0.00423 0.00277
O12 0.00152 0.00365 0.00001
K1 -0.00146 0.00051 0.00310
K2 0.01067 0.00471 0.00493
K3 -0.00653 0.00369 -0.01082
K4 -0.00083 -0.00059 -0.00223
K5 -0.00120 0.00015 0.00076
K6 0.00231 0.00079 0.00048
Cr1 0.00423 -0.01573 -0.01303
Cr2 0.00768 -0.05067 -0.02307

B1 moved by 0.00501 -0.01414 0.00000
B1 -0.23418 0.69613 0.12001
B2 0.00183 0.02615 -0.01228
B3 -0.00205 -0.01970 -0.00519
B4 0.00516 -0.02103 0.00519
O1 -0.00648 -0.01118 0.00756
O2 -0.00079 -0.00929 0.00995
O3 0.01420 -0.31965 -0.11052
O4 -0.00232 -0.01612 0.01292
O5 0.02789 -0.08865 -0.00729
O6 0.18630 -0.21575 0.04350
O7 0.00158 0.01710 -0.00018
O8 -0.00208 0.01305 0.00069
O9 0.00597 0.01560 0.00962
O10 -0.00668 0.01756 -0.00597
O11 0.00043 0.01278 0.00453
O12 0.00058 0.01511 0.00265
K1 -0.00476 -0.01055 0.00518
K2 0.00681 0.00992 0.00312
K3 0.00134 0.01001 0.00598
K4 -0.00008 -0.00436 -0.00142
K5 -0.00255 -0.00753 0.00630
K6 0.00308 -0.00472 -0.00046
Cr1 0.01892 -0.04245 -0.02269
Cr2 -0.01211 -0.06240 -0.07121

B1 moved by -0.00501 0.01414 0.00000
B1 0.20667 -0.70813 -0.14453
B2 -0.00050 -0.02500 0.01008
B3 0.00262 0.01774 0.00392
B4 -0.00453 0.02304 -0.00652
O1 0.00130 0.00293 -0.01206
O2 0.00839 0.00747 -0.00633
O3 -0.01371 0.34794 0.12502
O4 -0.00058 0.01838 -0.01420
O5 -0.01850 0.09172 0.01285
O6 -0.16810 0.20360 -0.04247
O7 0.00057 -0.01798 -0.00167
O8 0.00166 -0.01203 0.00118
O9 -0.00512 -0.01529 -0.00861
O10 0.00760 -0.01799 0.00692
O11 -0.00084 -0.01385 -0.00268
O12 0.00148 -0.01415 -0.00453
K1 0.00287 0.01231 -0.00180
K2 -0.00530 -0.01059 -0.00239
K3 0.00031 -0.00947 -0.00524
K4 -0.00075 0.00349 -0.00017
K5 0.00058 0.00588 -0.00284
K6 -0.00380 0.00559 -0.00111
Cr1 -0.02159 0.04226 0.02523
Cr2 0.00929 0.06215 0.07195

B3 moved by 0.01500 0.00000 0.00000
B1 0.00342 0.00282 0.00042
B2 0.00228 0.00521 -0.00156
B3 -0.55563 -0.09306 0.10419
B4 -0.00233 -0.00369 0.00800
O1 0.00199 -0.00971 -0.00364
O2 0.00590 -0.00156 -0.00043
O3 0.00247 -0.00629 -0.00515
O4 -0.00191 -0.00048 0.00124
O5 0.00210 -0.00143 0.00024
O6 -0.00259 0.00270 -0.00238
O7 -0.00098 0.00093 -0.00311
O8 -0.00278 0.00192 -0.00134
O9 0.08932 0.05135 0.02438
O10 0.00352 0.00190 -0.00588
O11 0.19819 -0.06738 -0.09874
O12 0.26283 0.09434 -0.04403
K1 0.00127 0.00109 -0.01038
K2 0.00066 0.00101 0.00004
K3 -0.00001 -0.00065 0.00014
K4 0.01350 -0.00457 0.00166
K5 0.02187 -0.00591 0.00236
K6 -0.00117 0.00452 -0.00619
Cr1 -0.04810 0.01896 0.03403
Cr2 0.00616 0.00799 0.00611

B3 moved by -0.01500 0.00000 0.00000
B1 -0.00207 -0.00408 -0.00267
B2 -0.00094 -0.00393 -0.00072
B3 0.57324 0.11800 -0.09955
B4 0.00283 0.00563 -0.00924
O1 -0.00723 0.00148 -0.00081
O2 0.00166 -0.00033 0.00414
O3 -0.00539 0.00401 0.00379
O4 -0.00098 0.00272 -0.00260
O5 0.00549 0.00328 0.00346
O6 -0.00260 0.00559 -0.00204
O7 0.00317 -0.00183 0.00130
O8 0.00242 -0.00086 0.00304
O9 -0.08985 -0.05311 -0.02437
O10 -0.00266 -0.00216 0.00688
O11 -0.19044 0.05849 0.08996
O12 -0.28448 -0.11085 0.04761
K1 -0.00315 0.00053 0.01374
K2 0.00099 -0.00155 0.00072
K3 0.00170 0.00121 0.00060
K4 -0.01431 0.00345 -0.00315
K5 -0.02400 0.00452 0.00098
K6 0.00026 -0.00363 0.00466
Cr1 0.04559 -0.01915 -0.03178
Cr2 -0.00926 -0.00742 -0.00397

B3 moved by -0.00629 0.00000 0.01362
B1 -0.00045 0.00232 0.00001
B2 -0.00071 0.00461 -0.00333
B3 0.32369 -0.10895 -0.41480
B4 0.00922 -0.00456 0.00382
O1 -0.00568 -0.00574 0.00115
O2 -0.00021 -0.00681 0.00538
O3 -0.00426 -0.00363 -0.00029
O4 -0.00295 -0.00418 -0.00138
O5 0.00493 -0.00089 0.00017
O6 -0.00250 0.00282 -0.00274
O7 -0.00045 0.00131 -0.00687
O8 -0.00195 0.00243 -0.00315
O9 -0.01487 0.07738 0.10368
O10 -0.00560 0.00254 0.00014
O11 -0.16384 0.07527 0.19186
O12 -0.15210 -0.06095 0.10437
K1 -0.00800 -0.00323 0.02042
K2 0.00097 0.00023 0.00111
K3 0.00011 0.00394 -0.00040
K4 -0.00641 -0.00072 -0.00379
K5 -0.01110 -0.00225 -0.00302
K6 -0.00474 -0.01046 0.01015
Cr1 0.04540 0.02926 -0.01683
Cr2 0.00151 0.01027 0.01435

B3 moved by 0.00629 0.00000 -0.01362
B1 0.00182 -0.00357 -0.00224
B2 0.00206 -0.00335 0.00108
B3 -0.33444 0.12634 0.43099
B4 -0.00859 0.00646 -0.00511
O1 0.00048 -0.00251 -0.00561
O2 0.00781 0.00494 -0.00169
O3 0.00134 0.00134 -0.00112
O4 0.00004 0.00646 0.00007
O5 0.00263 0.00270 0.00353
O6 -0.00271 0.00545 -0.00171
O7 0.00243 -0.00226 0.00490
O8 0.00161 -0.00134 0.00510
O9 0.01611 -0.07737 -0.10431
O10 0.00651 -0.00278 0.00082
O11 0.18155 -0.09096 -0.20524
O12 0.14693 0.05706 -0.10702
K1 0.00599 0.00467 -0.01688
K2 0.00068 -0.00077 -0.00034
K3 0.00156 -0.00337 0.00115
K4 0.00550 -0.00019 0.00221
K5 0.00924 0.00060 0.00643
K6 0.00397 0.01167 -0.01195
Cr1 -0.04834 -0.02959 0.01938
Cr2 -0.00419 -0.00963 -0.01245

B3 moved by 0.00501 -0.01414 0.00000
B1 0.00237 -0.01790 -0.00631
B2 -0.00177 -0.01881 0.00424
B3 -0.09785 0.63904 0.20132
B4 -0.00496 0.02089 -0.00547
O1 0.00091 0.01037 -0.00589
O2 0.00914 0.01272 -0.00150
O3 -0.00279 0.01600 0.00594
O4 0.00250 0.01803 -0.00427
O5 0.00278 0.00987 0.00661
O6 -0.00325 0.01669 0.00379
O7 0.00262 -0.01350 0.00777
O8 0.00453 -0.01242 0.00520
O9 -0.00999 -0.30405 -0.07973
O10 0.00641 -0.00838 0.00883
O11 0.13914 -0.15214 -0.09975
O12 -0.01265 -0.10564 0.00705
K1 -0.00036 0.00342 -0.00081
K2 0.00061 -0.00531 0.00043
K3 0.00488 -0.01240 0.00106
K4 0.00719 -0.00635 0.00341
K5 0.00867 0.00613 0.00520
K6 -0.00432 0.00239 0.00526
Cr1 -0.03341 -0.08012 -0.02718
Cr2 -0.02039 -0.01852 -0.03521

B3 moved by -0.00501 0.01414 0.00000
B1 -0.00101 0.01668 0.00409
B2 0.00310 0.02009 -0.00650
B3 0.08013 -0.66233 -0.20288
B4 0.00554 -0.01901 0.00427
O1 -0.00605 -0.01868 0.00144
O2 -0.00156 -0.01465 0.00523
O3 -0.00013 -0.01837 -0.00730
O4 -0.00540 -0.01574 0.00289
O5 0.00477 -0.00803 -0.00295
O6 -0.00189 -0.00841 -0.00810
O7 -0.00053 0.01268 -0.00974
O8 -0.00496 0.01359 -0.00343
O9 0.01889 0.33139 0.09360
O10 -0.00553 0.00806 -0.00790
O11 -0.12883 0.14477 0.09001
O12 0.01488 0.10774 -0.00910
K1 -0.00155 -0.00176 0.00415
K2 0.00104 0.00481 0.00034
K3 -0.00326 0.01310 -0.00030
K4 -0.00785 0.00541 -0.00493
K5 -0.01080 -0.00790 -0.00183
K6 0.00353 -0.00157 -0.00691
Cr1 0.02989 0.07892 0.02848
Cr2 0.01758 0.01921 0.03738

O1 moved by 0.01500 0.00000 0.00000
B1 -0.00003 0.00322 -0.00042
B2 0.20217 0.10743 0.02808
B3 0.00493 -0.00302 -0.00190
B4 0.00030 0.00028 -0.00053
O1 -0.34032 -0.16547 -0.10899
O2 0.08648 0.02438 0.07255
O3 -0.00430 -0.00236 -0.01115
O4 -0.00614 0.03894 -0.00565
O5 0.00506 -0.00192 0.00276
O6 -0.00147 0.00286 -0.00446
O7 0.00127 0.00096 -0.00131
O8 -0.00038 0.00199 0.00138
O9 0.00142 -0.00041 0.00113
O10 0.00040 -0.00237 0.00800
O11 -0.00623 0.00337 -0.00430
O12 0.00181 -0.00586 0.00080
K1 -0.00046 0.00084 0.00218
K2 0.00176 -0.00020 -0.00030
K3 0.00402 -0.00357 -0.00101
K4 0.00460 0.00491 0.00033
K5 -0.00032 -0.00215 0.00149
K6 -0.00073 -0.00037 -0.00117
Cr1 0.05254 0.00296 0.01654
Cr2 -0.00639 -0.00441 0.00596

O1 moved by -0.01500 0.00000 0.00000
B1 0.00135 -0.00455 -0.00186
B2 -0.21289 -0.12121 -0.03403
B3 -0.00430 0.00110 0.00062
B4 0.00029 0.00172 -0.00076
O1 0.34740 0.17262 0.11119
O2 -0.08088 -0.02732 -0.07114
O3 0.00128 0.00010 0.00988
O4 0.00377 -0.03630 0.00415
O5 0.00258 0.00374 0.00094
O6 -0.00377 0.00540 -0.00007
O7 0.00088 -0.00183 -0.00063
O8 -0.00006 -0.00086 0.00050
O9 -0.00056 0.00069 -0.00014
O10 0.00055 0.00200 -0.00691
O11 0.00576 -0.00442 0.00612
O12 0.00040 0.00674 -0.00277
K1 -0.00150 0.00083 0.00126
K2 -0.00011 -0.00032 0.00107
K3 -0.00198 0.00372 0.00162
K4 -0.00457 -0.00532 -0.00187
K5 -0.00162 0.00048 0.00192
K6 -0.00011 0.00127 -0.00039
Cr1 -0.05542 -0.00310 -0.01500
Cr2 0.00351 0.00483 -0.00371

O1 moved by -0.00629 0.00000 0.01362
B1 0.00085 -0.01165 -0.00638
B2 -0.05226 -0.01721 0.07286
B3 -0.00293 0.00293 0.00267
B4 0.00013 0.00704 -0.00126
O1 0.04076 0.07421 -0.13078
O2 0.02272 -0.00054 -0.01933
O3 -0.00497 0.00590 0.02529
O4 -0.01021 -0.03967 -0.01538
O5 0.00660 0.00342 0.00327
O6 -0.00508 0.00620 0.00037
O7 0.00211 -0.00315 0.00007
O8 -0.00085 -0.00227 0.00152
O9 -0.00099 -0.00301 -0.00110
O10 0.00867 -0.00854 0.01102
O11 -0.00115 -0.00771 0.00169
O12 0.00155 0.00158 -0.00933
K1 0.00129 -0.00193 -0.00167
K2 0.00146 -0.00593 0.01269
K3 -0.00238 0.00336 0.00373
K4 -0.00326 -0.00360 0.00159
K5 -0.00152 0.00050 0.00221
K6 -0.00032 0.00192 -0.00140
Cr1 -0.00298 -0.00691 0.05161
Cr2 0.00275 0.00507 -0.00396

O1 moved by 0.00629 0.00000 -0.01362
B1 0.00053 0.01061 0.00413
B2 0.05485 0.01948 -0.07531
B3 0.00351 -0.00494 -0.00397
B4 0.00044 -0.00513 0.00001
O1 -0.04760 -0.08535 0.12872
O2 -0.01435 -0.00111 0.02368
O3 0.00206 -0.00830 -0.02729
O4 0.00763 0.04215 0.01349
O5 0.00096 -0.00166 0.00035
O6 -0.00013 0.00201 -0.00488
O7 0.00004 0.00234 -0.00201
O8 0.00042 0.00342 0.00032
O9 0.00184 0.00338 0.00209
O10 -0.00791 0.00831 -0.01012
O11 0.00074 0.00667 0.00017
O12 0.00061 -0.00072 0.00745
K1 -0.00326 0.00359 0.00513
K2 0.00045 0.00513 -0.01102
K3 0.00420 -0.00300 -0.00297
K4 0.00260 0.00282 -0.00307
K5 -0.00041 -0.00219 0.00119
K6 -0.00051 -0.00105 -0.00018
Cr1 -0.00105 0.00827 -0.05216
Cr2 -0.00565 -0.00472 0.00624

O1 moved by 0.00501 -0.01414 0.00000
B1 0.00006 -0.00658 -0.00368
B2 -0.03478 -0.13548 -0.01517
B3 0.00705 0.01471 0.00305
B4 -0.00109 0.01377 -0.00259
O1 0.04444 0.23950 -0.04686
O2 0.00461 0.03112 0.00908
O3 -0.00354 0.01015 -0.00422
O4 -0.05012 -0.07269 0.01776
O5 0.00435 0.00117 0.00528
O6 -0.00343 0.00456 -0.00135
O7 0.00091 -0.00916 0.00166
O8 0.00049 -0.00691 0.00277
O9 -0.00309 -0.01329 -0.00375
O10 0.00523 -0.00847 0.01222
O11 -0.00237 -0.00824 0.00171
O12 0.00587 -0.01990 0.00634
K1 -0.00209 0.00151 0.00479
K2 0.00115 -0.00673 0.00590
K3 0.00592 -0.00776 -0.00127
K4 -0.00339 -0.00488 -0.00090
K5 -0.00184 0.00436 0.00300
K6 -0.00057 0.00368 -0.00135
Cr1 0.02101 -0.04314 0.01654
Cr2 0.00522 0.01871 -0.00897

O1 moved by -0.00501 0.01414 0.00000
B1 0.00132 0.00522 0.00142
B2 0.03158 0.13462 0.01196
B3 -0.00658 -0.01671 -0.00434
B4 0.00163 -0.01181 0.00132
O1 -0.04437 -0.24623 0.04534
O2 0.00397 -0.03283 -0.00476
O3 0.00063 -0.01242 0.00295
O4 0.04598 0.07382 -0.01871
O5 0.00321 0.00075 -0.00157
O6 -0.00179 0.00376 -0.00313
O7 0.00122 0.00825 -0.00356
O8 -0.00090 0.00803 -0.00091
O9 0.00395 0.01364 0.00476
O10 -0.00444 0.00810 -0.01138
O11 0.00199 0.00720 0.00009
O12 -0.00398 0.02130 -0.00851
K1 0.00012 0.00024 -0.00135
K2 0.00049 0.00628 -0.00511
K3 -0.00365 0.00772 0.00182
K4 0.00260 0.00402 -0.00066
K5 -0.00010 -0.00602 0.00041
K6 -0.00026 -0.00283 -0.00022
Cr1 -0.02456 0.04421 -0.01694
Cr2 -0.00807 -0.01831 0.01106

O2 moved by 0.01500 0.00000 0.00000
B1 0.00215 0.00476 0.00195
B2 0.21948 -0.05368 0.12178
B3 0.00244 -0.00590 -0.00408
B4 -0.00141 0.00052 -0.00015
O1 0.08203 0.02567 0.05787
O2 -0.36877 0.01940 -0.20184
O3 0.00818 -0.00311 -0.00746
O4 -0.00846 -0.02483 0.02155
O5 0.00182 0.00222 -0.00114
O6 -0.00137 0.00429 0.00141
O7 0.00103 -0.00068 -0.00047
O8 0.00009 -0.00070 0.00046
O9 -0.00108 0.00481 0.00174
O10 -0.00420 -0.00167 -0.00221
O11 0.00416 0.01004 0.00096
O12 -0.00499 0.00196 0.00170
K1 -0.00026 0.00150 0.00166
K2 0.00204 0.00023 0.00117
K3 0.00715 0.00573 -0.00157
K4 -0.00013 -0.00184 -0.00223
K5 -0.00177 -0.00059 0.00180
K6 0.00007 -0.00200 -0.00144
Cr1 0.05866 0.01260 0.01019
Cr2 0.00315 0.00127 -0.00166

O2 moved by -0.01500 0.00000 0.00000
B1 -0.00077 -0.00601 -0.00420
B2 -0.20706 0.04832 -0.11026
B3 -0.00180 0.00394 0.00279
B4 0.00198 0.00143 -0.00112
O1 -0.08533 -0.03294 -0.06026
O2 0.36289 -0.01796 0.19029
O3 -0.01106 0.00089 0.00600
O4 0.00492 0.02734 -0.02310
O5 0.00577 -0.00040 0.00486
O6 -0.00386 0.00396 -0.00595
O7 0.00112 -0.00019 -0.00146
O8 -0.00050 0.00184 0.00140
O9 0.00192 -0.00453 -0.00076
O10 0.00508 0.00132 0.00321
O11 -0.00461 -0.01102 0.00088
O12 0.00704 -0.00116 -0.00361
K1 -0.00166 0.00015 0.00178
K2 -0.00039 -0.00076 -0.00056
K3 -0.00623 -0.00569 0.00254
K4 -0.00099 0.00124 0.00086
K5 -0.00016 -0.00108 0.00160
K6 -0.00091 0.00288 -0.00012
Cr1 -0.05931 -0.01069 -0.00873
Cr2 -0.00605 -0.00085 0.00388

O2 moved by -0.00629 0.00000 0.01362
B1 0.00221 -0.00989 -0.00806
B2 0.01084 -0.02297 0.11661
B3 -0.00268 0.00358 0.00338
B4 -0.00046 0.00628 -0.00319
O1 0.02717 -0.00011 -0.01873
O2 -0.02164 0.07327 -0.15993
O3 -0.01411 -0.00011 0.00634
O4 0.02757 -0.02953 0.00886
O5 0.00191 0.00181 0.00966
O6 -0.00228 0.00705 -0.00196
O7 0.00118 -0.00312 0.00013
O8 -0.00065 -0.00168 0.00361
O9 0.00109 -0.00523 -0.00142
O10 0.00099 -0.00732 0.00593
O11 -0.00476 -0.00949 -0.00428
O12 0.00696 -0.00063 -0.00603
K1 -0.00153 0.00015 -0.00129
K2 0.00359 -0.00136 0.00959
K3 -0.00647 -0.00406 0.00505
K4 -0.00347 0.00138 0.00301
K5 -0.00074 0.00041 0.00325
K6 -0.00112 -0.00059 -0.00173
Cr1 -0.02563 -0.00487 0.03653
Cr2 0.00203 0.00705 -0.00535

O2 moved by 0.00629 0.00000 -0.01362
B1 -0.00093 0.00875 0.00581
B2 -0.00776 0.02363 -0.11904
B3 0.00325 -0.00556 -0.00466
B4 0.00104 -0.00434 0.00192
O1 -0.03311 -0.00840 0.01357
O2 0.02740 -0.07584 0.16625
O3 0.01154 -0.00209 -0.00782
O4 -0.03024 0.03177 -0.01068
O5 0.00571 -0.00004 -0.00598
O6 -0.00289 0.00117 -0.00255
O7 0.00096 0.00226 -0.00207
O8 0.00023 0.00281 -0.00176
O9 -0.00025 0.00555 0.00239
O10 -0.00011 0.00708 -0.00497
O11 0.00433 0.00843 0.00622
O12 -0.00486 0.00152 0.00411
K1 -0.00042 0.00147 0.00470
K2 -0.00229 0.00082 -0.00958
K3 0.00782 0.00440 -0.00427
K4 0.00242 -0.00200 -0.00445
K5 -0.00120 -0.00208 0.00015
K6 0.00030 0.00147 0.00015
Cr1 0.02400 0.00584 -0.03502
Cr2 -0.00494 -0.00661 0.00757

O2 moved by 0.00501 -0.01414 0.00000
B1 -0.00057 -0.00786 -0.00263
B2 0.11539 -0.12130 0.08298
B3 0.00155 0.01125 0.00459
B4 -0.00249 0.01056 -0.00336
O1 0.00038 0.02891 0.00572
O2 -0.13969 0.18544 -0.15329
O3 0.00201 0.01056 0.00037
O4 0.03007 -0.04585 0.05863
O5 0.00437 0.00307 0.00235
O6 -0.00487 0.00536 0.00041
O7 0.00136 -0.00728 0.00114
O8 -0.00004 -0.00734 0.00200
O9 -0.00249 -0.01133 -0.00317
O10 0.00117 -0.00821 0.00655
O11 -0.00846 -0.01235 0.00099
O12 -0.00483 -0.00951 -0.00278
K1 -0.00015 0.00185 0.00188
K2 0.00036 -0.00538 0.00051
K3 -0.00358 -0.00471 0.00170
K4 0.00241 -0.00678 -0.00241
K5 -0.00241 0.00569 0.00278
K6 -0.00002 0.00533 -0.00020
Cr1 0.00261 -0.03781 0.00112
Cr2 0.00792 0.01770 -0.00593

O2 moved by -0.00501 0.01414 0.00000
B1 0.00194 0.00655 0.00038
B2 -0.10686 0.12126 -0.07767
B3 -0.00103 -0.01324 -0.00585
B4 0.00308 -0.00861 0.00209
O1 -0.00677 -0.03734 -0.01063
O2 0.13973 -0.18703 0.14867
O3 -0.00500 -0.01288 -0.00172
O4 -0.03234 0.04731 -0.05848
O5 0.00321 -0.00118 0.00130
O6 -0.00036 0.00294 -0.00485
O7 0.00077 0.00640 -0.00307
O8 -0.00039 0.00847 -0.00014
O9 0.00334 0.01170 0.00415
O10 -0.00027 0.00793 -0.00563
O11 0.00816 0.01129 0.00089
O12 0.00711 0.01055 0.00085
K1 -0.00179 -0.00017 0.00154
K2 0.00133 0.00481 0.00033
K3 0.00525 0.00530 -0.00097
K4 -0.00366 0.00635 0.00116
K5 0.00046 -0.00735 0.00063
K6 -0.00081 -0.00447 -0.00136
Cr1 -0.00443 0.03867 0.00033
Cr2 -0.01066 -0.01724 0.00806

O3 moved by 0.01500 0.00000 0.00000
B1 0.08783 0.01678 0.00317
B2 0.00443 -0.00159 0.00459
B3 0.00420 0.00177 -0.00191
B4 -0.00017 0.00528 -0.00248
O1 -0.00536 -0.00293 -0.00744
O2 0.01332 -0.00126 -0.00768
O3 -0.12728 0.01913 0.00997
O4 -0.00256 0.00249 -0.00274
O5 -0.00268 0.03643 0.03053
O6 -0.00777 -0.04512 -0.01427
O7 0.00221 -0.00254 -0.00122
O8 -0.00167 0.00018 0.00055
O9 -0.00137 -0.00235 -0.00030
O10 0.00674 -0.00903 0.00359
O11 -0.00575 -0.00103 0.00355
O12 -0.00068 -0.00566 -0.00526
K1 0.00135 0.00352 0.00067
K2 -0.00881 -0.00143 0.00031
K3 0.00002 0.00191 -0.00404
K4 -0.00130 -0.00172 -0.00361
K5 -0.00082 -0.00030 0.00117
K6 -0.00227 0.00053 -0.00066
Cr1 0.04144 -0.01180 -0.01621
Cr2 0.00694 -0.00126 0.00970

O3 moved by -0.01500 0.00000 0.00000
B1 -0.08554 -0.01476 -0.00384
B2 -0.00316 0.00295 -0.00689
B3 -0.00367 -0.00384 0.00062
B4 0.00076 -0.00343 0.00125
O1 0.00023 -0.00538 0.00288
O2 -0.00592 -0.00064 0.01169
O3 0.12401 -0.02653 -0.01465
O4 -0.00037 -0.00028 0.00146
O5 0.01070 -0.03452 -0.02697
O6 0.00214 0.05331 0.00996
O7 -0.00009 0.00174 -0.00071
O8 0.00124 0.00101 0.00130
O9 0.00222 0.00273 0.00130
O10 -0.00594 0.00894 -0.00269
O11 0.00536 0.00000 -0.00170
O12 0.00280 0.00667 0.00338
K1 -0.00329 -0.00178 0.00269
K2 0.01079 0.00090 0.00040
K3 0.00170 -0.00137 0.00485
K4 0.00047 0.00083 0.00202
K5 -0.00113 -0.00138 0.00225
K6 0.00145 0.00035 -0.00090
Cr1 -0.04501 0.01295 0.01999
Cr2 -0.00974 0.00155 -0.00771

O3 moved by -0.00629 0.00000 0.01362
B1 -0.03490 0.10481 0.11834
B2 0.00426 0.01292 -0.01029
B3 -0.00546 -0.01006 -0.00157
B4 0.00224 -0.00495 0.00023
O1 -0.01107 -0.00455 0.02212
O2 -0.00649 -0.00399 0.01022
O3 0.06463 -0.20874 -0.18098
O4 -0.00293 -0.00636 0.00565
O5 0.02673 0.03529 0.00917
O6 -0.00514 0.04408 -0.01330
O7 -0.00056 0.00308 -0.00098
O8 -0.00146 0.00431 0.00196
O9 0.00354 0.00749 0.00512
O10 -0.00178 0.00317 -0.00723
O11 0.00459 0.00635 -0.00036
O12 -0.00202 0.01571 0.00654
K1 -0.00315 -0.00502 0.00535
K2 0.00497 0.00188 0.00264
K3 -0.00165 0.00262 -0.00093
K4 -0.00239 -0.00023 -0.00464
K5 -0.00088 -0.00191 0.00262
K6 -0.00001 -0.00069 0.00072
Cr1 -0.03427 0.01185 0.04159
Cr2 0.00318 -0.00707 -0.01198

O3 moved by 0.00629 0.00000 -0.01362
B1 0.03508 -0.10926 -0.12005
B2 -0.00286 -0.01146 0.00810
B3 0.00595 0.00793 0.00028
B4 -0.00164 0.00683 -0.00149
O1 0.00569 -0.00367 -0.02597
O2 0.01380 0.00209 -0.00641
O3 -0.06305 0.20570 0.17486
O4 -0.00003 0.00850 -0.00691
O5 -0.01941 -0.03340 -0.00499
O6 -0.00039 -0.03545 0.00953
O7 0.00272 -0.00389 -0.00095
O8 0.00100 -0.00311 -0.00009
O9 -0.00265 -0.00704 -0.00405
O10 0.00269 -0.00353 0.00815
O11 -0.00492 -0.00735 0.00220
O12 0.00414 -0.01453 -0.00839
K1 0.00131 0.00700 -0.00207
K2 -0.00322 -0.00240 -0.00196
K3 0.00335 -0.00209 0.00178
K4 0.00158 -0.00067 0.00309
K5 -0.00106 0.00024 0.00081
K6 -0.00081 0.00154 -0.00227
Cr1 0.02876 -0.00936 -0.03713
Cr2 -0.00600 0.00738 0.01393

O3 moved by 0.00501 -0.01414 0.00000
B1 0.01557 -0.34881 -0.12957
B2 -0.00034 -0.01663 0.00400
B3 0.00642 0.01882 0.00375
B4 -0.00139 0.01985 -0.00747
O1 -0.00230 0.00788 -0.01085
O2 0.00890 0.01128 -0.00162
O3 -0.06188 0.54107 0.21600
O4 -0.00052 0.01101 -0.00849
O5 -0.02315 -0.02474 -0.03176
O6 0.03179 -0.09959 -0.03280
O7 0.00053 -0.01557 0.00028
O8 0.00279 -0.01227 0.00192
O9 -0.00454 -0.01738 -0.00874
O10 0.01261 -0.01849 0.00874
O11 -0.00093 -0.01462 -0.00455
O12 0.00520 -0.01812 -0.01170
K1 -0.00246 -0.00707 0.00573
K2 -0.00329 -0.01009 -0.00022
K3 -0.00040 -0.00320 -0.00257
K4 -0.00083 -0.00155 -0.00012
K5 -0.00072 0.00480 0.00007
K6 -0.00233 0.00620 -0.00200
Cr1 0.02052 -0.03654 -0.01121
Cr2 0.00077 0.02377 0.02315

O3 moved by -0.00501 0.01414 0.00000
B1 -0.01845 0.31664 0.11122
B2 0.00169 0.01777 -0.00620
B3 -0.00592 -0.02086 -0.00504
B4 0.00194 -0.01789 0.00622
O1 -0.00275 -0.01633 0.00626
O2 -0.00129 -0.01328 0.00516
O3 0.06488 -0.51382 -0.20317
O4 -0.00241 -0.00859 0.00713
O5 0.03049 0.02730 0.03539
O6 -0.03585 0.10493 0.02751
O7 0.00158 0.01469 -0.00221
O8 -0.00321 0.01338 -0.00008
O9 0.00536 0.01779 0.00971
O10 -0.01199 0.01830 -0.00787
O11 0.00058 0.01370 0.00647
O12 -0.00318 0.01929 0.01004
K1 0.00080 0.00932 -0.00266
K2 0.00500 0.00953 0.00093
K3 0.00213 0.00358 0.00340
K4 0.00001 0.00076 -0.00143
K5 -0.00122 -0.00648 0.00333
K6 0.00147 -0.00536 0.00045
Cr1 -0.02627 0.03915 0.01635
Cr2 -0.00340 -0.02350 -0.02091

O7 moved by 0.01500 0.00000 0.00000
B1 0.00410 0.00010 0.00039
B2 0.00147 -0.00009 -0.00128
B3 -0.00179 -0.00343 -0.00321
B4 0.28561 -0.11948 -0.04185
O1 -0.00242 -0.00392 -0.00101
O2 0.00375 -0.00126 0.00196
O3 -0.00032 -0.00021 -0.00195
O4 -0.00324 0.00616 -0.00484
O5 -0.00219 -0.00326 0.00557
O6 -0.00195 0.00908 -0.00142
O7 -0.45799 0.14011 0.11958
O8 0.09701 0.00196 -0.06811
O9 -0.00320 -0.00287 0.00587
O10 0.01427 -0.04766 0.00714
O11 0.00454 0.00360 -0.00267
O12 0.00441 0.00201 0.00194
K1 0.00765 0.01139 0.00500
K2 0.00187 0.00116 0.00040
K3 0.00039 0.00147 0.00033
K4 -0.00083 0.00059 0.00106
K5 -0.00078 -0.00169 0.00548
K6 -0.00063 -0.00275 -0.00329
Cr1 -0.00765 0.00115 -0.00745
Cr2 0.05792 0.00784 -0.01766

O7 moved by -0.01500 0.00000 0.00000
B1 -0.00281 -0.00127 -0.00264
B2 -0.00013 0.00143 -0.00099
B3 0.00236 0.00138 0.00188
B4 -0.26172 0.10398 0.03516
O1 -0.00280 -0.00439 -0.00347
O2 0.00384 -0.00060 0.00175
O3 -0.00262 -0.00214 0.00060
O4 0.00024 -0.00395 0.00355
O5 0.00984 0.00514 -0.00189
O6 -0.00336 -0.00087 -0.00310
O7 0.43573 -0.12312 -0.11314
O8 -0.09485 -0.00112 0.06757
O9 0.00411 0.00318 -0.00474
O10 -0.01375 0.04704 -0.00622
O11 -0.00503 -0.00474 0.00459
O12 -0.00226 -0.00114 -0.00392
K1 -0.01008 -0.01042 -0.00178
K2 -0.00022 -0.00171 0.00037
K3 0.00128 -0.00093 0.00043
K4 0.00003 -0.00146 -0.00262
K5 -0.00117 0.00000 -0.00214
K6 -0.00084 0.00400 0.00186
Cr1 0.00485 -0.00157 0.00964
Cr2 -0.06064 -0.00673 0.01926

O7 moved by -0.00629 0.00000 0.01362
B1 0.00237 -0.00054 0.00017
B2 -0.00209 0.00523 -0.00313
B3 -0.00084 -0.00910 -0.00639
B4 -0.15224 0.06767 0.10251
O1 -0.00300 -0.00683 -0.00187
O2 0.00426 -0.00263 0.00309
O3 -0.00218 -0.00281 -0.00028
O4 -0.00464 -0.00995 0.00673
O5 0.00871 0.00009 -0.00366
O6 -0.00131 0.00857 -0.01022
O7 0.28849 -0.04143 -0.19900
O8 -0.09594 -0.00299 0.03251
O9 0.00279 0.00121 0.01374
O10 0.00687 0.00413 -0.02050
O11 -0.00676 -0.00177 0.00542
O12 0.00233 0.00034 0.00183
K1 -0.00103 -0.00047 0.00336
K2 0.00074 0.00002 0.00089
K3 0.00021 -0.00037 -0.00062
K4 0.00044 -0.00056 -0.00335
K5 -0.00024 0.00290 0.01420
K6 -0.00045 0.00152 0.00286
Cr1 -0.00010 0.00253 0.00216
Cr2 -0.04640 -0.01475 0.05955

O7 moved by 0.00629 0.00000 -0.01362
B1 -0.00106 -0.00077 -0.00243
B2 0.00345 -0.00405 0.00091
B3 0.00142 0.00717 0.00509
B4 0.16009 -0.07081 -0.10276
O1 -0.00221 -0.00139 -0.00263
O2 0.00333 0.00083 0.00057
O3 -0.00076 0.00056 -0.00110
O4 0.00174 0.01245 -0.00809
O5 -0.00115 0.00177 0.00738
O6 -0.00397 -0.00041 0.00577
O7 -0.29713 0.04081 0.19758
O8 0.09817 0.00413 -0.03092
O9 -0.00198 -0.00082 -0.01290
O10 -0.00660 -0.00371 0.02138
O11 0.00623 0.00058 -0.00354
O12 -0.00019 0.00047 -0.00377
K1 -0.00084 0.00222 0.00007
K2 0.00090 -0.00060 -0.00013
K3 0.00145 0.00088 0.00138
K4 -0.00126 -0.00030 0.00175
K5 -0.00169 -0.00419 -0.00946
K6 -0.00059 -0.00049 -0.00438
Cr1 -0.00265 -0.00299 0.00020
Cr2 0.04530 0.01867 -0.05997

O7 moved by 0.00501 -0.01414 0.00000
B1 -0.00052 0.01629 0.00478
B2 -0.00078 0.01561 -0.00531
B3 -0.00171 -0.01532 -0.00396
B4 0.19949 -0.18264 -0.03249
O1 -0.00385 -0.01323 0.00044
O2 0.00401 -0.00779 0.00478
O3 0.00095 -0.01520 -0.00378
O4 -0.00778 -0.01382 0.01089
O5 0.00327 -0.01091 0.00262
O6 -0.00823 -0.01264 -0.00348
O7 -0.28424 0.31240 0.02637
O8 0.04217 0.03291 -0.02640
O9 0.00184 0.01026 0.00939
O10 0.06420 -0.07677 0.01810
O11 -0.00015 0.00573 0.00419
O12 0.00365 0.00566 0.00064
K1 -0.00933 -0.00868 -0.00024
K2 0.00242 0.00652 0.00093
K3 0.00069 0.00293 0.00035
K4 -0.00071 0.00178 0.00121
K5 -0.00040 -0.00682 -0.00154
K6 0.00199 -0.00665 -0.00226
Cr1 -0.00910 0.01243 -0.01767
Cr2 0.00213 -0.05205 0.01242

O7 moved by -0.00501 0.01414 0.00000
B1 0.00183 -0.01760 -0.00710
B2 0.00214 -0.01437 0.00307
B3 0.00228 0.01338 0.00265
B4 -0.17655 0.17365 0.02670
O1 -0.00135 0.00496 -0.00487
O2 0.00358 0.00596 -0.00108
O3 -0.00385 0.01298 0.00246
O4 0.00500 0.01609 -0.01234
O5 0.00434 0.01300 0.00100
O6 0.00317 0.02103 -0.00095
O7 0.26213 -0.30372 -0.02241
O8 -0.04329 -0.03138 0.02867
O9 -0.00102 -0.01008 -0.00839
O10 -0.06144 0.07446 -0.01664
O11 -0.00017 -0.00676 -0.00238
O12 -0.00155 -0.00471 -0.00254
K1 0.00714 0.01021 0.00360
K2 -0.00075 -0.00706 -0.00017
K3 0.00099 -0.00237 0.00041
K4 -0.00013 -0.00273 -0.00276
K5 -0.00154 0.00514 0.00493
K6 -0.00334 0.00785 0.00081
Cr1 0.00624 -0.01295 0.01959
Cr2 -0.00385 0.05504 -0.01228

O8 moved by 0.01500 0.00000 0.00000
B1 0.00413 0.00258 0.00265
B2 -0.00075 0.00180 -0.00160
B3 -0.00234 -0.00694 -0.00380
B4 0.19071 0.07023 -0.09563
O1 -0.00277 -0.00492 -0.00302
O2 0.00409 -0.00099 0.00149
O3 -0.00292 -0.00484 -0.00269
O4 -0.00702 0.00231 0.00200
O5 0.00821 -0.00938 -0.00113
O6 -0.00856 0.00390 -0.00605
O7 0.09570 -0.01166 -0.06242
O8 -0.33895 -0.05961 0.17140
O9 0.00722 0.00147 0.00819
O10 -0.01782 0.01545 -0.01102
O11 0.00090 -0.00103 0.00318
O12 0.00587 -0.00128 -0.00597
K1 -0.00464 0.00188 -0.00016
K2 0.00012 -0.00122 0.00032
K3 0.00034 -0.00033 0.00015
K4 0.00222 0.00144 -0.00027
K5 0.00050 -0.00007 0.00314
K6 0.00390 0.00554 0.00550
Cr1 0.00070 0.00200 0.00535
Cr2 0.06117 -0.00632 -0.00963

O8 moved by -0.01500 0.00000 0.00000
B1 -0.00283 -0.00385 -0.00493
B2 0.00211 -0.00057 -0.00063
B3 0.00286 0.00498 0.00253
B4 -0.19794 -0.07637 0.10508
O1 -0.00245 -0.00334 -0.00148
O2 0.00349 -0.00083 0.00218
O3 -0.00001 0.00255 0.00135
O4 0.00409 -0.00002 -0.00336
O5 -0.00057 0.01136 0.00483
O6 0.00342 0.00428 0.00157
O7 -0.09617 0.01107 0.06280
O8 0.35029 0.06504 -0.18241
O9 -0.00638 -0.00111 -0.00724
O10 0.01911 -0.01512 0.01151
O11 -0.00132 -0.00011 -0.00128
O12 -0.00370 0.00209 0.00393
K1 0.00289 -0.00033 0.00360
K2 0.00152 0.00065 0.00043
K3 0.00132 0.00085 0.00061
K4 -0.00301 -0.00233 -0.00131
K5 -0.00244 -0.00155 0.00019
K6 -0.00437 -0.00432 -0.00666
Cr1 -0.00340 -0.00246 -0.00308
Cr2 -0.06652 0.00943 0.01175

O8 moved by -0.00629 0.00000 0.01362
B1 0.00070 -0.00119 -0.00139
B2 0.00185 0.00341 -0.00248
B3 -0.00064 -0.00337 -0.00436
B4 -0.17582 -0.09813 0.20787
O1 -0.00215 -0.00544 -0.00113
O2 0.00325 -0.00208 0.00447
O3 -0.00120 -0.00071 0.00102
O4 0.00323 -0.00546 -0.00195
O5 0.00202 0.00526 -0.00217
O6 -0.00484 0.00667 -0.00212
O7 -0.10208 0.00901 0.02866
O8 0.31502 0.14020 -0.30645
O9 0.00597 -0.00299 0.00090
O10 -0.00811 -0.05309 0.01895
O11 0.00134 0.00109 0.00719
O12 -0.00420 0.00546 0.00404
K1 0.00184 0.00011 0.00569
K2 0.00167 0.00136 0.00108
K3 0.00139 0.00143 -0.00028
K4 -0.00143 -0.00216 0.00098
K5 -0.00324 -0.00494 0.00623
K6 0.00396 0.00232 0.00267
Cr1 -0.00614 0.00094 -0.01128
Cr2 -0.03239 0.00232 0.04382

O8 moved by 0.00629 0.00000 -0.01362
B1 0.00069 -0.00001 -0.00081
B2 -0.00048 -0.00213 0.00024
B3 0.00116 0.00134 0.00307
B4 0.15869 0.08561 -0.19428
O1 -0.00307 -0.00284 -0.00335
O2 0.00434 0.00022 -0.00079
O3 -0.00174 -0.00164 -0.00241
O4 -0.00620 0.00781 0.00064
O5 0.00562 -0.00350 0.00580
O6 -0.00041 0.00160 -0.00246
O7 0.10151 -0.00994 -0.03039
O8 -0.29537 -0.12417 0.29498
O9 -0.00508 0.00334 0.00015
O10 0.00892 0.05215 -0.01821
O11 -0.00178 -0.00220 -0.00536
O12 0.00641 -0.00463 -0.00603
K1 -0.00376 0.00154 -0.00229
K2 -0.00002 -0.00189 -0.00033
K3 0.00026 -0.00091 0.00103
K4 0.00061 0.00114 -0.00263
K5 0.00160 0.00365 -0.00401
K6 -0.00472 -0.00145 -0.00428
Cr1 0.00334 -0.00133 0.01344
Cr2 0.02951 -0.00179 -0.04175

O8 moved by 0.00501 -0.01414 0.00000
B1 0.00420 0.01377 0.00636
B2 0.00108 0.01399 -0.00583
B3 -0.00190 -0.01641 -0.00425
B4 0.00550 -0.10168 0.02476
O1 -0.00400 -0.01231 -0.00017
O2 0.00510 -0.00841 0.00460
O3 -0.00156 -0.01499 -0.00500
O4 -0.00379 -0.01239 0.00706
O5 0.01503 -0.01770 -0.00377
O6 -0.00094 -0.00489 -0.00919
O7 0.03205 0.02710 -0.01900
O8 -0.05362 0.20628 -0.05013
O9 0.00649 0.01135 0.00865
O10 -0.02974 -0.05420 0.05565
O11 -0.00026 0.00456 0.00315
O12 0.00658 0.00474 -0.00202
K1 -0.00241 -0.00112 0.00110
K2 0.00184 0.00554 0.00099
K3 0.00069 0.00304 -0.00043
K4 0.00012 -0.00150 0.00063
K5 -0.00041 -0.00722 0.00466
K6 -0.00371 -0.00626 -0.00341
Cr1 -0.01074 0.01178 -0.00887
Cr2 0.03443 -0.04307 -0.00556

O8 moved by -0.00501 0.01414 0.00000
B1 -0.00293 -0.01515 -0.00870
B2 0.00029 -0.01281 0.00361
B3 0.00245 0.01451 0.00298
B4 -0.00577 0.10435 -0.02569
O1 -0.00121 0.00410 -0.00432
O2 0.00251 0.00661 -0.00094
O3 -0.00137 0.01285 0.00369
O4 0.00088 0.01481 -0.00851
O5 -0.00775 0.01990 0.00767
O6 -0.00429 0.01328 0.00489
O7 -0.02908 -0.02857 0.01674
O8 0.05920 -0.21048 0.05161
O9 -0.00566 -0.01123 -0.00776
O10 0.03000 0.05347 -0.05379
O11 -0.00014 -0.00563 -0.00135
O12 -0.00448 -0.00383 0.00010
K1 0.00068 0.00251 0.00237
K2 -0.00020 -0.00611 -0.00024
K3 0.00098 -0.00249 0.00121
K4 -0.00095 0.00018 -0.00245
K5 -0.00151 0.00561 -0.00129
K6 0.00292 0.00719 0.00188
Cr1 0.00795 -0.01241 0.01108
Cr2 -0.04252 0.04932 0.00721

O9 moved by 0.01500 0.00000 0.00000
B1 0.00257 -0.00590 -0.00105
B2 0.00091 -0.00708 0.00227
B3 0.09044 0.04661 0.02393
B4 0.00342 0.00627 -0.00591
O1 -0.00161 0.00000 -0.00335
O2 0.00231 0.00167 0.00188
O3 -0.00326 0.00352 0.00191
O4 0.00491 0.01206 -0.00019
O5 -0.00087 0.00334 0.00030
O6 -0.00268 0.00935 0.00692
O7 -0.00264 -0.00329 -0.00008
O8 0.00666 -0.00355 0.01028
O9 -0.12179 -0.09016 -0.05316
O10 0.00020 -0.00353 0.00370
O11 -0.01880 -0.02538 -0.01685
O12 0.01514 0.06173 0.01292
K1 -0.00151 -0.00027 0.00466
K2 0.00054 -0.00092 0.00037
K3 0.00415 -0.00478 0.00087
K4 -0.00275 0.00079 -0.00030
K5 -0.01212 0.00138 0.00149
K6 0.00079 0.00103 0.00061
Cr1 0.00709 -0.00557 -0.00941
Cr2 0.02891 0.00270 0.01819

O9 moved by -0.01500 0.00000 0.00000
B1 -0.00118 0.00453 -0.00121
B2 0.00046 0.00822 -0.00445
B3 -0.08874 -0.04711 -0.02466
B4 -0.00276 -0.00421 0.00457
O1 -0.00359 -0.00818 -0.00115
O2 0.00530 -0.00344 0.00178
O3 0.00033 -0.00571 -0.00325
O4 -0.00777 -0.00955 -0.00113
O5 0.00841 -0.00148 0.00337
O6 -0.00253 -0.00097 -0.01128
O7 0.00467 0.00234 -0.00196
O8 -0.00695 0.00452 -0.00818
O9 0.12109 0.08817 0.05195
O10 0.00068 0.00317 -0.00265
O11 0.01813 0.02490 0.01895
O12 -0.01288 -0.06162 -0.01485
K1 -0.00043 0.00193 -0.00126
K2 0.00111 0.00036 0.00038
K3 -0.00253 0.00550 -0.00014
K4 0.00192 -0.00168 -0.00124
K5 0.01035 -0.00299 0.00190
K6 -0.00161 -0.00010 -0.00223
Cr1 -0.01004 0.00490 0.01151
Cr2 -0.03142 -0.00148 -0.01480

O9 moved by -0.00629 0.00000 0.01362
B1 0.00102 -0.00688 -0.00322
B2 0.00149 -0.00273 0.00006
B3 -0.01548 0.07043 0.10400
B4 -0.00686 0.00896 -0.00143
O1 -0.00245 -0.00152 -0.00311
O2 0.00555 0.00196 0.00045
O3 -0.00145 0.00562 0.00253
O4 -0.00129 0.00360 -0.00729
O5 0.00329 0.00671 0.00684
O6 0.00422 0.01102 0.00772
O7 0.00751 -0.00621 0.01436
O8 0.00393 -0.00322 0.00059
O9 0.00290 -0.13661 -0.15663
O10 0.00344 -0.00514 0.00311
O11 -0.00265 0.06581 0.02232
O12 0.00144 -0.01044 -0.02486
K1 0.00087 0.00317 -0.00204
K2 0.00084 -0.00066 -0.00013
K3 -0.00038 0.00108 0.00238
K4 0.00068 -0.00127 0.00094
K5 0.00264 -0.00032 0.00440
K6 0.00112 0.00275 -0.00677
Cr1 -0.01261 -0.00838 -0.00065
Cr2 0.00223 0.00227 0.03640

O9 moved by 0.00629 0.00000 -0.01362
B1 0.00032 0.00549 0.00091
B2 -0.00015 0.00392 -0.00230
B3 0.01538 -0.07248 -0.10406
B4 0.00732 -0.00686 0.00021
O1 -0.00277 -0.00669 -0.00137
O2 0.00203 -0.00375 0.00326
O3 -0.00150 -0.00777 -0.00381
O4 -0.00168 -0.00132 0.00585
O5 0.00432 -0.00474 -0.00309
O6 -0.00938 -0.00260 -0.01205
O7 -0.00518 0.00515 -0.01593
O8 -0.00438 0.00425 0.00111
O9 -0.00348 0.13637 0.15490
O10 -0.00253 0.00475 -0.00206
O11 0.00233 -0.06793 -0.02040
O12 0.00105 0.01211 0.02307
K1 -0.00280 -0.00147 0.00546
K2 0.00082 0.00009 0.00089
K3 0.00207 -0.00059 -0.00163
K4 -0.00151 0.00035 -0.00248
K5 -0.00452 -0.00128 -0.00104
K6 -0.00185 -0.00181 0.00478
Cr1 0.00989 0.00771 0.00261
Cr2 -0.00380 -0.00089 -0.03284

O9 moved by 0.00501 -0.01414 0.00000
B1 0.00123 0.01313 0.00376
B2 0.00148 0.01566 -0.00594
B3 -0.02332 -0.33388 -0.10208
B4 0.00326 -0.00628 0.00130
O1 -0.00178 -0.01608 0.00097
O2 -0.00111 -0.01318 0.00544
O3 0.00034 -0.01639 -0.00629
O4 -0.00780 -0.01072 -0.00091
O5 0.00087 -0.00587 -0.00675
O6 -0.00467 -0.00178 -0.00893
O7 0.00267 0.00986 -0.00043
O8 0.00085 0.01011 0.00672
O9 0.04878 0.48054 0.17100
O10 -0.00283 0.00203 -0.00508
O11 0.00820 -0.06863 -0.05390
O12 -0.03929 -0.03881 -0.01291
K1 -0.00088 0.00140 0.00198
K2 0.00101 0.00407 0.00066
K3 0.00603 -0.01163 0.00135
K4 -0.00115 0.00489 -0.00277
K5 -0.00303 -0.00987 0.00072
K6 0.00005 -0.00627 0.00110
Cr1 0.00411 0.02864 0.00453
Cr2 0.00696 -0.03093 0.00644

O9 moved by -0.00501 0.01414 0.00000
B1 0.00006 -0.01424 -0.00598
B2 -0.00012 -0.01426 0.00365
B3 0.01567 0.30516 0.08827
B4 -0.00263 0.00802 -0.00251
O1 -0.00348 0.00776 -0.00540
O2 0.00869 0.01126 -0.00172
O3 -0.00326 0.01400 0.00487
O4 0.00490 0.01285 -0.00037
O5 0.00680 0.00767 0.01054
O6 -0.00050 0.00989 0.00439
O7 -0.00060 -0.01063 -0.00159
O8 -0.00126 -0.00890 -0.00489
O9 -0.03855 -0.45346 -0.15537
O10 0.00364 -0.00222 0.00598
O11 -0.00829 0.06604 0.05403
O12 0.04062 0.03959 0.01089
K1 -0.00106 0.00020 0.00145
K2 0.00065 -0.00458 0.00010
K3 -0.00504 0.01360 -0.00078
K4 0.00029 -0.00579 0.00118
K5 0.00113 0.00818 0.00266
K6 -0.00089 0.00714 -0.00268
Cr1 -0.00681 -0.02898 -0.00241
Cr2 -0.00995 0.03171 -0.00432

K1 moved by 0.01500 0.00000 0.00000
B1 0.00014 0.00325 -0.00082
B2 -0.00158 -0.00021 -0.00190
B3 0.00247 -0.00084 -0.00733
B4 0.02329 0.00335 -0.00121
O1 -0.00207 -0.00279 0.00048
O2 0.00449 -0.00154 0.00155
O3 0.00084 0.00137 -0.00204
O4 -0.00131 0.00135 -0.00050
O5 0.00299 -0.00032 0.00172
O6 -0.00196 0.00297 -0.00256
O7 0.01021 0.01176 0.00311
O8 -0.00409 0.00090 0.00226
O9 -0.00011 -0.00013 0.00228
O10 -0.01090 0.00164 -0.00076
O11 0.00128 -0.00050 -0.00105
O12 0.00125 0.00096 -0.00004
K1 -0.04191 -0.01819 0.00472
K2 0.00452 -0.00685 0.00157
K3 0.00093 0.00061 0.00045
K4 0.00784 0.00151 0.00758
K5 -0.00081 -0.00084 0.00370
K6 -0.00240 -0.00197 -0.00152
Cr1 0.00517 0.00210 -0.01006
Cr2 0.00170 0.00241 0.00034

K1 moved by -0.01500 0.00000 0.00000
B1 0.00123 -0.00445 -0.00140
B2 0.00295 0.00151 -0.00032
B3 -0.00195 -0.00114 0.00604
B4 -0.02257 -0.00107 0.00003
O1 -0.00311 -0.00550 -0.00501
O2 0.00309 -0.00030 0.00212
O3 -0.00380 -0.00373 0.00072
O4 -0.00163 0.00093 -0.00084
O5 0.00460 0.00215 0.00195
O6 -0.00326 0.00528 -0.00194
O7 -0.00751 -0.01201 -0.00486
O8 0.00344 0.00029 -0.00044
O9 0.00097 0.00045 -0.00127
O10 0.01157 -0.00191 0.00172
O11 -0.00166 -0.00062 0.00292
O12 0.00086 -0.00011 -0.00182
K1 0.03971 0.01911 -0.00163
K2 -0.00288 0.00621 -0.00079
K3 0.00074 -0.00007 0.00030
K4 -0.00876 -0.00247 -0.00939
K5 -0.00113 -0.00081 -0.00029
K6 0.00160 0.00282 -0.00006
Cr1 -0.00796 -0.00264 0.01244
Cr2 -0.00453 -0.00189 0.00181

K1 moved by -0.00629 0.00000 0.01362
B1 0.00068 -0.00568 -0.00273
B2 0.00300 0.00487 0.00079
B3 -0.01158 -0.00245 0.01571
B4 -0.00874 0.00324 -0.00479
O1 -0.00239 -0.00750 -0.00664
O2 0.00346 -0.00083 -0.00105
O3 -0.00343 -0.00675 0.00328
O4 -0.00202 -0.00032 -0.00008
O5 0.00422 0.00245 0.00348
O6 -0.00308 0.00593 -0.00170
O7 0.00042 -0.00250 0.00043
O8 -0.00035 0.00044 0.00355
O9 0.00331 0.00093 -0.00277
O10 0.00497 -0.00179 0.00370
O11 0.00032 0.00198 0.00814
O12 0.00447 -0.00395 0.01139
K1 0.01944 0.01209 -0.05730
K2 0.00024 0.00124 -0.00261
K3 0.00087 -0.00001 0.00096
K4 0.00437 0.00056 0.00335
K5 0.00078 -0.00074 0.00385
K6 -0.00036 0.00498 -0.00164
Cr1 -0.01624 -0.00468 0.02295
Cr2 -0.00235 -0.00151 -0.00025

K1 moved by 0.00629 0.00000 -0.01362
B1 0.00066 0.00442 0.00048
B2 -0.00164 -0.00368 -0.00302
B3 0.01217 0.00064 -0.01709
B4 0.00922 -0.00123 0.00356
O1 -0.00279 -0.00075 0.00207
O2 0.00416 -0.00097 0.00475
O3 0.00035 0.00412 -0.00445
O4 -0.00091 0.00265 -0.00130
O5 0.00337 -0.00060 0.00020
O6 -0.00214 0.00233 -0.00279
O7 0.00169 0.00158 -0.00236
O8 -0.00009 0.00068 -0.00173
O9 -0.00252 -0.00071 0.00373
O10 -0.00409 0.00144 -0.00262
O11 -0.00111 -0.00276 -0.00500
O12 -0.00229 0.00519 -0.01472
K1 -0.02055 -0.01065 0.06056
K2 0.00135 -0.00171 0.00337
K3 0.00080 0.00055 -0.00020
K4 -0.00515 -0.00146 -0.00482
K5 -0.00272 -0.00090 -0.00045
K6 -0.00044 -0.00411 0.00001
Cr1 0.01314 0.00400 -0.02069
Cr2 -0.00047 0.00193 0.00249

K1 moved by 0.00501 -0.01414 0.00000
B1 -0.00033 -0.01107 -0.00171
B2 -0.00033 -0.00627 -0.00259
B3 0.00075 0.00150 0.00112
B4 0.00294 0.01044 -0.00457
O1 -0.00243 -0.00310 0.00153
O2 0.00338 -0.00036 0.00214
O3 -0.00332 -0.00963 0.00410
O4 -0.00091 0.00668 -0.00149
O5 0.00374 0.00696 0.00320
O6 -0.00362 0.00938 -0.00153
O7 -0.00609 -0.00948 -0.00295
O8 -0.00262 -0.00140 0.00160
O9 0.00127 0.00106 -0.00084
O10 -0.00125 -0.00933 0.00153
O11 0.00098 -0.00720 -0.00381
O12 0.00033 -0.00511 0.00265
K1 0.00299 0.04683 -0.00125
K2 0.00850 -0.00973 0.00225
K3 0.00115 -0.00205 0.00070
K4 -0.00027 0.00426 -0.00026
K5 -0.00093 -0.00224 0.00244
K6 0.00169 -0.01084 -0.00485
Cr1 -0.00356 0.01082 0.00157
Cr2 -0.00208 -0.01012 0.00101

K1 moved by -0.00501 0.01414 0.00000
B1 0.00163 0.00978 -0.00046
B2 0.00172 0.00753 0.00029
B3 -0.00020 -0.00359 -0.00237
B4 -0.00254 -0.00854 0.00333
O1 -0.00277 -0.00528 -0.00604
O2 0.00419 -0.00151 0.00155
O3 0.00013 0.00683 -0.00516
O4 -0.00203 -0.00438 0.00016
O5 0.00382 -0.00509 0.00048
O6 -0.00157 -0.00111 -0.00296
O7 0.00855 0.00876 0.00110
O8 0.00198 0.00277 0.00018
O9 -0.00044 -0.00068 0.00184
O10 0.00214 0.00899 -0.00054
O11 -0.00140 0.00609 0.00578
O12 0.00180 0.00592 -0.00457
K1 -0.00491 -0.04481 0.00401
K2 -0.00660 0.00897 -0.00143
K3 0.00051 0.00260 0.00006
K4 -0.00050 -0.00511 -0.00126
K5 -0.00101 0.00057 0.00095
K6 -0.00256 0.01194 0.00341
Cr1 0.00079 -0.01113 0.00052
Cr2 -0.00074 0.01049 0.00114

K2 moved by 0.01500 0.00000 0.00000
B1 0.02734 0.00226 0.00053
B2 0.00543 -0.00048 0.00920
B3 0.00012 -0.00082 -0.00055
B4 -0.00056 0.00557 -0.00181
O1 -0.00167 -0.00418 -0.00126
O2 0.00499 0.00002 0.00569
O3 -0.01143 -0.00025 -0.00071
O4 -0.00233 0.00008 -0.00382
O5 0.01091 -0.00640 -0.00306
O6 0.00020 0.00802 -0.00443
O7 0.00210 -0.00174 -0.00058
O8 -0.00091 -0.00077 0.00153
O9 0.00013 -0.00013 0.00037
O10 0.00382 0.00466 0.00070
O11 -0.00070 -0.00053 0.00132
O12 0.00063 0.00043 -0.00185
K1 0.00274 -0.00581 0.00279
K2 -0.04802 -0.00489 -0.00761
K3 0.00072 0.00010 -0.00536
K4 0.00053 0.00124 -0.00418
K5 -0.00088 -0.00052 0.00179
K6 -0.00300 -0.00174 -0.00036
Cr1 0.00654 0.00353 0.00963
Cr2 0.00331 0.00236 0.00202

K2 moved by -0.01500 0.00000 0.00000
B1 -0.02621 -0.00385 -0.00267
B2 -0.00403 0.00178 -0.01152
B3 0.00045 -0.00116 -0.00072
B4 0.00114 -0.00367 0.00058
O1 -0.00354 -0.00414 -0.00323
O2 0.00257 -0.00186 -0.00190
O3 0.00817 -0.00210 -0.00068
O4 -0.00065 0.00217 0.00247
O5 -0.00246 0.00771 0.00652
O6 -0.00581 -0.00001 0.00005
O7 0.00002 0.00089 -0.00136
O8 0.00049 0.00190 0.00031
O9 0.00071 0.00045 0.00062
O10 -0.00286 -0.00471 0.00032
O11 0.00029 -0.00057 0.00053
O12 0.00151 0.00044 -0.00009
K1 -0.00466 0.00758 0.00060
K2 0.04977 0.00509 0.00825
K3 0.00095 0.00045 0.00612
K4 -0.00138 -0.00212 0.00259
K5 -0.00107 -0.00113 0.00163
K6 0.00214 0.00269 -0.00122
Cr1 -0.00940 -0.00387 -0.00731
Cr2 -0.00613 -0.00196 0.00011

K2 moved by -0.00629 0.00000 0.01362
B1 -0.01179 -0.00501 -0.00690
B2 0.01220 0.00170 0.01201
B3 0.00004 -0.00121 -0.00009
B4 0.00043 -0.00026 -0.00099
O1 -0.00375 -0.00951 0.00842
O2 0.00424 -0.00113 0.01062
O3 0.00254 -0.00099 0.00165
O4 -0.00515 0.00015 -0.00263
O5 -0.00069 0.00571 0.00762
O6 -0.00515 0.00130 0.00151
O7 0.00065 -0.00040 -0.00062
O8 0.00003 0.00051 0.00134
O9 0.00053 0.00002 0.00002
O10 -0.00051 -0.00128 0.00263
O11 -0.00020 -0.00128 0.00002
O12 0.00120 0.00043 -0.00162
K1 -0.00142 0.00222 -0.00125
K2 0.01409 0.00756 -0.05271
K3 -0.00433 0.00029 0.01221
K4 -0.00412 -0.00250 0.00526
K5 -0.00095 -0.00067 0.00228
K6 0.00103 -0.00143 -0.00317
Cr1 0.00342 0.00442 0.00535
Cr2 -0.00235 0.00137 -0.00098

K2 moved by 0.00629 0.00000 -0.01362
B1 0.01307 0.00371 0.00460
B2 -0.01092 -0.00046 -0.01425
B3 0.00052 -0.00076 -0.00119
B4 0.00014 0.00216 -0.00024
O1 -0.00173 0.00152 -0.01389
O2 0.00368 -0.00071 -0.00610
O3 -0.00559 -0.00129 -0.00293
O4 0.00222 0.00217 0.00118
O5 0.00864 -0.00410 -0.00400
O6 -0.00025 0.00680 -0.00597
O7 0.00149 -0.00046 -0.00132
O8 -0.00045 0.00061 0.00048
O9 0.00029 0.00032 0.00094
O10 0.00137 0.00093 -0.00164
O11 -0.00020 0.00016 0.00185
O12 0.00092 0.00045 -0.00031
K1 -0.00046 -0.00062 0.00466
K2 -0.01248 -0.00788 0.05382
K3 0.00600 0.00013 -0.01145
K4 0.00333 0.00171 -0.00681
K5 -0.00100 -0.00099 0.00113
K6 -0.00186 0.00239 0.00156
Cr1 -0.00627 -0.00489 -0.00334
Cr2 -0.00046 -0.00090 0.00319

K2 moved by 0.00501 -0.01414 0.00000
B1 0.00710 0.00975 0.00335
B2 0.00313 0.00970 -0.00082
B3 -0.00098 -0.00641 -0.00168
B4 -0.00083 -0.00991 0.00237
O1 -0.00234 -0.01069 0.00377
O2 0.00371 -0.00585 0.00398
O3 -0.00370 -0.01024 -0.00239
O4 -0.00022 -0.00319 0.00142
O5 0.01175 -0.00853 -0.00177
O6 -0.00512 -0.00111 -0.00126
O7 0.00005 0.00542 -0.00178
O8 0.00044 0.00625 -0.00015
O9 0.00092 0.00459 0.00111
O10 -0.00309 -0.00915 -0.00077
O11 -0.00091 0.00243 0.00200
O12 0.00205 0.00270 -0.00138
K1 0.00630 -0.00847 0.00335
K2 -0.01124 0.05367 -0.00801
K3 0.00063 0.00183 -0.00155
K4 -0.00156 -0.00058 -0.00021
K5 -0.00062 -0.00316 0.00159
K6 0.00070 -0.01462 0.00226
Cr1 -0.00493 0.00290 -0.00311
Cr2 -0.00123 -0.00732 -0.00034

K2 moved by -0.00501 0.01414 0.00000
B1 -0.00555 -0.01095 -0.00560
B2 -0.00174 -0.00842 -0.00138
B3 0.00154 0.00445 0.00041
B4 0.00149 0.01189 -0.00361
O1 -0.00285 0.00237 -0.00831
O2 0.00384 0.00404 -0.00039
O3 0.00066 0.00798 0.00105
O4 -0.00275 0.00539 -0.00280
O5 -0.00347 0.01000 0.00525
O6 -0.00026 0.00925 -0.00319
O7 0.00205 -0.00633 -0.00014
O8 -0.00085 -0.00513 0.00200
O9 -0.00009 -0.00429 -0.00015
O10 0.00437 0.00951 0.00184
O11 0.00053 -0.00351 -0.00017
O12 0.00008 -0.00180 -0.00054
K1 -0.00848 0.01034 0.00000
K2 0.01201 -0.05419 0.00896
K3 0.00104 -0.00124 0.00227
K4 0.00074 -0.00035 -0.00135
K5 -0.00132 0.00152 0.00182
K6 -0.00151 0.01511 -0.00372
Cr1 0.00210 -0.00351 0.00524
Cr2 -0.00157 0.00788 0.00248

K4 moved by 0.01500 0.00000 0.00000
B1 0.00105 -0.00086 -0.00050
B2 0.01202 0.00018 0.00111
B3 0.01421 -0.00394 -0.00084
B4 -0.00037 -0.00294 -0.00578
O1 0.00149 0.00042 -0.00335
O2 0.00438 -0.00411 -0.00130
O3 -0.00235 -0.00099 -0.00325
O4 -0.00332 -0.00018 -0.00110
O5 0.00429 0.00116 0.00130
O6 -0.00292 0.00408 -0.00228
O7 0.00062 -0.00029 -0.00023
O8 0.00239 0.00094 0.00103
O9 -0.00192 0.00006 0.00061
O10 0.00163 -0.00009 0.00275
O11 0.00372 -0.00538 0.00743
O12 0.00152 0.00339 -0.00089
K1 0.00737 0.00368 0.01090
K2 0.00180 0.00129 -0.00327
K3 -0.00172 0.00240 0.00079
K4 -0.05777 -0.00027 -0.00591
K5 -0.00299 0.00211 0.00083
K6 -0.00050 0.00055 -0.00052
Cr1 0.01871 -0.00093 0.00176
Cr2 -0.00135 -0.00028 0.00068

K4 moved by -0.01500 0.00000 0.00000
B1 0.00028 -0.00043 -0.00177
B2 -0.01073 0.00094 -0.00340
B3 -0.01361 0.00216 -0.00057
B4 0.00106 0.00489 0.00447
O1 -0.00768 -0.00919 -0.00113
O2 0.00352 0.00201 0.00480
O3 -0.00059 -0.00125 0.00194
O4 0.00040 0.00253 -0.00026
O5 0.00331 0.00067 0.00241
O6 -0.00230 0.00419 -0.00221
O7 0.00148 -0.00059 -0.00171
O8 -0.00284 0.00022 0.00086
O9 0.00275 0.00019 0.00036
O10 -0.00077 -0.00024 -0.00163
O11 -0.00455 0.00459 -0.00596
O12 0.00131 -0.00218 -0.00114
K1 -0.00924 -0.00195 -0.00725
K2 -0.00012 -0.00183 0.00405
K3 0.00342 -0.00177 -0.00001
K4 0.05723 -0.00061 0.00511
K5 0.00101 -0.00382 0.00260
K6 -0.00033 0.00034 -0.00105
Cr1 -0.02156 0.00044 -0.00001
Cr2 -0.00145 0.00071 0.00150

K4 moved by -0.00629 0.00000 0.01362
B1 0.00168 0.00047 0.00059
B2 -0.00612 0.00184 -0.00429
B3 -0.00332 -0.00297 -0.00259
B4 -0.00435 0.01039 0.01039
O1 -0.00360 -0.00572 0.00100
O2 0.00237 0.00143 0.00612
O3 -0.00365 -0.00273 -0.00465
O4 -0.00058 0.00048 0.00106
O5 0.00299 0.00159 0.00087
O6 -0.00283 0.00374 -0.00300
O7 0.00293 -0.00185 -0.00305
O8 -0.00087 -0.00090 0.00298
O9 0.00183 0.00225 0.00236
O10 0.00114 0.00122 -0.00542
O11 0.00351 -0.00293 0.00413
O12 -0.00120 -0.00133 0.00151
K1 0.00324 0.00189 0.00550
K2 -0.00267 -0.00260 0.00654
K3 0.00230 0.00218 -0.00196
K4 0.01854 -0.00449 -0.02577
K5 -0.00080 -0.00582 0.00097
K6 -0.00014 0.00044 0.00003
Cr1 -0.00793 0.00114 0.00700
Cr2 -0.00243 0.00229 -0.00034

K4 moved by 0.00629 0.00000 -0.01362
B1 -0.00033 -0.00175 -0.00285
B2 0.00750 -0.00056 0.00203
B3 0.00398 0.00096 0.00128
B4 0.00490 -0.00810 -0.01146
O1 -0.00176 -0.00263 -0.00551
O2 0.00553 -0.00357 -0.00260
O3 0.00072 0.00046 0.00326
O4 -0.00236 0.00179 -0.00239
O5 0.00460 0.00026 0.00284
O6 -0.00239 0.00453 -0.00149
O7 -0.00078 0.00091 0.00113
O8 0.00039 0.00204 -0.00100
O9 -0.00099 -0.00191 -0.00136
O10 -0.00043 -0.00146 0.00678
O11 -0.00406 0.00189 -0.00231
O12 0.00355 0.00231 -0.00346
K1 -0.00521 -0.00023 -0.00217
K2 0.00428 0.00197 -0.00577
K3 -0.00063 -0.00155 0.00275
K4 -0.01965 0.00343 0.02365
K5 -0.00116 0.00415 0.00249
K6 -0.00069 0.00045 -0.00159
Cr1 0.00539 -0.00158 -0.00474
Cr2 -0.00039 -0.00181 0.00246

K4 moved by 0.00501 -0.01414 0.00000
B1 0.00328 -0.00373 0.00009
B2 0.00716 -0.00556 0.00040
B3 0.00861 -0.00656 0.00126
B4 0.00389 0.00027 -0.01195
O1 -0.00591 -0.00869 -0.00151
O2 0.00562 -0.00822 -0.00040
O3 -0.00056 -0.00186 -0.00123
O4 -0.00201 0.00642 -0.00192
O5 0.00166 0.00672 -0.00051
O6 -0.00349 0.00763 -0.00107
O7 -0.00004 0.00154 -0.00103
O8 -0.00113 -0.00057 0.00198
O9 -0.00150 0.00507 0.00085
O10 0.00137 -0.00699 0.00383
O11 0.00556 -0.01042 0.00703
O12 -0.00207 -0.00475 -0.00134
K1 -0.00010 0.00577 0.00280
K2 -0.00044 -0.00040 0.00060
K3 -0.00217 -0.01331 -0.00248
K4 -0.01970 0.04606 0.00175
K5 -0.00385 -0.01036 0.00505
K6 -0.00035 -0.00192 -0.00065
Cr1 0.00534 0.01520 -0.00123
Cr2 0.00087 -0.01133 -0.00033

K4 moved by -0.00501 0.01414 0.00000
B1 -0.00191 0.00253 -0.00229
B2 -0.00564 0.00684 -0.00272
B3 -0.00823 0.00456 -0.00269
B4 -0.00330 0.00165 0.01090
O1 0.00066 0.00041 -0.00298
O2 0.00243 0.00593 0.00381
O3 -0.00237 -0.00049 -0.00015
O4 -0.00094 -0.00417 0.00059
O5 0.00592 -0.00487 0.00413
O6 -0.00174 0.00062 -0.00341
O7 0.00218 -0.00239 -0.00091
O8 0.00067 0.00213 0.00014
O9 0.00239 -0.00474 0.00016
O10 -0.00050 0.00675 -0.00285
O11 -0.00649 0.00965 -0.00564
O12 0.00422 0.00564 -0.00058
K1 -0.00190 -0.00415 0.00056
K2 0.00210 -0.00009 0.00014
K3 0.00373 0.01355 0.00315
K4 0.01903 -0.04717 -0.00263
K5 0.00199 0.00885 -0.00172
K6 -0.00049 0.00280 -0.00092
Cr1 -0.00811 -0.01560 0.00338
Cr2 -0.00367 0.01179 0.00253

Cr1 moved by 0.01500 0.00000 0.00000
B1 -0.00132 -0.02287 -0.00827
B2 -0.04428 0.00544 -0.03223
B3 -0.04672 0.01580 0.02929
B4 0.00791 -0.02189 0.00600
O1 0.05144 -0.00937 0.02195
O2 0.06156 0.01479 0.00224
O3 0.04240 -0.01153 -0.01631
O4 0.00687 0.00038 0.00823
O5 0.00839 0.00918 0.00781
O6 -0.00756 0.01290 0.00010
O7 -0.00519 0.00549 -0.00242
O8 0.00186 0.01117 -0.00334
O9 0.00899 -0.00259 -0.00794
O10 0.03032 -0.00153 0.01695
O11 0.06508 0.01927 -0.00359
O12 0.06027 -0.01694 -0.02374
K1 0.00563 0.00550 -0.01154
K2 0.00877 0.00622 0.00933
K3 0.00555 -0.00126 0.00153
K4 0.01972 -0.00042 0.00132
K5 0.00214 -0.00263 0.00211
K6 -0.00037 0.00283 -0.00188
Cr1 -0.28353 -0.01430 0.00495
Cr2 0.00207 -0.00365 -0.00058

Cr1 moved by -0.01500 0.00000 0.00000
B1 0.00290 0.02160 0.00602
B2 0.04590 -0.00379 0.02974
B3 0.04697 -0.01816 -0.03070
B4 -0.00751 0.02386 -0.00740
O1 -0.05652 0.00072 -0.02575
O2 -0.05641 -0.01954 0.00245
O3 -0.04405 0.00744 0.01317
O4 -0.00982 0.00188 -0.00959
O5 -0.00081 -0.00727 -0.00411
O6 0.00234 -0.00471 -0.00457
O7 0.00731 -0.00635 0.00055
O8 -0.00225 -0.01011 0.00521
O9 -0.00814 0.00293 0.00892
O10 -0.03000 0.00191 -0.01754
O11 -0.06261 -0.01704 0.00565
O12 -0.05829 0.01867 0.02249
K1 -0.00750 -0.00377 0.01475
K2 -0.00717 -0.00688 -0.00871
K3 -0.00389 0.00173 -0.00075
K4 -0.02054 -0.00041 -0.00261
K5 -0.00408 0.00101 0.00131
K6 -0.00046 -0.00195 0.00032
Cr1 0.27951 0.01414 -0.00159
Cr2 -0.00489 0.00411 0.00273

Cr1 moved by -0.00629 0.00000 0.01362
B1 0.00341 0.03229 0.01653
B2 -0.00748 -0.06107 0.02368
B3 0.04984 0.02915 -0.01771
B4 0.00161 -0.02601 0.01196
O1 -0.01035 -0.01402 0.04771
O2 -0.01292 -0.00620 0.04194
O3 -0.03461 0.00868 0.03594
O4 0.00295 0.01985 -0.01371
O5 -0.00066 -0.00833 -0.00826
O6 0.00384 -0.01075 -0.00625
O7 -0.00408 0.01225 -0.00292
O8 0.00279 0.00707 -0.00786
O9 -0.01266 -0.00536 -0.00197
O10 0.00210 0.00086 0.03392
O11 -0.03654 -0.01076 0.04122
O12 -0.04145 0.02777 0.06222
K1 -0.01380 -0.00514 0.02423
K2 0.00517 0.00371 0.00452
K3 -0.00029 -0.00079 -0.00177
K4 -0.00815 0.00208 0.00462
K5 -0.00295 0.00011 -0.00014
K6 -0.00081 -0.00181 -0.00189
Cr1 0.11941 0.01013 -0.30039
Cr2 -0.00437 -0.00369 0.01440

Cr1 moved by 0.00629 0.00000 -0.01362
B1 -0.00185 -0.03374 -0.01901
B2 0.00894 0.06147 -0.02585
B3 -0.04918 -0.03138 0.01606
B4 -0.00107 0.02797 -0.01344
O1 0.00624 0.00384 -0.04929
O2 0.01934 0.00286 -0.03762
O3 0.03452 -0.01418 -0.03996
O4 -0.00586 -0.01761 0.01238
O5 0.00822 0.01026 0.01198
O6 -0.00909 0.01903 0.00185
O7 0.00619 -0.01318 0.00103
O8 -0.00315 -0.00595 0.00974
O9 0.01352 0.00574 0.00299
O10 -0.00257 -0.00033 -0.03469
O11 0.03639 0.00986 -0.03926
O12 0.04180 -0.02287 -0.06120
K1 0.01213 0.00700 -0.02100
K2 -0.00353 -0.00428 -0.00371
K3 0.00194 0.00130 0.00254
K4 0.00712 -0.00292 -0.00622
K5 0.00100 -0.00177 0.00355
K6 -0.00003 0.00269 0.00034
Cr1 -0.12257 -0.00796 0.30109
Cr2 0.00155 0.00413 -0.01231

Cr1 moved by 0.00501 -0.01414 0.00000
B1 0.00397 -0.04924 -0.01821
B2 -0.01216 -0.06124 0.04254
B3 -0.03297 -0.08063 -0.02904
B4 0.01004 -0.02811 0.01507
O1 0.01303 -0.05123 0.01359
O2 0.01196 -0.03799 0.00260
O3 0.02615 -0.03968 -0.01280
O4 0.00003 0.02496 -0.00582
O5 0.00633 0.02084 0.01143
O6 -0.00864 0.02711 0.00163
O7 -0.00230 0.01379 -0.00487
O8 -0.00161 0.01547 -0.00264
O9 0.00820 0.02984 0.00831
O10 0.01199 -0.03238 0.00798
O11 0.01423 -0.03725 -0.00176
O12 0.02664 -0.05880 -0.02071
K1 -0.00102 0.01253 0.00082
K2 0.00001 0.00392 -0.00304
K3 0.00448 -0.00858 0.00290
K4 0.00692 0.01517 -0.00125
K5 0.00207 -0.01243 0.00101
K6 -0.00086 -0.01015 0.00076
Cr1 -0.08257 0.37908 -0.00327
Cr2 -0.00390 -0.03501 -0.00525

Cr1 moved by -0.00501 0.01414 0.00000
B1 -0.00226 0.04762 0.01565
B2 0.01294 0.06200 -0.04383
B3 0.03425 0.07979 0.02864
B4 -0.00963 0.03004 -0.01677
O1 -0.01731 0.04151 -0.01547
O2 -0.00550 0.03479 0.00167
O3 -0.02609 0.03408 0.00830
O4 -0.00290 -0.02276 0.00446
O5 0.00126 -0.01890 -0.00766
O6 0.00337 -0.01887 -0.00607
O7 0.00444 -0.01463 0.00303
O8 0.00123 -0.01432 0.00452
O9 -0.00739 -0.02944 -0.00732
O10 -0.01210 0.03279 -0.00863
O11 -0.01357 0.03767 0.00390
O12 -0.02672 0.06512 0.02314
K1 -0.00094 -0.01093 0.00264
K2 0.00166 -0.00440 0.00382
K3 -0.00275 0.00907 -0.00210
K4 -0.00780 -0.01608 -0.00033
K5 -0.00407 0.01083 0.00243
K6 0.00004 0.01104 -0.00232
Cr1 0.07874 -0.38146 0.00094
Cr2 0.00109 0.03542 0.00736
```

### The modes' shifts

Each relaxed mode's eigenvector was applied to the two cells' dynamical matrices, which gives its frequency in each to first order and keeps the modes paired. The bulk modulus from the two cells is 1.4001/0.02400 = 58.3 GPa. For the highest mode the slope is (1414.51 − 1406.95)/1.4001 = 5.40 cm⁻¹ per GPa, and its Grüneisen parameter, the modulus times the slope over the frequency, is 58.3 × 5.40/1411.1 = 0.22. An error bar is half the difference between the slopes from squeezing and from stretching, so it holds both the noise and the curvature.

| cm⁻¹ | Symmetry | Squeezed | Stretched | Slope (cm⁻¹ per GPa) | Grüneisen parameter | Kinetic energy and motion |
| --- | --- | --- | --- | --- | --- | --- |
| 60.35 | A′ | 65.62 | 55.99 | 6.88 ± 0.58 | 6.65 | K 68%, O 25% |
| 69.00 | A″ | 71.61 | 66.93 | 3.35 ± 0.34 | 2.83 | K 62%, O 27% |
| 85.17 | A′ | 88.45 | 82.13 | 4.52 ± 0.13 | 3.09 | K 82% |
| 97.75 | A″ | 100.78 | 95.36 | 3.88 ± 0.41 | 2.31 | K 68%, O 21% |
| 104.62 | A″ | 108.07 | 101.83 | 4.46 ± 0.43 | 2.49 | O 58%, K 31% |
| 105.12 | A′ | 108.73 | 102.00 | 4.81 ± 0.31 | 2.67 | K 61%, O 31% |
| 111.00 | A″ | 114.00 | 108.35 | 4.03 ± 0.21 | 2.12 | K 57%, O 33% |
| 128.82 | A″ | 132.13 | 125.60 | 4.66 ± 0.01 | 2.11 | K 83% |
| 135.15 | A′ | 138.76 | 131.69 | 5.05 ± 0.07 | 2.18 | K 90% |
| 143.98 | A″ | 147.95 | 140.19 | 5.55 ± 0.07 | 2.25 | K 74% |
| 145.22 | A′ | 149.24 | 142.04 | 5.14 ± 0.55 | 2.07 | K 57%, O 42% |
| 147.19 | A″ | 149.52 | 145.15 | 3.12 ± 0.18 | 1.24 | K 84% |
| 153.65 | A′ | 156.85 | 150.65 | 4.43 ± 0.10 | 1.68 | K 62%, O 33% |
| 155.94 | A″ | 158.33 | 153.60 | 3.38 ± 0.01 | 1.26 | K 71%, O 20% |
| 159.40 | A′ | 162.55 | 156.46 | 4.35 ± 0.11 | 1.59 | K 84% |
| 170.30 | A″ | 172.25 | 168.40 | 2.75 ± 0.02 | 0.94 | K 76% |
| 178.35 | A′ | 181.45 | 175.27 | 4.42 ± 0.05 | 1.44 | K 72%, O 23% |
| 183.50 | A″ | 187.36 | 179.93 | 5.30 ± 0.16 | 1.69 | K 58%, O 34% |
| 187.37 | A′ | 192.56 | 182.47 | 7.21 ± 0.13 | 2.25 | K 63%, O 32% |
| 192.31 | A″ | 195.60 | 189.19 | 4.58 ± 0.08 | 1.39 | K 45%, O 45% |
| 199.44 | A′ | 203.47 | 195.45 | 5.73 ± 0.04 | 1.68 | K 61%, O 21% |
| 206.88 | A″ | 211.12 | 202.96 | 5.82 ± 0.17 | 1.64 | K 62%, O 27% |
| 207.25 | A′ | 210.94 | 203.69 | 5.18 ± 0.03 | 1.46 | K 49%, O 31%, Cr 16% |
| 213.22 | A′ | 218.00 | 208.65 | 6.67 ± 0.07 | 1.83 | O 60%, K 27%; shifts BO₃ groups |
| 223.87 | A″ | 228.35 | 219.48 | 6.34 ± 0.01 | 1.65 | K 42%, O 39%, Cr 16% |
| 245.54 | A′ | 248.86 | 242.51 | 4.54 ± 0.17 | 1.08 | O 72% |
| 250.41 | A″ | 253.88 | 247.44 | 4.60 ± 0.30 | 1.07 | O 86%; turns BO₃ groups |
| 255.02 | A′ | 258.05 | 252.19 | 4.19 ± 0.10 | 0.96 | O 76% |
| 269.49 | A″ | 273.75 | 265.49 | 5.90 ± 0.12 | 1.28 | O 76%; shifts BO₃ groups |
| 281.59 | A″ | 285.68 | 277.67 | 5.72 ± 0.07 | 1.19 | O 69% |
| 282.81 | A′ | 286.79 | 279.00 | 5.56 ± 0.06 | 1.15 | O 79% |
| 292.01 | A″ | 296.37 | 287.71 | 6.18 ± 0.03 | 1.23 | O 83% |
| 314.86 | A″ | 319.70 | 310.21 | 6.78 ± 0.07 | 1.26 | O 82% |
| 319.16 | A′ | 324.76 | 313.46 | 8.08 ± 0.17 | 1.48 | O 56%, Cr 34% |
| 323.92 | A′ | 327.22 | 320.78 | 4.60 ± 0.06 | 0.83 | O 90%; turns BO₃ groups |
| 341.98 | A″ | 346.42 | 337.69 | 6.23 ± 0.04 | 1.06 | O 84%; turns BO₃ groups |
| 347.26 | A′ | 350.93 | 343.75 | 5.13 ± 0.06 | 0.86 | O 95%; turns BO₃ groups |
| 357.01 | A′ | 362.00 | 352.06 | 7.10 ± 0.06 | 1.16 | O 78% |
| 374.86 | A′ | 378.03 | 371.68 | 4.54 ± 0.05 | 0.71 | O 60%, Cr 27%; stretches Cr–O |
| 392.83 | A″ | 398.09 | 387.51 | 7.56 ± 0.14 | 1.12 | O 61%, Cr 32%; stretches Cr–O |
| 403.70 | A″ | 407.80 | 399.57 | 5.88 ± 0.09 | 0.85 | O 48%, Cr 45%; stretches Cr–O |
| 417.25 | A′ | 421.68 | 412.47 | 6.58 ± 0.33 | 0.92 | O 47%, Cr 44%; stretches Cr–O |
| 424.44 | A″ | 427.34 | 421.38 | 4.26 ± 0.17 | 0.58 | O 60%, Cr 24%, B 15% |
| 433.80 | A′ | 436.57 | 430.94 | 4.02 ± 0.12 | 0.54 | Cr 57%, O 37%; stretches Cr–O |
| 440.53 | A″ | 445.24 | 435.50 | 6.95 ± 0.31 | 0.92 | Cr 54%, O 42%; stretches Cr–O |
| 558.91 | A′ | 560.87 | 556.91 | 2.83 ± 0.06 | 0.30 | O 93%; bends BO₃ groups |
| 561.42 | A″ | 563.34 | 559.46 | 2.77 ± 0.06 | 0.29 | O 94%; bends BO₃ groups |
| 563.33 | A′ | 565.45 | 561.22 | 3.02 ± 0.03 | 0.31 | O 94%; bends BO₃ groups |
| 565.19 | A″ | 567.28 | 563.06 | 3.01 ± 0.07 | 0.31 | O 95%; bends BO₃ groups |
| 657.75 | A″ | 659.92 | 655.42 | 3.21 ± 0.16 | 0.28 | O 90%; bends BO₃ groups |
| 669.66 | A′ | 672.00 | 667.14 | 3.47 ± 0.16 | 0.30 | O 87%; bends BO₃ groups |
| 674.05 | A″ | 676.44 | 671.46 | 3.56 ± 0.18 | 0.31 | O 94%; bends BO₃ groups |
| 693.08 | A′ | 695.22 | 690.76 | 3.18 ± 0.17 | 0.27 | O 89%; bends BO₃ groups |
| 726.60 | A′ | 727.11 | 726.38 | 0.52 ± 0.21 | 0.04 | B 78%, O 21%; bends BO₃ groups |
| 740.61 | A′ | 741.20 | 740.07 | 0.81 ± 0.03 | 0.06 | B 75%, O 24%; bends BO₃ groups |
| 756.28 | A″ | 757.31 | 755.53 | 1.27 ± 0.19 | 0.10 | B 76%, O 23%; bends BO₃ groups |
| 766.80 | A″ | 767.43 | 766.22 | 0.86 ± 0.03 | 0.07 | B 77%, O 23%; bends BO₃ groups |
| 916.34 | A″ | 919.12 | 913.03 | 4.35 ± 0.44 | 0.28 | O 99%; stretches B–O symmetrically |
| 919.34 | A′ | 922.09 | 916.16 | 4.24 ± 0.36 | 0.27 | O 99%; stretches B–O symmetrically |
| 923.34 | A′ | 926.28 | 920.04 | 4.46 ± 0.32 | 0.28 | O 99%; stretches B–O symmetrically |
| 923.41 | A″ | 926.22 | 920.31 | 4.22 ± 0.26 | 0.27 | O 99%; stretches B–O symmetrically |
| 1164.23 | A″ | 1168.74 | 1158.96 | 6.98 ± 0.63 | 0.35 | B 72%, O 28%; stretches B–O out of phase |
| 1168.88 | A′ | 1173.37 | 1163.63 | 6.95 ± 0.63 | 0.35 | B 72%, O 27%; stretches B–O out of phase |
| 1181.07 | A″ | 1185.32 | 1176.65 | 6.19 ± 0.20 | 0.31 | B 71%, O 28%; stretches B–O out of phase |
| 1185.75 | A′ | 1189.93 | 1181.41 | 6.08 ± 0.19 | 0.30 | B 73%, O 27%; stretches B–O out of phase |
| 1310.86 | A′ | 1315.44 | 1305.94 | 6.79 ± 0.33 | 0.30 | B 75%, O 25%; stretches B–O out of phase |
| 1311.75 | A′ | 1315.48 | 1307.17 | 5.93 ± 0.68 | 0.26 | B 75%, O 25%; stretches B–O out of phase |
| 1314.97 | A″ | 1319.07 | 1310.29 | 6.27 ± 0.49 | 0.28 | B 76%, O 23%; stretches B–O out of phase |
| 1411.05 | A″ | 1414.51 | 1406.95 | 5.40 ± 0.52 | 0.22 | B 73%, O 27%; stretches B–O out of phase |

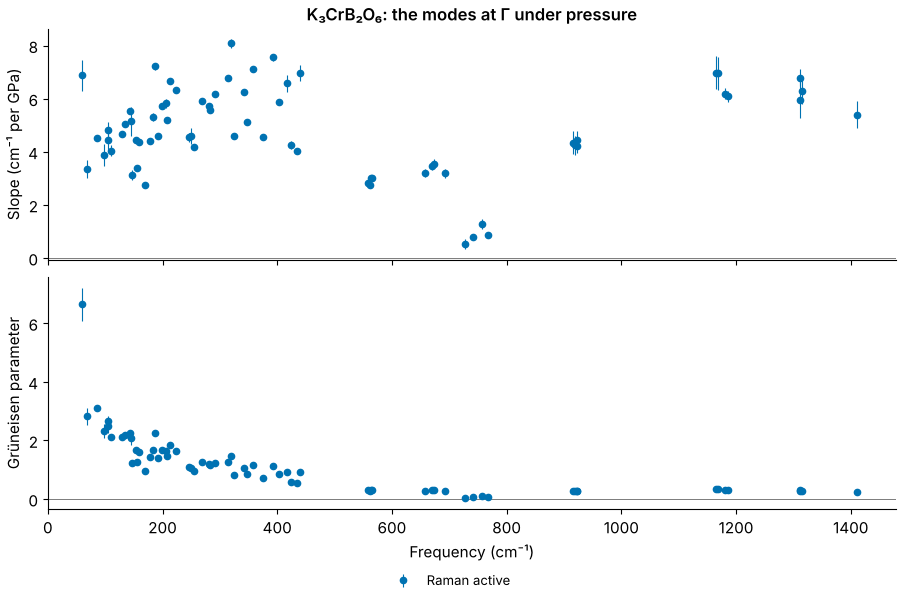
The slope with pressure (top) and the Grüneisen parameter (bottom) of each mode at Γ of polymorph S2 of K3CrB2O6. An error bar is half the difference between the slopes from squeezing and from stretching.

The error bars are numerical, and rounded up. They leave out the functional's own error, which is usually the larger, and all effects of temperature.


```
Our DFT code, r²SCAN+rVV10+U with spin, the forces in the squeezed cell: 24 atoms (Cc at rest), 5×4×3 k-points, 500 eV, 4 s (median of 73 runs) on one NVIDIA H100 GPU
Our DFT code, r²SCAN+rVV10+U with spin, the forces in the stretched cell: 24 atoms (Cc at rest), 5×4×3 k-points, 500 eV, 4 s (median of 73 runs) on one NVIDIA H100 GPU
```

## The linear electro-optic effect: polymorph S2 of K3CrB2O6

The modes are from r²SCAN+rVV10 with a Hubbard U of 3.67 eV on Cr, and the response to a field from HSE06, in our DFT code. The log of the vibrations tells of the spins and the U.

A field changes the inverse of ε∞ by r times the field, which is the linear electro-optic effect. In a field too fast for the crystal to change its shape, r has two parts. The electrons' is −4d/n⁴ along a principal axis, from the second-harmonic tensor d that was calculated for the second harmonics, in HSE06. In pm/V, with the light's pairs xx, yy, zz, yz, xz and xy as rows and the field along x, y and z as columns, it is:

```
 0.062   0.000   0.442
-0.358   0.000  -0.595
 0.191   0.000   0.518
 0.000  -0.670   0.000
 0.427   0.000   0.197
 0.000  -0.415   0.000
```

The ions' part comes from modes that both carry a dipole p and have a Raman tensor R. A field E moves the mode by p·E/ω², which changes ε∞ by 4πR/V times that. The dipoles and tensors are those calculated for the infrared and Raman spectra. Each mode gives the following to r₃₃, the largest entry of the whole, and to its own largest entry, in pm/V:

| cm⁻¹ | Symmetry | Size of p (e/√amu) | Size of R (Å²/√amu) | To r₃₃ | Its largest |
| --- | --- | --- | --- | --- | --- |
| 60.3 | A′ | 0.1782 | 0.167 | 0.7100 | 0.7954 |
| 69.0 | A″ | 0.1296 | 0.075 | 0.0000 | 0.1965 |
| 85.2 | A′ | 0.2784 | 0.149 | 0.0894 | 0.5025 |
| 97.8 | A″ | 0.1230 | 0.046 | 0.0000 | 0.0567 |
| 104.6 | A″ | 0.0179 | 0.097 | 0.0000 | 0.0142 |
| 105.1 | A′ | 0.1653 | 0.150 | -0.2750 | 0.2750 |
| 111.0 | A″ | 0.0123 | 0.114 | 0.0000 | 0.0097 |
| 128.8 | A″ | 0.0363 | 0.061 | 0.0000 | 0.0131 |
| 135.1 | A′ | 0.1338 | 0.130 | -0.0042 | 0.0992 |
| 144.0 | A″ | 0.2880 | 0.104 | 0.0000 | 0.1083 |
| 145.2 | A′ | 0.1111 | 0.341 | 0.1422 | 0.1726 |
| 147.2 | A″ | 0.1255 | 0.077 | 0.0000 | 0.0411 |
| 153.7 | A′ | 0.0318 | 0.411 | 0.0026 | 0.0558 |
| 155.9 | A″ | 0.2058 | 0.020 | 0.0000 | 0.0154 |
| 159.4 | A′ | 0.1325 | 0.102 | -0.0123 | 0.0491 |
| 170.3 | A″ | 0.0797 | 0.029 | 0.0000 | 0.0068 |
| 178.4 | A′ | 0.1076 | 0.119 | 0.0088 | 0.0397 |
| 183.5 | A″ | 0.1852 | 0.188 | 0.0000 | 0.0958 |
| 187.4 | A′ | 0.3291 | 0.212 | 0.0073 | 0.2192 |
| 192.3 | A″ | 0.0108 | 0.159 | 0.0000 | 0.0035 |
| 199.4 | A′ | 0.4863 | 0.148 | -0.0715 | 0.1566 |
| 206.9 | A″ | 0.0850 | 0.040 | 0.0000 | 0.0070 |
| 207.3 | A′ | 0.4689 | 0.134 | 0.0046 | 0.1108 |
| 213.2 | A′ | 0.1669 | 0.132 | 0.0014 | 0.0409 |
| 223.9 | A″ | 0.0232 | 0.097 | 0.0000 | 0.0044 |
| 245.5 | A′ | 0.0815 | 0.404 | -0.0029 | 0.0455 |
| 250.4 | A″ | 0.0660 | 0.221 | 0.0000 | 0.0211 |
| 255.0 | A′ | 0.2614 | 0.788 | -0.2842 | 0.2842 |
| 269.5 | A″ | 0.1622 | 0.145 | 0.0000 | 0.0320 |
| 281.6 | A″ | 0.2619 | 0.295 | 0.0000 | 0.0811 |
| 282.8 | A′ | 0.2340 | 0.689 | 0.1159 | 0.1928 |
| 292.0 | A″ | 0.0541 | 0.308 | 0.0000 | 0.0182 |
| 314.9 | A″ | 0.0422 | 0.543 | 0.0000 | 0.0165 |
| 319.2 | A′ | 0.2953 | 0.501 | -0.0242 | 0.1373 |
| 323.9 | A′ | 0.0889 | 0.176 | 0.0033 | 0.0148 |
| 342.0 | A″ | 0.0354 | 0.522 | 0.0000 | 0.0149 |
| 347.3 | A′ | 0.0477 | 0.543 | -0.0079 | 0.0259 |
| 357.0 | A′ | 0.2649 | 0.789 | 0.0715 | 0.1204 |
| 374.9 | A′ | 0.5654 | 0.361 | -0.0021 | 0.1273 |
| 392.8 | A″ | 0.0173 | 0.166 | 0.0000 | 0.0016 |
| 403.7 | A″ | 0.1651 | 0.050 | 0.0000 | 0.0046 |
| 417.3 | A′ | 0.9227 | 1.333 | 0.7310 | 0.7310 |
| 424.4 | A″ | 0.1875 | 0.029 | 0.0000 | 0.0025 |
| 433.8 | A′ | 0.2248 | 0.274 | 0.0086 | 0.0237 |
| 440.5 | A″ | 1.3976 | 0.880 | 0.0000 | 0.6001 |
| 558.9 | A′ | 0.3326 | 0.175 | 0.0024 | 0.0180 |
| 561.4 | A″ | 0.0624 | 0.578 | 0.0000 | 0.0108 |
| 563.3 | A′ | 0.1908 | 0.429 | 0.0308 | 0.0308 |
| 565.2 | A″ | 0.1163 | 0.708 | 0.0000 | 0.0254 |
| 657.8 | A″ | 0.4309 | 0.125 | 0.0000 | 0.0123 |
| 669.7 | A′ | 0.0364 | 0.464 | -0.0003 | 0.0030 |
| 674.0 | A″ | 0.1043 | 0.068 | 0.0000 | 0.0014 |
| 693.1 | A′ | 0.2748 | 2.242 | 0.0917 | 0.1089 |
| 726.6 | A′ | 0.5439 | 0.239 | 0.0188 | 0.0188 |
| 740.6 | A′ | 0.4633 | 0.434 | -0.0383 | 0.0383 |
| 756.3 | A″ | 0.1956 | 0.186 | 0.0000 | 0.0051 |
| 766.8 | A″ | 0.2274 | 0.389 | 0.0000 | 0.0141 |
| 916.3 | A″ | 0.0937 | 0.329 | 0.0000 | 0.0033 |
| 919.3 | A′ | 0.1074 | 1.793 | 0.0219 | 0.0266 |
| 923.3 | A′ | 0.1064 | 0.421 | 0.0011 | 0.0039 |
| 923.4 | A″ | 0.0479 | 0.178 | 0.0000 | 0.0009 |
| 1164.2 | A″ | 0.4526 | 1.211 | 0.0000 | 0.0333 |
| 1168.9 | A′ | 1.1267 | 1.198 | 0.0389 | 0.0909 |
| 1181.1 | A″ | 0.0372 | 1.396 | 0.0000 | 0.0031 |
| 1185.8 | A′ | 1.1152 | 0.581 | 0.0205 | 0.0406 |
| 1310.9 | A′ | 0.5578 | 1.860 | 0.0220 | 0.0479 |
| 1311.8 | A′ | 1.2217 | 0.970 | 0.0828 | 0.0828 |
| 1315.0 | A″ | 2.2904 | 1.023 | 0.0000 | 0.1295 |
| 1411.1 | A″ | 0.1331 | 0.505 | 0.0000 | 0.0030 |

Together with the electrons' part, the tensor at zero strain is:

```
 0.242   0.000   1.290
-0.075   0.000   0.825
 0.850   0.000   2.022
 0.000  -0.128   0.000
 0.646   0.000   0.407
 0.000  -0.431   0.000
```

So r₃₃ is 0.518 from the electrons plus 1.505 from the ions, or 2.022 pm/V. The estimate for d gives an error of 0.001, an error of 0.0154 Å² in each atom's Raman slopes 0.025, the tests of the frequencies 0.005 and the error of ε∞ 0.003, which is 0.026 in quadrature. A slow field also strains the crystal, which adds a part that isn't included. The light's frequency is taken as zero.

The error bars are numerical, and rounded up. They leave out the functional's own error, which is usually the larger, and all effects of temperature.

## Optical properties of K3CrB2O6 in polymorph S2

It is one ordered structure, in space group Cc.

#### Set-up

The cell has 24 atoms, and these vectors in Å, which fix the axes x, y and z and all fractional coordinates: a₁ = (6.0066, 0.0000, 0.0035); a₂ = (-2.9354, 0.0000, 6.1421); a₃ = (3.0033, -8.7046, 0.0018). The ground state is that of r²SCAN+rVV10 in VASP, at 600 eV on a 5×4×3 mesh, with 166 valence electrons. A Hubbard U − J of 2.2 eV on the d shell of Cr is added, as calculated in VASP for this composition, chosen within the range tried to match HSE06's moment, and the structure is kept as it was relaxed, without a U and with the relaxation's own spins. The spins are parallel, as in the relaxation, which need not be the lowest order.

```
       N       E                     dE             d eps       ncg     rms          rms(c)
DAV:   1     0.381879548768E+04    0.38188E+04   -0.75305E+04 14072   0.188E+03
DAV:   2     0.516116222073E+03   -0.33027E+04   -0.31861E+04 22336   0.102E+03
DAV:   3    -0.218057561734E+03   -0.73417E+03   -0.69660E+03 25892   0.477E+02
DAV:   4    -0.322454020634E+03   -0.10440E+03   -0.10187E+03 25920   0.186E+02
DAV:   5    -0.332952550100E+03   -0.10499E+02   -0.10113E+02 25920   0.728E+01
DAV:   6    -0.334717433368E+03   -0.17649E+01   -0.16826E+01 25920   0.238E+01    0.566E+01
DAV:   7    -0.233888848135E+03    0.10083E+03   -0.22193E+02 24464   0.853E+01    0.252E+01
DAV:   8    -0.236215881437E+03   -0.23270E+01   -0.17736E+01 24736   0.361E+01    0.187E+01
DAV:   9    -0.235425547584E+03    0.79033E+00   -0.91430E+00 24296   0.227E+01    0.110E+01
DAV:  10    -0.235496693181E+03   -0.71146E-01   -0.21584E+00 25000   0.861E+00    0.591E+00
DAV:  11    -0.235575909727E+03   -0.79217E-01   -0.31768E-01 24528   0.451E+00    0.220E+00
DAV:  12    -0.235619441576E+03   -0.43532E-01   -0.71005E-02 24816   0.324E+00    0.904E-01
DAV:  13    -0.235621842113E+03   -0.24005E-02   -0.16500E-02 24208   0.113E+00    0.661E-01
DAV:  14    -0.235626652530E+03   -0.48104E-02   -0.79089E-03 23200   0.550E-01    0.226E-01
DAV:  15    -0.235627268003E+03   -0.61547E-03   -0.24088E-03 23456   0.362E-01    0.651E-02
DAV:  16    -0.235627328918E+03   -0.60915E-04   -0.29175E-04 25296   0.150E-01    0.454E-02
DAV:  17    -0.235627339286E+03   -0.10368E-04   -0.62237E-05 19632   0.637E-02    0.273E-02
DAV:  18    -0.235627346280E+03   -0.69934E-05   -0.11075E-05 11512   0.462E-02
   1 F= -.23562735E+03 E0= -.23562735E+03  d E =-.955092E-34  mag=     6.0003
```

Its density was then held while many empty bands were found on other meshes. ε₂ is the sum of the squared dipoles of all the vertical transitions at each energy, integrated by tetrahedra, and ε₁ follows from it by the Kramers–Kronig relation. This treats electrons and holes as independent, so it has no excitons, no local fields and no transitions that need a phonon. These are the optical run's main settings.

```
ENCUT = 600
NBANDS = 190
ISMEAR = -5
SIGMA = 0.03
ISPIN = 2
LDAU = True
LDAUL = -1 -1 -1 2
LDAUU = 0.0 0.0 0.0 2.2
METAGGA = R2SCAN
LUSE_VDW = True
BPARAM = 11.95
CPARAM = 0.0093
ICHARG = 11
LOPTICS = True
OMEGAMAX = 120
NEDOS = 12001
CSHIFT = 1e-06
```

#### Convergence

On the 4×3×2 mesh VASP's real part begins with the static tensor:

```
  frequency dependent      REAL DIELECTRIC FUNCTION (independent particle, no local field effects) density-density
     E(ev)        X           Y           Z          XY          YZ          ZX
    0.000000    2.723665    3.045864    2.746662    0.000000   -0.000000    0.002548
```

On the 5×4×3 mesh VASP's real part begins with the static tensor:

```
  frequency dependent      REAL DIELECTRIC FUNCTION (independent particle, no local field effects) density-density
     E(ev)        X           Y           Z          XY          YZ          ZX
    0.000000    2.721149    3.046819    2.745178    0.000000   -0.000000    0.002675
```

| Mesh | Distinct points | Bands | Complete to (eV) | Least direct gap (eV) | ε₁(0) along x | Along y | Along z | Mean |
| --- | --- | --- | --- | --- | --- | --- | --- | --- |
| 4×3×2 | 12 | 192 | 24.12 | 4.352 | 2.724 | 3.046 | 2.747 | 2.839 |
| 5×4×3 | 30 | 192 | 23.71 | 4.341 | 2.721 | 3.047 | 2.745 | 2.838 |

A run is complete up to its top band's lowest level, measured from the valence top. VASP rounds the number of bands up to suit its processors, so two meshes can have unlike numbers. The finer mesh is the one used from here on. As a check, the static limit was also summed directly from the dipoles at the mesh's points, as ε = 1 + (8π e²/V) Σ w r²/ΔE, where r² is the squared dipole as a mean over x, y and z, with e² = 14.400 eV Å, V = 321.23 Å³ and w each point's weight with its spins. That gives 2.837, against 2.838 from VASP. Up to 21 eV, where both runs are complete, this sum is 2.543 on the coarser mesh and 2.543 on the finer. The table shows how this sum and the oscillator strengths build up with the transitions' energy.

| Up to (eV) | ε₁(0) so far | Electrons' worth of strength |
| --- | --- | --- |
| 5 | 1.053 | 0.27 |
| 6 | 1.168 | 1.11 |
| 7 | 1.366 | 3.08 |
| 8 | 1.532 | 5.23 |
| 9 | 1.652 | 7.25 |
| 10 | 1.790 | 10.17 |
| 11 | 1.933 | 13.83 |
| 12 | 2.042 | 17.19 |
| 14 | 2.168 | 22.06 |
| 16 | 2.258 | 26.80 |
| 18 | 2.345 | 32.71 |
| 20 | 2.470 | 43.29 |
| 22 | 2.609 | 57.50 |
| 24 | 2.731 | 72.43 |
| 26 | 2.788 | 80.63 |
| 28 | 2.806 | 83.64 |
| 30 | 2.816 | 85.57 |
| all | 2.837 | 94.09 |

A complete set of bands would give about the cell's 166 electrons, so 72 are missing, all in transitions above 23.71 eV. One electron's strength at the energy ΔE adds (4π e² ħ²/mV)/ΔE² = 4.29 eV²/ΔE² to the static permittivity. So the permittivity here is too low, by at most 72 × 4.29/23.71² = 0.55, and by less as far as those transitions lie higher.

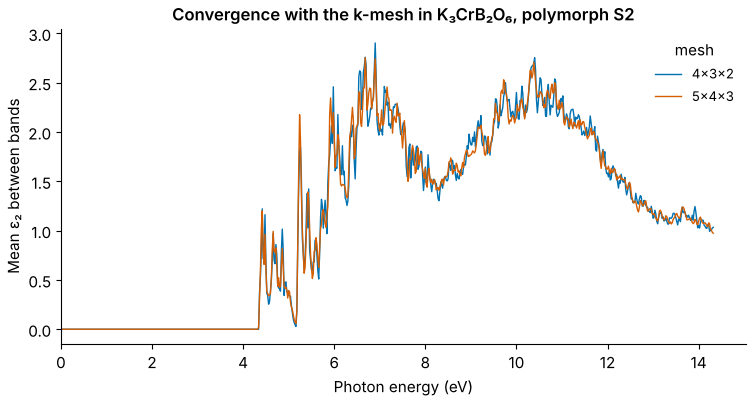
The mean ε₂ of transitions between bands on each k-mesh, as calculated, with no shift and no further smoothing.

#### The gap

The band edges were sought on the finer mesh and in a further run at the held density, at Γ and at the points where the band edges lay without a U. These are VASP's levels in eV round the gap, where the edges and the least direct gap lie.

```
 spin component 1
 k-point     3 :      -0.5000    0.5000   -0.5000
  band No.  band energies     occupation
     85       2.9040      1.00000
     86       2.9838      1.00000
     87       7.3171      0.00000
     88       7.3790      0.00000
 spin component 1
 k-point    29 :      -0.4000   -0.2500    0.3333
  band No.  band energies     occupation
     85       2.8654      1.00000
     86       2.9493      1.00000
     87       7.3112      0.00000
     88       7.3598      0.00000
```

So r²SCAN+rVV10+U has the valence top at (-0.5, 0.5, -0.5), spin 1 and the conduction bottom at (-0.4, -0.25, 0.333), spin 1, and its gap is 7.3112 − 2.9838 = 4.327 eV. The least direct gap is 4.333 eV, at (-0.5, 0.5, -0.5), spin 1.

A semilocal functional tends to make gaps too narrow, so the levels were calculated again in the hybrid HSE06, with no U. A gap needs fewer k-points than a spectrum does. It was run at 500 eV on a 3×2×2 mesh, with the points where the band edges lay without a U added at no weight where the mesh lacks them. r²SCAN+U was run first with the same settings and no rVV10, to give the starting orbitals and a gap to compare with.

```
 spin component 1
 k-point     1 :       0.0000    0.0000    0.0000
  band No.  band energies     occupation
     85       2.9019      1.00000
     86       2.9294      1.00000
     87       7.3661      0.00000
     88       7.3672      0.00000
 k-point     2 :       0.3333    0.0000    0.0000
  band No.  band energies     occupation
     85       2.9197      1.00000
     86       2.9599      1.00000
     87       7.3494      0.00000
     88       7.4015      0.00000
 k-point     3 :       0.0000    0.5000    0.0000
  band No.  band energies     occupation
     85       2.9605      1.00000
     86       2.9606      1.00000
     87       7.3664      0.00000
     88       7.3665      0.00000
 k-point     4 :       0.3333    0.5000    0.0000
  band No.  band energies     occupation
     85       2.9305      1.00000
     86       2.9873      1.00000
     87       7.3451      0.00000
     88       7.3843      0.00000
 k-point     5 :       0.0000    0.0000    0.5000
  band No.  band energies     occupation
     85       2.9543      1.00000
     86       2.9551      1.00000
     87       7.3817      0.00000
     88       7.4363      0.00000
 k-point     6 :       0.3333    0.0000    0.5000
  band No.  band energies     occupation
     85       2.9294      1.00000
     86       2.9765      1.00000
     87       7.3529      0.00000
     88       7.4112      0.00000
 k-point     7 :       0.0000    0.5000    0.5000
  band No.  band energies     occupation
     85       2.9219      1.00000
     86       2.9220      1.00000
     87       7.3907      0.00000
     88       7.3908      0.00000
 k-point     8 :       0.3333    0.5000    0.5000
  band No.  band energies     occupation
     85       2.9121      1.00000
     86       2.9809      1.00000
     87       7.3477      0.00000
     88       7.3970      0.00000
 k-point     9 :      -0.4000    0.2500    0.3333
  band No.  band energies     occupation
     85       2.9607      1.00000
     86       2.9898      1.00000
     87       7.3739      0.00000
     88       7.4028      0.00000
 k-point    10 :      -0.5000    0.5000   -0.5000
  band No.  band energies     occupation
     85       2.9170      1.00000
     86       2.9968      1.00000
     87       7.3356      0.00000
     88       7.3972      0.00000
 spin component 2
 k-point     1 :       0.0000    0.0000    0.0000
  band No.  band energies     occupation
     79       2.2323      1.00000
     80       2.4288      1.00000
     81       7.6785      0.00000
     82       8.1084      0.00000
 k-point     2 :       0.3333    0.0000    0.0000
  band No.  band energies     occupation
     79       2.2574      1.00000
     80       2.3702      1.00000
     81       8.1036      0.00000
     82       8.1744      0.00000
 k-point     3 :       0.0000    0.5000    0.0000
  band No.  band energies     occupation
     79       2.3098      1.00000
     80       2.3098      1.00000
     81       8.2659      0.00000
     82       8.2666      0.00000
 k-point     4 :       0.3333    0.5000    0.0000
  band No.  band energies     occupation
     79       2.2497      1.00000
     80       2.3464      1.00000
     81       8.1647      0.00000
     82       8.2152      0.00000
 k-point     5 :       0.0000    0.0000    0.5000
  band No.  band energies     occupation
     79       2.3413      1.00000
     80       2.3680      1.00000
     81       8.1050      0.00000
     82       8.1611      0.00000
 k-point     6 :       0.3333    0.0000    0.5000
  band No.  band energies     occupation
     79       2.2939      1.00000
     80       2.3293      1.00000
     81       8.1052      0.00000
     82       8.2195      0.00000
 k-point     7 :       0.0000    0.5000    0.5000
  band No.  band energies     occupation
     79       2.2980      1.00000
     80       2.2980      1.00000
     81       8.2188      0.00000
     82       8.2193      0.00000
 k-point     8 :       0.3333    0.5000    0.5000
  band No.  band energies     occupation
     79       2.2346      1.00000
     80       2.3475      1.00000
     81       8.1521      0.00000
     82       8.1998      0.00000
 k-point     9 :      -0.4000    0.2500    0.3333
  band No.  band energies     occupation
     79       2.2741      1.00000
     80       2.3214      1.00000
     81       8.1782      0.00000
     82       8.1962      0.00000
 k-point    10 :      -0.5000    0.5000   -0.5000
  band No.  band energies     occupation
     79       2.2374      1.00000
     80       2.3454      1.00000
     81       8.1358      0.00000
     82       8.1978      0.00000
```

Its gap is 7.3356 − 2.9968 = 4.339 eV, and its least direct gap among these few points 4.339 eV. The hybrid then took these settings and cycles.

```
ENCUT = 500
NBANDS = 104
ISPIN = 2
GGA = PE
LHFCALC = True
HFSCREEN = 0.20787
PRECFOCK = Fast
```

```
       N       E                     dE             d eps       ncg     rms          rms(c)
DAV:   1    -0.218152758936E+03   -0.21815E+03   -0.21927E+00  6880   0.135E+01    0.170E+00
DAV:   2    -0.218171735765E+03   -0.18977E-01   -0.13440E-01  8152   0.317E+00    0.177E+00
DAV:   3    -0.218167363045E+03    0.43727E-02   -0.15077E-02  7504   0.120E+00    0.135E+00
DAV:   4    -0.218165964321E+03    0.13987E-02   -0.46927E-03  6632   0.631E-01    0.102E+00
DAV:   5    -0.218165412903E+03    0.55142E-03   -0.12171E-03  3712   0.333E-01    0.762E-01
DAV:   6    -0.218165073542E+03    0.33936E-03   -0.51958E-04  3224   0.314E-01    0.569E-01
DAV:   7    -0.218164896081E+03    0.17746E-03   -0.47721E-04  2896   0.324E-01
   1 F= -.21816490E+03 E0= -.21816490E+03  d E =-.200281E-39  mag=     6.0000
```

These are its levels at every point that was run.

```
 spin component 1
 k-point     1 :       0.0000    0.0000    0.0000
  band No.  band energies     occupation
     85       2.2212      1.00000
     86       2.2615      1.00000
     87       7.6702      0.00000
     88       7.6729      0.00000
 k-point     2 :       0.3333    0.0000    0.0000
  band No.  band energies     occupation
     85       2.2455      1.00000
     86       2.2771      1.00000
     87       7.6543      0.00000
     88       7.7097      0.00000
 k-point     3 :       0.0000    0.5000    0.0000
  band No.  band energies     occupation
     85       2.2851      1.00000
     86       2.2852      1.00000
     87       7.6798      0.00000
     88       7.6798      0.00000
 k-point     4 :       0.3333    0.5000    0.0000
  band No.  band energies     occupation
     85       2.2545      1.00000
     86       2.3057      1.00000
     87       7.6480      0.00000
     88       7.6951      0.00000
 k-point     5 :       0.0000    0.0000    0.5000
  band No.  band energies     occupation
     85       2.2774      1.00000
     86       2.2803      1.00000
     87       7.6963      0.00000
     88       7.7532      0.00000
 k-point     6 :       0.3333    0.0000    0.5000
  band No.  band energies     occupation
     85       2.2539      1.00000
     86       2.2943      1.00000
     87       7.6580      0.00000
     88       7.7231      0.00000
 k-point     7 :       0.0000    0.5000    0.5000
  band No.  band energies     occupation
     85       2.2418      1.00000
     86       2.2419      1.00000
     87       7.7066      0.00000
     88       7.7066      0.00000
 k-point     8 :       0.3333    0.5000    0.5000
  band No.  band energies     occupation
     85       2.2353      1.00000
     86       2.2984      1.00000
     87       7.6503      0.00000
     88       7.7086      0.00000
 k-point     9 :      -0.4000    0.2500    0.3333
  band No.  band energies     occupation
     85       2.2813      1.00000
     86       2.3118      1.00000
     87       7.6825      0.00000
     88       7.7155      0.00000
 k-point    10 :      -0.5000    0.5000   -0.5000
  band No.  band energies     occupation
     85       2.2404      1.00000
     86       2.3141      1.00000
     87       7.6359      0.00000
     88       7.7084      0.00000
 spin component 2
 k-point     1 :       0.0000    0.0000    0.0000
  band No.  band energies     occupation
     79       1.3904      1.00000
     80       1.6017      1.00000
     81       7.9171      0.00000
     82       8.2991      0.00000
 k-point     2 :       0.3333    0.0000    0.0000
  band No.  band energies     occupation
     79       1.4264      1.00000
     80       1.5413      1.00000
     81       8.2924      0.00000
     82       8.3779      0.00000
 k-point     3 :       0.0000    0.5000    0.0000
  band No.  band energies     occupation
     79       1.4742      1.00000
     80       1.4742      1.00000
     81       8.4615      0.00000
     82       8.4615      0.00000
 k-point     4 :       0.3333    0.5000    0.0000
  band No.  band energies     occupation
     79       1.4152      1.00000
     80       1.5153      1.00000
     81       8.3535      0.00000
     82       8.4104      0.00000
 k-point     5 :       0.0000    0.0000    0.5000
  band No.  band energies     occupation
     79       1.5252      1.00000
     80       1.5407      1.00000
     81       8.2913      0.00000
     82       8.3533      0.00000
 k-point     6 :       0.3333    0.0000    0.5000
  band No.  band energies     occupation
     79       1.4647      1.00000
     80       1.5018      1.00000
     81       8.2909      0.00000
     82       8.4207      0.00000
 k-point     7 :       0.0000    0.5000    0.5000
  band No.  band energies     occupation
     79       1.4653      1.00000
     80       1.4654      1.00000
     81       8.4203      0.00000
     82       8.4204      0.00000
 k-point     8 :       0.3333    0.5000    0.5000
  band No.  band energies     occupation
     79       1.4026      1.00000
     80       1.5172      1.00000
     81       8.3394      0.00000
     82       8.3966      0.00000
 k-point     9 :      -0.4000    0.2500    0.3333
  band No.  band energies     occupation
     79       1.4480      1.00000
     80       1.4912      1.00000
     81       8.3648      0.00000
     82       8.3820      0.00000
 k-point    10 :      -0.5000    0.5000   -0.5000
  band No.  band energies     occupation
     79       1.4080      1.00000
     80       1.5141      1.00000
     81       8.3246      0.00000
     82       8.3917      0.00000
```

The valence top lies at (-0.5, 0.5, -0.5) in spin 1 and the conduction bottom at (-0.5, 0.5, -0.5) in spin 1, so the gap is 7.6359 − 2.3141 = 5.322 eV. Among these points the least direct gap is 5.322 eV, at (-0.5, 0.5, -0.5). At the same settings the hybrid thus changes the gap by +0.983 eV. Those settings, with no rVV10, a lower cutoff and fewer points, take the gap from r²SCAN+rVV10+U's 4.327 to 4.339 eV, which no error bar here covers. Against the gap of the spectrum's own bands, HSE06's lies 5.3218 − 4.3274 = 0.9944 eV higher. Moving all their empty levels up by that puts their least direct gap at 4.333 + 0.994 = 5.33 eV.

These are the gaps within each spin, from the levels of those two runs.

| Spin | r²SCAN+U (eV) | HSE06 (eV) | Change |
| --- | --- | --- | --- |
| 1 | 4.339 | 5.322 | +0.983 |
| 2 | 5.250 | 6.315 | +1.065 |

For an error bar both were run again on a 2×2×1 mesh. First r²SCAN+U, then HSE06:

```
 spin component 1
 k-point     4 :       0.5000    0.5000    0.0000
  band No.  band energies     occupation
     85       2.9196      1.00000
     86       2.9992      1.00000
     87       7.3386      0.00000
     88       7.4005      0.00000
```

```
 spin component 1
 k-point     4 :       0.5000    0.5000    0.0000
  band No.  band energies     occupation
     85       2.2435      1.00000
     86       2.3170      1.00000
     87       7.6400      0.00000
     88       7.7117      0.00000
```

Here the gaps are 7.3386 − 2.9992 = 4.339 eV and 7.6400 − 2.3170 = 5.323 eV, so the hybrid's change is +0.984 eV. HSE06's gaps on the two meshes differ by |5.3218 − 5.3230| = 0.0012 eV.

Spin–orbit coupling was left out, since without a U no p, d or f shell of arsenic or a heavier element makes up 5% of either band edge.

#### Which transitions are allowed

A transition's oscillator strength along an axis is f = ΔE |r|² / (ħ²/2m), with r the dipole between its two states, read from VASP's file WAVEDER. It is added up over degenerate levels, for one spin. ħ²/2m is 3.810 eV Å². Here and below, physical constants are CODATA's. V1 is the highest filled band and C1 the lowest empty one. Here a transition counts as allowed if f reaches 0.05 along some axis, as forbidden if it stays under 0.001, and as weak in between. These are the lowest at the points of the further run, among those from at most the 11 highest filled bands to at most the 7 lowest empty ones, with r²SCAN+rVV10+U's own energies.

At (0.4, 0.5, 0):

| ΔE (eV) | Spin | From | To | r² along x, y, z (Å²) | f along x | f along y | f along z | Kind |
| --- | --- | --- | --- | --- | --- | --- | --- | --- |
| 4.341 | 1 | V1 (Cr d 57% and O p 41%) | C1 (Cr d 77% and O p 15%) | 0.0001, 0.0347, 0.0005 | 0.0001 | 0.0396 | 0.0005 | weak |
| 4.394 | 1 | V1 (Cr d 57% and O p 41%) | C2 (Cr d 76% and O p 17%) | 0.0056, 0.0214, 0.0030 | 0.0064 | 0.0247 | 0.0034 | weak |
| 4.412 | 1 | V2 (Cr d 62% and O p 36%) | C1 (Cr d 77% and O p 15%) | 0.0013, 0.0132, 0.0076 | 0.0015 | 0.0153 | 0.0088 | weak |
| 4.463 | 1 | V1 (Cr d 57% and O p 41%) | C3 (Cr d 76% and O p 17%) | 0.0027, 0.0766, 0.0299 | 0.0032 | 0.0898 | 0.0350 | allowed |
| 4.464 | 1 | V2 (Cr d 62% and O p 36%) | C2 (Cr d 76% and O p 17%) | 0.0010, 0.0595, 0.0152 | 0.0012 | 0.0698 | 0.0178 | allowed |
| 4.533 | 1 | V2 (Cr d 62% and O p 36%) | C3 (Cr d 76% and O p 17%) | 0.0008, 0.0009, 0.0006 | 0.0009 | 0.0010 | 0.0008 | weak |
| 4.556 | 1 | V1 (Cr d 57% and O p 41%) | C4 (Cr d 75% and O p 19%) | 0.0033, 0.0139, 0.0088 | 0.0040 | 0.0166 | 0.0105 | weak |
| 4.627 | 1 | V2 (Cr d 62% and O p 36%) | C4 (Cr d 75% and O p 19%) | 0.0093, 0.0131, 0.0009 | 0.0113 | 0.0159 | 0.0010 | weak |
| 4.661 | 1 | V3 (Cr d 52% and O p 45%) | C1 (Cr d 77% and O p 15%) | 0.0178, 0.0705, 0.0083 | 0.0218 | 0.0862 | 0.0102 | allowed |
| 4.697 | 1 | V4 (Cr d 63% and O p 34%) | C1 (Cr d 77% and O p 15%) | 0.0011, 0.0107, 0.0007 | 0.0013 | 0.0132 | 0.0008 | weak |
| 4.713 | 1 | V3 (Cr d 52% and O p 45%) | C2 (Cr d 76% and O p 17%) | 0.0063, 0.0386, 0.0172 | 0.0078 | 0.0478 | 0.0212 | weak |
| 4.750 | 1 | V4 (Cr d 63% and O p 34%) | C2 (Cr d 76% and O p 17%) | 0.0064, 0.0079, 0.0086 | 0.0080 | 0.0098 | 0.0107 | weak |

At (-0.4, 0.25, 0.333):

| ΔE (eV) | Spin | From | To | r² along x, y, z (Å²) | f along x | f along y | f along z | Kind |
| --- | --- | --- | --- | --- | --- | --- | --- | --- |
| 4.379 | 1 | V1 (Cr d 58% and O p 40%) | C1 (Cr d 75% and O p 17%) | 0.0075, 0.0083, 0.0071 | 0.0086 | 0.0096 | 0.0082 | weak |
| 4.408 | 1 | V2 (Cr d 59% and O p 39%) | C1 (Cr d 75% and O p 17%) | 0.0001, 0.1151, 0.0003 | 0.0002 | 0.1332 | 0.0003 | allowed |
| 4.409 | 1 | V1 (Cr d 58% and O p 40%) | C2 (Cr d 75% and O p 18%) | 0.0009, 0.0843, 0.0011 | 0.0011 | 0.0976 | 0.0013 | allowed |
| 4.438 | 1 | V2 (Cr d 59% and O p 39%) | C2 (Cr d 75% and O p 18%) | 0.0064, 0.0022, 0.0258 | 0.0074 | 0.0026 | 0.0300 | weak |
| 4.479 | 1 | V1 (Cr d 58% and O p 40%) | C3 (Cr d 76% and O p 16%) | 0.0047, 0.0138, 0.0288 | 0.0055 | 0.0163 | 0.0339 | weak |
| 4.506 | 1 | V1 (Cr d 58% and O p 40%) | C4 (Cr d 76% and O p 16%) | 0.0010, 0.0621, 0.0025 | 0.0011 | 0.0735 | 0.0029 | allowed |
| 4.508 | 1 | V2 (Cr d 59% and O p 39%) | C3 (Cr d 76% and O p 16%) | 0.0004, 0.0104, 0.0006 | 0.0005 | 0.0123 | 0.0007 | weak |
| 4.535 | 1 | V2 (Cr d 59% and O p 39%) | C4 (Cr d 76% and O p 16%) | 0.0042, 0.0019, 0.0150 | 0.0050 | 0.0022 | 0.0179 | weak |
| 4.731 | 1 | V3 (Cr d 57% and O p 40%) | C1 (Cr d 75% and O p 17%) | 0.0006, 0.0391, 0.0058 | 0.0008 | 0.0486 | 0.0072 | weak |
| 4.755 | 1 | V4 (Cr d 55% and O p 41%) | C1 (Cr d 75% and O p 17%) | 0.0137, 0.0055, 0.0420 | 0.0171 | 0.0068 | 0.0524 | allowed |
| 4.761 | 1 | V3 (Cr d 57% and O p 40%) | C2 (Cr d 75% and O p 18%) | 0.0104, 0.0130, 0.0143 | 0.0130 | 0.0162 | 0.0178 | weak |
| 4.785 | 1 | V4 (Cr d 55% and O p 41%) | C2 (Cr d 75% and O p 18%) | 0.0002, 0.0648, 0.0023 | 0.0002 | 0.0814 | 0.0029 | allowed |

At (-0.5, 0.5, -0.5):

| ΔE (eV) | Spin | From | To | r² along x, y, z (Å²) | f along x | f along y | f along z | Kind |
| --- | --- | --- | --- | --- | --- | --- | --- | --- |
| 4.333 | 1 | V1 (Cr d 56% and O p 42%) | C1 (Cr d 77% and O p 15%) | 0.0000, 0.0381, 0.0000 | 0.0000 | 0.0434 | 0.0000 | weak |
| 4.395 | 1 | V1 (Cr d 56% and O p 42%) | C2 (Cr d 75% and O p 17%) | 0.0055, 0.0056, 0.0049 | 0.0063 | 0.0065 | 0.0056 | weak |
| 4.413 | 1 | V2 (Cr d 62% and O p 35%) | C1 (Cr d 77% and O p 15%) | 0.0018, 0.0053, 0.0063 | 0.0020 | 0.0061 | 0.0073 | weak |
| 4.457 | 1 | V1 (Cr d 56% and O p 42%) | C3 (Cr d 76% and O p 17%) | 0.0015, 0.0984, 0.0282 | 0.0018 | 0.1151 | 0.0330 | allowed |
| 4.475 | 1 | V2 (Cr d 62% and O p 35%) | C2 (Cr d 75% and O p 17%) | 0.0011, 0.0672, 0.0160 | 0.0013 | 0.0790 | 0.0187 | allowed |
| 4.537 | 1 | V2 (Cr d 62% and O p 35%) | C3 (Cr d 76% and O p 17%) | 0.0003, 0.0008, 0.0000 | 0.0003 | 0.0010 | 0.0000 | forbidden |
| 4.558 | 1 | V1 (Cr d 56% and O p 42%) | C4 (Cr d 75% and O p 19%) | 0.0042, 0.0094, 0.0101 | 0.0050 | 0.0112 | 0.0121 | weak |
| 4.637 | 1 | V2 (Cr d 62% and O p 35%) | C4 (Cr d 75% and O p 19%) | 0.0099, 0.0116, 0.0005 | 0.0121 | 0.0141 | 0.0006 | weak |
| 4.663 | 1 | V3 (Cr d 52% and O p 44%) | C1 (Cr d 77% and O p 15%) | 0.0174, 0.0570, 0.0048 | 0.0214 | 0.0697 | 0.0058 | allowed |
| 4.703 | 1 | V4 (Cr d 64% and O p 33%) | C1 (Cr d 77% and O p 15%) | 0.0005, 0.0099, 0.0000 | 0.0006 | 0.0122 | 0.0000 | weak |
| 4.725 | 1 | V3 (Cr d 52% and O p 44%) | C2 (Cr d 75% and O p 17%) | 0.0066, 0.0346, 0.0148 | 0.0082 | 0.0429 | 0.0184 | weak |
| 4.765 | 1 | V4 (Cr d 64% and O p 33%) | C2 (Cr d 75% and O p 17%) | 0.0032, 0.0030, 0.0056 | 0.0040 | 0.0038 | 0.0070 | weak |

At Γ:

| ΔE (eV) | Spin | From | To | r² along x, y, z (Å²) | f along x | f along y | f along z | Kind |
| --- | --- | --- | --- | --- | --- | --- | --- | --- |
| 4.419 | 1 | V1 (Cr d 65% and O p 33%) | C1 (Cr d 66%, O p 15% and K s 11%) | 0.0001, 0.0000, 0.0066 | 0.0001 | 0.0000 | 0.0076 | weak |
| 4.431 | 1 | V1 (Cr d 65% and O p 33%) | C2 (Cr d 78% and O p 13%) | 0.0000, 0.0019, 0.0000 | 0.0000 | 0.0022 | 0.0000 | weak |
| 4.448 | 1 | V2 (Cr d 63% and O p 35%) | C1 (Cr d 66%, O p 15% and K s 11%) | 0.0000, 0.0010, 0.0000 | 0.0000 | 0.0012 | 0.0000 | weak |
| 4.460 | 1 | V2 (Cr d 63% and O p 35%) | C2 (Cr d 78% and O p 13%) | 0.0014, 0.0000, 0.0057 | 0.0016 | 0.0000 | 0.0066 | weak |
| 4.481 | 1 | V1 (Cr d 65% and O p 33%) | C3 (Cr d 77% and O p 17%) | 0.0000, 0.0011, 0.0000 | 0.0000 | 0.0013 | 0.0000 | weak |
| 4.510 | 1 | V2 (Cr d 63% and O p 35%) | C3 (Cr d 77% and O p 17%) | 0.0016, 0.0000, 0.0165 | 0.0019 | 0.0000 | 0.0196 | weak |
| 4.566 | 1 | V3 (O p 55% and Cr d 43%) | C1 (Cr d 66%, O p 15% and K s 11%) | 0.0000, 0.2550, 0.0000 | 0.0000 | 0.3056 | 0.0000 | allowed |
| 4.578 | 1 | V3 (O p 55% and Cr d 43%) | C2 (Cr d 78% and O p 13%) | 0.0046, 0.0000, 0.0027 | 0.0056 | 0.0000 | 0.0032 | weak |
| 4.628 | 1 | V3 (O p 55% and Cr d 43%) | C3 (Cr d 77% and O p 17%) | 0.0410, 0.0000, 0.0000 | 0.0498 | 0.0000 | 0.0000 | weak |
| 4.675 | 1 | V1 (Cr d 65% and O p 33%) | C4 (K s 50%, Cr d 25% and O s 13%) | 0.0006, 0.0000, 0.0000 | 0.0008 | 0.0000 | 0.0000 | forbidden |
| 4.704 | 1 | V2 (Cr d 63% and O p 35%) | C4 (K s 50%, Cr d 25% and O s 13%) | 0.0000, 0.0017, 0.0000 | 0.0000 | 0.0021 | 0.0000 | weak |
| 4.719 | 1 | V1 (Cr d 65% and O p 33%) | C5 (Cr d 71% and O p 19%) | 0.0090, 0.0000, 0.0000 | 0.0112 | 0.0000 | 0.0000 | weak |

The lowest transition, at (-0.5, 0.5, -0.5), goes from Cr d 56% and O p 42% to Cr d 77% and O p 15%. It is weak, with f = 0.043 along y. The lowest allowed one at the points listed lies 0.075 eV higher, at (-0.4, 0.25, 0.333).

#### The spectrum

These are rows of VASP's imaginary part, every 0.1 eV and then every 0.5, on the 5×4×3 mesh, from just under the gap, before any shift.

```
  frequency dependent IMAGINARY DIELECTRIC FUNCTION (independent particle, no local field effects) density-density
     E(ev)      X         Y         Z        XY        YZ        ZX
    4.100000    0.000000    0.000000    0.000000    0.000000    0.000000    0.000000
    4.200000    0.000000    0.000000    0.000000    0.000000    0.000000    0.000000
    4.300000    0.000000    0.000000    0.000000    0.000000    0.000000    0.000000
    4.400000    0.157898    2.775934    0.314696    0.000000   -0.000000    0.025784
    4.500000    0.177102    1.000804    0.493755    0.000000   -0.000000    0.045003
    4.600000    0.114430    0.803599    0.124671    0.000000   -0.000000    0.011566
    4.700000    0.367591    1.612497    0.364426    0.000000   -0.000000   -0.021464
    4.800000    0.213967    0.762136    0.175107    0.000000   -0.000000    0.005978
    4.900000    0.216451    0.769519    0.313715    0.000000   -0.000000    0.102777
    5.000000    0.148344    0.604844    0.432359    0.000000   -0.000000   -0.116888
    5.100000    0.006442    0.369723    0.071296    0.000000   -0.000000   -0.004004
    5.200000    0.078887    2.394800    0.438350    0.000000   -0.000000   -0.082409
    5.300000    0.133334    1.903424    1.368140    0.000000   -0.000000    0.000265
    5.400000    0.129873    2.469622    0.761226    0.000000   -0.000000   -0.034926
    5.500000    0.185909    0.829964    0.894504    0.000000   -0.000000   -0.078030
    5.600000    0.644143    1.675294    0.568453    0.000000   -0.000000   -0.030250
    5.700000    0.827773    1.510817    0.873001    0.000000   -0.000000    0.145973
    5.800000    0.576572    1.578969    0.984462    0.000000   -0.000000    0.030027
    5.900000    1.365274    3.797135    1.169030    0.000000   -0.000000   -0.013613
    6.000000    1.702356    3.279892    1.053709    0.000000   -0.000000   -0.148498
    6.100000    2.128623    2.328969    1.322638    0.000000   -0.000000   -0.214374
    6.200000    1.118816    1.816630    1.497598    0.000000   -0.000000   -0.034481
    6.300000    1.073556    1.381998    1.562401    0.000000   -0.000000    0.010270
    6.400000    1.354507    3.067438    2.310405    0.000000   -0.000000    0.108127
    6.500000    1.348148    2.149741    2.654475    0.000000   -0.000000    0.210276
    6.600000    1.456128    2.475982    2.192294    0.000000   -0.000000    0.124409
    6.700000    1.843225    2.982815    3.009506    0.000000   -0.000000    0.165162
    6.800000    1.650456    3.342640    2.537441    0.000000   -0.000000    0.058413
    6.900000    2.241519    3.297874    2.668567    0.000000   -0.000000   -0.184703
    7.000000    1.500729    3.234648    1.269604    0.000000   -0.000000    0.077974
    7.100000    1.969709    2.695623    1.798097    0.000000   -0.000000    0.085337
    7.200000    2.044481    3.257076    1.823915    0.000000   -0.000000    0.106358
    7.300000    2.019236    2.873166    1.695286    0.000000   -0.000000   -0.133578
    7.400000    1.954080    2.834103    1.583815    0.000000   -0.000000    0.074366
    7.500000    1.843385    2.372460    1.266545    0.000000   -0.000000   -0.053323
    7.600000    1.796591    1.976186    1.421794    0.000000   -0.000000   -0.126090
    7.700000    2.228747    1.435389    1.759019    0.000000   -0.000000   -0.136981
    7.800000    1.987061    1.210685    1.556683    0.000000   -0.000000   -0.152940
    7.900000    2.300146    1.226890    1.822954    0.000000   -0.000000   -0.084643
    8.000000    2.343735    0.987072    1.699317    0.000000   -0.000000   -0.040727
    8.100000    1.865617    1.033699    1.679585    0.000000   -0.000000   -0.072443
    8.200000    1.766566    1.295815    1.517098    0.000000   -0.000000   -0.026102
    8.300000    1.805356    1.012808    1.392336    0.000000   -0.000000   -0.037305
    8.400000    1.939494    1.145887    1.289053    0.000000   -0.000000    0.018387
    8.500000    2.109263    1.423253    1.263524    0.000000   -0.000000   -0.037820
    8.600000    1.887102    1.423500    1.359328    0.000000   -0.000000    0.036389
    8.700000    1.813173    1.662122    1.514565    0.000000   -0.000000    0.030668
    8.800000    1.597534    1.674753    1.659660    0.000000   -0.000000    0.044444
    8.900000    1.955306    1.623586    1.858916    0.000000   -0.000000    0.084237
    9.000000    1.834656    1.889991    1.584770    0.000000   -0.000000    0.057559
    9.100000    1.650119    2.000102    1.768722    0.000000   -0.000000    0.096848
    9.200000    1.695987    2.062351    2.328459    0.000000   -0.000000    0.055565
    9.300000    1.623407    1.804576    1.898566    0.000000   -0.000000    0.048152
    9.400000    1.632402    1.761272    1.928396    0.000000   -0.000000   -0.038473
    9.500000    2.265944    2.225112    2.004934    0.000000   -0.000000   -0.140377
    9.600000    2.414844    1.670667    2.198917    0.000000   -0.000000    0.171507
    9.700000    2.670714    1.923251    2.497793    0.000000   -0.000000    0.139965
    9.800000    2.551882    1.927325    2.451067    0.000000   -0.000000    0.106198
    9.900000    2.201411    2.104362    2.131555    0.000000   -0.000000    0.041157
   10.000000    2.234524    2.191764    1.977583    0.000000   -0.000000    0.089441
   10.100000    2.423946    2.344722    2.185682    0.000000   -0.000000    0.059111
   10.200000    2.411272    2.220212    2.004266    0.000000   -0.000000    0.135066
   10.300000    2.661373    2.439706    2.790238    0.000000   -0.000000    0.166004
   10.400000    2.375504    2.617496    2.903011    0.000000   -0.000000   -0.039092
   10.500000    2.182773    2.469983    2.452803    0.000000   -0.000000    0.044505
   10.600000    2.038086    2.324345    2.295370    0.000000   -0.000000    0.014626
   10.700000    2.118233    2.646116    2.453787    0.000000   -0.000000    0.011050
   10.800000    2.198406    2.558712    2.418728    0.000000   -0.000000    0.027797
   10.900000    2.289241    2.257073    2.224439    0.000000   -0.000000   -0.049451
   11.000000    2.403662    2.234965    2.328868    0.000000   -0.000000    0.085635
   11.100000    2.153270    2.200784    2.130257    0.000000   -0.000000   -0.117353
   11.200000    2.354812    2.038092    2.008903    0.000000   -0.000000   -0.118178
   11.300000    2.030372    2.118698    2.067534    0.000000   -0.000000   -0.110966
   11.400000    2.078473    2.081599    2.268823    0.000000   -0.000000   -0.108207
   11.500000    1.841808    1.798215    2.479197    0.000000   -0.000000   -0.076705
   11.600000    1.962592    1.673338    2.257883    0.000000   -0.000000    0.071112
   11.700000    2.037939    1.537209    2.420305    0.000000   -0.000000   -0.088952
   11.800000    2.144413    1.448070    2.041646    0.000000   -0.000000   -0.137412
   11.900000    2.286263    1.485446    1.703729    0.000000   -0.000000   -0.034524
   12.000000    1.891585    1.464025    1.526173    0.000000   -0.000000    0.020818
   12.100000    1.703036    1.477769    1.590143    0.000000   -0.000000   -0.051512
   12.200000    1.591009    1.466322    1.442151    0.000000   -0.000000   -0.041807
   12.300000    1.700465    1.329755    1.478677    0.000000   -0.000000   -0.022484
   12.400000    1.593141    1.288416    1.517628    0.000000   -0.000000   -0.011800
   12.500000    1.549278    1.409776    1.466219    0.000000   -0.000000   -0.027503
   12.600000    1.315107    1.254676    1.335067    0.000000   -0.000000   -0.006608
   12.700000    1.213687    1.319313    1.199087    0.000000   -0.000000   -0.011727
   12.800000    1.244127    1.270891    1.290203    0.000000   -0.000000   -0.038716
   12.900000    1.165416    1.223955    1.223374    0.000000   -0.000000   -0.015304
   13.000000    1.123659    1.159080    1.191158    0.000000   -0.000000    0.027395
   13.100000    1.141199    1.013469    1.124481    0.000000   -0.000000   -0.003806
   13.200000    1.184962    1.014428    1.191993    0.000000   -0.000000   -0.029488
   13.300000    1.128764    1.009523    1.284313    0.000000   -0.000000    0.017742
   13.400000    1.086547    0.902799    1.202549    0.000000   -0.000000    0.031347
   13.500000    1.235303    1.019452    1.250845    0.000000   -0.000000    0.054805
   13.600000    1.151478    1.001385    1.274576    0.000000   -0.000000    0.027143
   13.700000    1.228600    0.961752    1.353972    0.000000   -0.000000   -0.029973
   13.800000    1.188772    0.936871    1.199921    0.000000   -0.000000   -0.016518
   13.900000    1.106811    0.859981    1.274607    0.000000   -0.000000    0.011448
   14.000000    1.154817    0.896529    1.257846    0.000000   -0.000000    0.041922
   14.100000    1.135728    0.935428    1.162851    0.000000   -0.000000    0.031294
   14.200000    1.079967    0.886119    1.142196    0.000000   -0.000000    0.007171
   14.300000    1.036990    0.818629    1.084477    0.000000   -0.000000   -0.007615
   14.500000    1.081493    0.851215    1.309865    0.000000   -0.000000   -0.038383
   15.000000    1.184306    0.931755    1.191552    0.000000   -0.000000   -0.056229
   15.500000    1.062039    1.095705    1.221940    0.000000   -0.000000    0.008896
   16.000000    0.840641    1.185988    0.919726    0.000000   -0.000000   -0.039102
   16.500000    1.031728    1.319116    1.082893    0.000000   -0.000000    0.005772
   17.000000    0.987652    1.487665    1.029098    0.000000   -0.000000    0.045214
   17.500000    1.060815    1.908732    0.901862    0.000000   -0.000000   -0.004142
   18.000000    1.226898    1.916088    1.063912    0.000000   -0.000000    0.063526
   18.500000    1.635099    1.760985    1.327474    0.000000   -0.000000    0.026591
   19.000000    2.028785    2.264943    1.667699    0.000000   -0.000000   -0.007888
   19.500000    1.945883    2.590761    1.976341    0.000000   -0.000000   -0.053885
   20.000000    1.980792    2.388579    1.868738    0.000000   -0.000000   -0.066522
   20.500000    2.336314    2.729004    2.129531    0.000000   -0.000000    0.078303
   21.000000    2.468391    2.605499    2.431377    0.000000   -0.000000    0.108247
   21.500000    2.362485    2.050923    1.849832    0.000000   -0.000000    0.029480
   22.000000    2.689561    2.297810    2.104965    0.000000   -0.000000    0.015841
   22.500000    2.445912    2.370203    2.278289    0.000000   -0.000000    0.077661
   23.000000    2.768948    2.038411    2.431226    0.000000   -0.000000   -0.108274
   23.500000    2.133946    1.424648    1.755386    0.000000   -0.000000   -0.238122
```

Every transition under 30 eV was moved up by the 0.994 eV that brings the gap to HSE06's, with its dipole kept, and ε₁ was found again. That takes the mean static permittivity from 2.84 to 2.68, with principal values from 2.58 to 2.86.

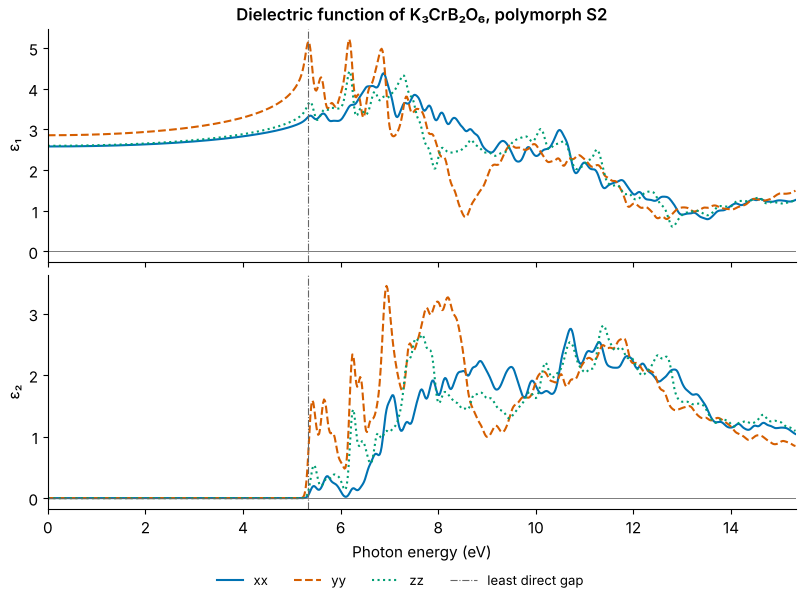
The real (top) and imaginary (bottom) diagonal parts of the dielectric tensor from independent transitions in r²SCAN+rVV10+U, moved up by 0.99 eV to HSE06's gap, smoothed by 0.05 eV.

The table gives the tensor that results, in the axes above, each value as a mean over 0.02 eV. The complex index is n + ik = √ε, the absorption coefficient is α = 4πk/λ, and the reflectance face on is |(√ε − 1)/(√ε + 1)|². In the table n, k and α are those of the mean of the tensor's diagonal, and R is the mean over its three principal polarisations.

| Energy (eV) | ε₁ xx | ε₁ yy | ε₁ zz | ε₁ xz | ε₂ xx | ε₂ yy | ε₂ zz | ε₂ xz | n | k | α (1/µm) | R (%) |
| --- | --- | --- | --- | --- | --- | --- | --- | --- | --- | --- | --- | --- |
| 0.0 | 2.58 | 2.86 | 2.60 | 0.00 | 0.00 | 0.00 | 0.00 | 0.00 | 1.637 | 0.000 | 0.00 | 5.8 |
| 0.5 | 2.58 | 2.86 | 2.60 | 0.00 | 0.00 | 0.00 | 0.00 | 0.00 | 1.638 | 0.000 | 0.00 | 5.8 |
| 1.0 | 2.59 | 2.88 | 2.61 | 0.00 | 0.00 | 0.00 | 0.00 | 0.00 | 1.641 | 0.000 | 0.00 | 5.9 |
| 1.5 | 2.61 | 2.90 | 2.63 | 0.00 | 0.00 | 0.00 | 0.00 | 0.00 | 1.647 | 0.000 | 0.00 | 6.0 |
| 2.0 | 2.63 | 2.94 | 2.65 | 0.00 | 0.00 | 0.00 | 0.00 | 0.00 | 1.656 | 0.000 | 0.00 | 6.1 |
| 2.5 | 2.66 | 2.99 | 2.69 | 0.00 | 0.00 | 0.00 | 0.00 | 0.00 | 1.668 | 0.000 | 0.00 | 6.3 |
| 3.0 | 2.70 | 3.06 | 2.74 | 0.00 | 0.00 | 0.00 | 0.00 | 0.00 | 1.683 | 0.000 | 0.00 | 6.5 |
| 3.5 | 2.76 | 3.16 | 2.80 | 0.00 | 0.00 | 0.00 | 0.00 | 0.00 | 1.704 | 0.000 | 0.00 | 6.8 |
| 4.0 | 2.83 | 3.29 | 2.88 | 0.00 | 0.00 | 0.00 | 0.00 | 0.00 | 1.732 | 0.000 | 0.00 | 7.2 |
| 4.4 | 2.90 | 3.45 | 2.97 | 0.00 | 0.00 | 0.00 | 0.00 | 0.00 | 1.763 | 0.000 | 0.00 | 7.6 |
| 4.5 | 2.93 | 3.50 | 3.00 | 0.00 | 0.00 | 0.00 | 0.00 | 0.00 | 1.773 | 0.000 | 0.00 | 7.8 |
| 4.6 | 2.95 | 3.56 | 3.03 | 0.00 | 0.00 | 0.00 | 0.00 | 0.00 | 1.783 | 0.000 | 0.00 | 7.9 |
| 4.7 | 2.98 | 3.63 | 3.07 | 0.00 | 0.00 | 0.00 | 0.00 | 0.00 | 1.795 | 0.000 | 0.00 | 8.1 |
| 4.8 | 3.00 | 3.70 | 3.10 | 0.00 | 0.00 | 0.00 | 0.00 | 0.00 | 1.808 | 0.000 | 0.00 | 8.3 |
| 4.9 | 3.04 | 3.80 | 3.15 | 0.00 | 0.00 | 0.00 | 0.00 | 0.00 | 1.824 | 0.000 | 0.00 | 8.5 |
| 5.0 | 3.07 | 3.91 | 3.20 | 0.00 | 0.00 | 0.00 | 0.00 | 0.00 | 1.842 | 0.000 | 0.00 | 8.8 |
| 5.1 | 3.11 | 4.07 | 3.26 | 0.01 | 0.00 | 0.00 | 0.00 | 0.00 | 1.866 | 0.000 | 0.00 | 9.1 |
| 5.2 | 3.17 | 4.32 | 3.35 | 0.01 | 0.00 | 0.00 | 0.00 | 0.00 | 1.900 | 0.000 | 0.00 | 9.6 |
| 5.3 | 3.25 | 4.89 | 3.49 | 0.01 | 0.00 | 0.00 | 0.00 | 0.00 | 1.969 | 0.000 | 0.00 | 10.5 |
| 5.4 | 3.43 | 4.83 | 3.90 | -0.04 | 0.20 | 2.58 | 0.42 | 0.01 | 2.031 | 0.263 | 14.38 | 12.5 |
| 5.5 | 3.17 | 3.60 | 3.00 | 0.00 | 0.17 | 1.03 | 0.46 | 0.05 | 1.811 | 0.153 | 8.52 | 8.7 |
| 5.6 | 3.38 | 4.68 | 3.40 | 0.00 | 0.12 | 0.96 | 0.13 | 0.01 | 1.957 | 0.104 | 5.91 | 10.6 |
| 5.7 | 3.42 | 3.34 | 3.55 | 0.01 | 0.40 | 1.60 | 0.39 | -0.03 | 1.865 | 0.213 | 12.30 | 9.9 |
| 5.8 | 3.17 | 3.75 | 3.58 | 0.09 | 0.22 | 0.85 | 0.22 | 0.01 | 1.874 | 0.115 | 6.74 | 9.4 |
| 5.9 | 3.20 | 3.36 | 3.46 | -0.08 | 0.22 | 0.76 | 0.32 | 0.10 | 1.832 | 0.118 | 7.05 | 8.8 |
| 6.0 | 3.20 | 3.99 | 3.47 | -0.04 | 0.13 | 0.63 | 0.41 | -0.10 | 1.888 | 0.102 | 6.23 | 9.6 |
| 6.1 | 3.40 | 4.28 | 3.83 | -0.03 | 0.01 | 0.34 | 0.06 | 0.00 | 1.959 | 0.035 | 2.14 | 10.5 |
| 6.2 | 3.66 | 6.19 | 5.28 | -0.03 | 0.10 | 2.45 | 0.81 | -0.07 | 2.259 | 0.248 | 15.62 | 15.3 |
| 6.3 | 3.56 | 3.22 | 2.96 | -0.05 | 0.12 | 1.59 | 1.16 | -0.01 | 1.821 | 0.263 | 16.78 | 9.7 |
| 6.4 | 3.86 | 4.15 | 3.76 | -0.01 | 0.15 | 2.66 | 0.85 | -0.04 | 2.003 | 0.304 | 19.75 | 12.6 |
| 6.5 | 4.01 | 3.18 | 3.30 | 0.06 | 0.19 | 0.74 | 0.86 | -0.07 | 1.876 | 0.160 | 10.51 | 9.7 |
| 6.6 | 3.95 | 4.13 | 3.48 | 0.09 | 0.58 | 1.62 | 0.53 | -0.03 | 1.977 | 0.230 | 15.40 | 11.4 |
| 6.7 | 3.99 | 4.45 | 4.19 | 0.11 | 0.79 | 1.38 | 0.93 | 0.15 | 2.067 | 0.250 | 16.95 | 12.7 |
| 6.8 | 4.04 | 4.88 | 3.51 | -0.09 | 0.58 | 1.64 | 0.97 | 0.04 | 2.051 | 0.259 | 17.88 | 12.5 |
| 6.9 | 4.57 | 4.86 | 3.96 | -0.23 | 1.47 | 3.94 | 1.26 | -0.11 | 2.174 | 0.511 | 35.76 | 16.0 |
| 7.0 | 3.79 | 2.66 | 3.80 | 0.08 | 1.57 | 3.03 | 1.03 | -0.14 | 1.912 | 0.491 | 34.81 | 13.2 |
| 7.1 | 3.20 | 2.75 | 3.86 | 0.07 | 1.96 | 2.30 | 1.26 | -0.16 | 1.874 | 0.492 | 35.38 | 12.2 |
| 7.2 | 3.36 | 3.00 | 4.20 | 0.08 | 1.11 | 1.83 | 1.46 | -0.04 | 1.915 | 0.382 | 27.91 | 11.5 |
| 7.3 | 3.81 | 3.62 | 4.66 | 0.10 | 1.14 | 1.43 | 1.71 | 0.00 | 2.038 | 0.350 | 25.93 | 12.8 |
| 7.4 | 3.51 | 3.56 | 3.66 | 0.05 | 1.27 | 3.09 | 2.28 | 0.07 | 1.973 | 0.561 | 42.08 | 14.0 |
| 7.5 | 3.98 | 3.28 | 3.93 | 0.15 | 1.36 | 2.11 | 2.74 | 0.21 | 2.000 | 0.518 | 39.35 | 13.8 |
| 7.6 | 3.91 | 3.44 | 3.31 | -0.04 | 1.53 | 2.52 | 2.25 | 0.12 | 1.960 | 0.536 | 41.27 | 13.5 |
| 7.7 | 3.24 | 3.16 | 2.56 | -0.04 | 1.77 | 2.87 | 2.82 | 0.16 | 1.854 | 0.671 | 52.33 | 13.9 |
| 7.8 | 3.69 | 2.51 | 2.61 | -0.06 | 1.61 | 3.11 | 2.43 | 0.08 | 1.833 | 0.650 | 51.38 | 13.8 |
| 7.9 | 3.27 | 2.92 | 1.82 | 0.05 | 2.15 | 3.33 | 2.52 | -0.13 | 1.796 | 0.743 | 59.49 | 14.5 |
| 8.0 | 3.24 | 2.62 | 2.36 | -0.02 | 1.52 | 3.27 | 1.32 | 0.07 | 1.754 | 0.580 | 47.03 | 11.7 |
| 8.1 | 3.49 | 2.48 | 2.60 | -0.02 | 1.98 | 2.75 | 1.81 | 0.07 | 1.795 | 0.607 | 49.85 | 12.5 |
| 8.2 | 2.96 | 2.02 | 2.38 | -0.13 | 1.94 | 3.25 | 1.74 | 0.10 | 1.707 | 0.676 | 56.19 | 12.7 |
| 8.3 | 3.36 | 1.65 | 2.45 | -0.06 | 1.94 | 2.83 | 1.65 | -0.12 | 1.698 | 0.630 | 53.03 | 12.3 |
| 8.4 | 3.24 | 1.08 | 2.54 | 0.01 | 2.03 | 2.85 | 1.62 | 0.10 | 1.649 | 0.657 | 55.91 | 12.9 |
| 8.5 | 3.20 | 0.95 | 2.58 | -0.16 | 1.94 | 2.42 | 1.28 | -0.06 | 1.607 | 0.584 | 50.31 | 11.6 |
| 8.6 | 2.88 | 0.78 | 2.49 | -0.13 | 1.79 | 1.79 | 1.34 | -0.14 | 1.529 | 0.535 | 46.62 | 10.1 |
| 8.7 | 2.94 | 1.26 | 2.86 | 0.01 | 2.20 | 1.45 | 1.81 | -0.12 | 1.632 | 0.558 | 49.16 | 10.2 |
| 8.8 | 3.00 | 1.39 | 2.73 | 0.00 | 2.08 | 1.22 | 1.66 | -0.14 | 1.623 | 0.509 | 45.38 | 9.2 |
| 8.9 | 2.54 | 1.52 | 2.50 | 0.05 | 2.27 | 1.19 | 1.79 | -0.09 | 1.579 | 0.554 | 50.00 | 9.2 |
| 9.0 | 2.39 | 1.85 | 2.42 | 0.07 | 2.18 | 0.96 | 1.62 | -0.06 | 1.572 | 0.504 | 46.00 | 8.4 |
| 9.1 | 2.33 | 2.12 | 2.34 | 0.12 | 1.86 | 1.05 | 1.66 | -0.06 | 1.580 | 0.481 | 44.35 | 8.3 |
| 9.2 | 2.60 | 2.08 | 2.35 | 0.08 | 1.77 | 1.25 | 1.50 | -0.02 | 1.601 | 0.471 | 43.93 | 8.3 |
| 9.3 | 2.74 | 2.22 | 2.47 | 0.09 | 1.83 | 1.01 | 1.42 | -0.04 | 1.632 | 0.434 | 40.94 | 8.2 |
| 9.4 | 2.68 | 2.52 | 2.44 | 0.08 | 2.01 | 1.16 | 1.29 | 0.02 | 1.658 | 0.448 | 42.73 | 8.8 |
| 9.5 | 2.49 | 2.69 | 2.71 | 0.09 | 2.13 | 1.47 | 1.29 | -0.03 | 1.691 | 0.482 | 46.37 | 9.6 |
| 9.6 | 2.17 | 2.52 | 2.75 | 0.05 | 1.90 | 1.47 | 1.38 | 0.04 | 1.647 | 0.481 | 46.82 | 9.1 |
| 9.7 | 2.13 | 2.56 | 2.76 | 0.10 | 1.74 | 1.67 | 1.51 | 0.03 | 1.653 | 0.497 | 48.84 | 9.3 |
| 9.8 | 2.55 | 2.53 | 2.86 | 0.05 | 1.61 | 1.71 | 1.64 | 0.05 | 1.699 | 0.487 | 48.34 | 9.7 |
| 9.9 | 2.51 | 2.62 | 2.65 | 0.03 | 1.96 | 1.65 | 1.83 | 0.08 | 1.697 | 0.535 | 53.67 | 10.2 |
| 10.0 | 2.32 | 2.69 | 2.77 | 0.04 | 1.82 | 1.92 | 1.58 | 0.06 | 1.693 | 0.524 | 53.07 | 10.1 |
| 10.1 | 2.44 | 2.45 | 3.13 | 0.03 | 1.65 | 2.02 | 1.82 | 0.09 | 1.719 | 0.532 | 54.49 | 10.5 |
| 10.2 | 2.54 | 2.27 | 2.65 | -0.03 | 1.74 | 2.07 | 2.33 | 0.02 | 1.689 | 0.606 | 62.69 | 11.1 |
| 10.3 | 2.53 | 2.22 | 2.46 | -0.02 | 1.62 | 1.81 | 1.88 | 0.04 | 1.642 | 0.539 | 56.29 | 9.7 |
| 10.4 | 2.78 | 2.13 | 2.64 | -0.04 | 1.66 | 1.77 | 1.96 | -0.04 | 1.674 | 0.536 | 56.51 | 10.0 |
| 10.5 | 3.05 | 2.35 | 2.68 | 0.14 | 2.20 | 2.18 | 2.02 | -0.09 | 1.751 | 0.609 | 64.83 | 11.8 |
| 10.6 | 2.73 | 2.04 | 2.75 | 0.16 | 2.40 | 1.67 | 2.26 | 0.18 | 1.701 | 0.621 | 66.71 | 11.4 |
| 10.7 | 2.48 | 2.33 | 2.37 | -0.01 | 2.78 | 1.97 | 2.54 | 0.14 | 1.703 | 0.713 | 77.34 | 12.8 |
| 10.8 | 1.77 | 2.25 | 1.94 | -0.07 | 2.48 | 1.90 | 2.40 | 0.11 | 1.580 | 0.715 | 78.28 | 12.0 |
| 10.9 | 2.02 | 2.41 | 2.10 | -0.03 | 2.18 | 2.13 | 2.14 | 0.05 | 1.618 | 0.665 | 73.46 | 11.3 |
| 11.0 | 2.30 | 2.30 | 2.15 | -0.03 | 2.32 | 2.23 | 2.01 | 0.10 | 1.641 | 0.665 | 74.18 | 11.5 |
| 11.1 | 2.02 | 2.13 | 2.30 | -0.03 | 2.44 | 2.34 | 2.20 | 0.06 | 1.630 | 0.713 | 80.23 | 12.2 |
| 11.2 | 2.08 | 2.12 | 2.42 | 0.00 | 2.40 | 2.20 | 2.01 | 0.13 | 1.632 | 0.676 | 76.70 | 11.6 |
| 11.3 | 1.83 | 2.14 | 2.44 | -0.07 | 2.67 | 2.41 | 2.79 | 0.17 | 1.661 | 0.791 | 90.54 | 13.8 |
| 11.4 | 1.42 | 1.73 | 1.95 | -0.09 | 2.32 | 2.55 | 2.90 | -0.03 | 1.549 | 0.836 | 96.56 | 13.9 |
| 11.5 | 1.63 | 1.84 | 1.73 | -0.10 | 2.17 | 2.47 | 2.48 | 0.04 | 1.529 | 0.776 | 90.44 | 12.6 |
| 11.6 | 1.71 | 1.70 | 1.58 | -0.11 | 2.11 | 2.34 | 2.32 | 0.02 | 1.494 | 0.755 | 88.73 | 12.0 |
| 11.7 | 1.69 | 1.56 | 1.60 | -0.09 | 2.10 | 2.62 | 2.44 | 0.00 | 1.501 | 0.796 | 94.34 | 12.8 |
| 11.8 | 1.74 | 1.48 | 1.30 | -0.16 | 2.20 | 2.60 | 2.38 | 0.00 | 1.473 | 0.813 | 97.28 | 13.2 |
| 11.9 | 1.54 | 1.02 | 1.48 | -0.09 | 2.26 | 2.25 | 2.22 | -0.05 | 1.408 | 0.796 | 96.03 | 12.6 |
| 12.0 | 1.32 | 1.25 | 1.26 | -0.11 | 2.33 | 2.23 | 2.30 | 0.07 | 1.396 | 0.819 | 99.67 | 12.9 |
| 12.1 | 1.49 | 1.14 | 1.29 | -0.13 | 2.13 | 2.21 | 2.12 | -0.12 | 1.383 | 0.778 | 95.35 | 12.0 |
| 12.2 | 1.32 | 1.05 | 1.45 | -0.06 | 2.32 | 2.02 | 2.00 | -0.12 | 1.369 | 0.772 | 95.50 | 11.8 |
| 12.3 | 1.27 | 1.06 | 1.45 | -0.01 | 2.03 | 2.10 | 2.05 | -0.10 | 1.356 | 0.760 | 94.70 | 11.5 |
| 12.4 | 1.22 | 1.00 | 1.46 | -0.03 | 2.04 | 2.08 | 2.21 | -0.12 | 1.355 | 0.778 | 97.81 | 12.0 |
| 12.5 | 1.25 | 0.74 | 1.26 | 0.04 | 1.85 | 1.79 | 2.47 | -0.07 | 1.302 | 0.782 | 99.14 | 12.0 |
| 12.6 | 1.35 | 0.94 | 1.16 | -0.01 | 1.97 | 1.70 | 2.27 | 0.05 | 1.312 | 0.754 | 96.35 | 11.3 |
| 12.7 | 1.35 | 0.74 | 0.89 | -0.07 | 2.03 | 1.52 | 2.43 | -0.09 | 1.269 | 0.785 | 101.07 | 12.1 |
| 12.8 | 1.18 | 0.92 | 0.51 | 0.09 | 2.13 | 1.46 | 1.99 | -0.11 | 1.210 | 0.770 | 99.90 | 11.8 |
| 12.9 | 0.98 | 1.06 | 0.77 | 0.03 | 2.22 | 1.47 | 1.66 | -0.04 | 1.215 | 0.735 | 96.07 | 10.8 |
| 13.0 | 0.91 | 1.10 | 0.92 | 0.02 | 1.88 | 1.48 | 1.55 | 0.01 | 1.201 | 0.680 | 89.66 | 9.5 |
| 13.1 | 0.96 | 1.06 | 0.96 | -0.04 | 1.72 | 1.48 | 1.58 | -0.05 | 1.198 | 0.664 | 88.17 | 9.1 |
| 13.2 | 0.94 | 0.96 | 1.00 | 0.04 | 1.62 | 1.48 | 1.47 | -0.05 | 1.178 | 0.647 | 86.57 | 8.7 |
| 13.3 | 0.91 | 1.00 | 1.01 | 0.05 | 1.72 | 1.35 | 1.50 | -0.02 | 1.178 | 0.646 | 87.09 | 8.7 |
| 13.4 | 0.80 | 1.02 | 0.95 | 0.03 | 1.58 | 1.28 | 1.52 | -0.01 | 1.152 | 0.634 | 86.14 | 8.5 |
| 13.5 | 0.75 | 1.03 | 0.84 | 0.02 | 1.52 | 1.37 | 1.45 | -0.02 | 1.133 | 0.638 | 87.24 | 8.6 |
| 13.6 | 0.85 | 1.14 | 0.93 | 0.03 | 1.31 | 1.27 | 1.32 | -0.01 | 1.139 | 0.570 | 78.60 | 7.1 |
| 13.7 | 1.02 | 1.17 | 1.13 | 0.00 | 1.22 | 1.33 | 1.22 | -0.01 | 1.179 | 0.533 | 74.07 | 6.3 |
| 13.8 | 1.03 | 1.09 | 1.15 | 0.02 | 1.25 | 1.28 | 1.30 | -0.04 | 1.176 | 0.542 | 75.84 | 6.5 |
| 13.9 | 1.05 | 1.07 | 1.13 | 0.07 | 1.16 | 1.23 | 1.24 | -0.01 | 1.162 | 0.519 | 73.18 | 6.0 |
| 14.0 | 1.14 | 1.06 | 1.08 | 0.00 | 1.14 | 1.17 | 1.19 | 0.03 | 1.159 | 0.503 | 71.37 | 5.7 |
| 14.1 | 1.21 | 1.07 | 1.27 | 0.00 | 1.16 | 1.02 | 1.14 | 0.00 | 1.186 | 0.468 | 66.82 | 5.1 |
| 14.2 | 1.09 | 1.10 | 1.21 | 0.06 | 1.18 | 1.02 | 1.21 | -0.02 | 1.171 | 0.486 | 69.93 | 5.4 |
| 14.3 | 1.17 | 1.12 | 1.24 | 0.03 | 1.13 | 0.99 | 1.29 | 0.02 | 1.185 | 0.479 | 69.42 | 5.3 |
| 14.4 | 1.27 | 1.27 | 1.24 | 0.03 | 1.09 | 0.92 | 1.20 | 0.03 | 1.207 | 0.444 | 64.75 | 4.7 |
| 14.5 | 1.23 | 1.32 | 1.32 | 0.00 | 1.22 | 1.03 | 1.26 | 0.06 | 1.231 | 0.475 | 69.77 | 5.4 |
| 14.6 | 1.35 | 1.28 | 1.37 | -0.04 | 1.17 | 1.01 | 1.30 | 0.03 | 1.244 | 0.467 | 69.11 | 5.3 |
| 14.7 | 1.20 | 1.23 | 1.15 | -0.03 | 1.23 | 0.95 | 1.34 | -0.03 | 1.197 | 0.491 | 73.09 | 5.5 |
| 14.8 | 1.25 | 1.28 | 1.22 | 0.01 | 1.21 | 0.94 | 1.22 | -0.02 | 1.209 | 0.463 | 69.50 | 5.1 |
| 14.9 | 1.26 | 1.38 | 1.22 | 0.04 | 1.12 | 0.87 | 1.28 | 0.01 | 1.220 | 0.447 | 67.55 | 4.9 |
| 15.0 | 1.28 | 1.46 | 1.23 | 0.02 | 1.15 | 0.90 | 1.26 | 0.04 | 1.234 | 0.447 | 67.98 | 5.0 |
| 15.1 | 1.27 | 1.40 | 1.17 | 0.00 | 1.14 | 0.92 | 1.16 | 0.04 | 1.215 | 0.442 | 67.63 | 4.8 |
| 15.2 | 1.23 | 1.45 | 1.24 | -0.04 | 1.09 | 0.90 | 1.16 | 0.01 | 1.222 | 0.430 | 66.31 | 4.7 |
| 15.3 | 1.25 | 1.49 | 1.26 | -0.04 | 1.03 | 0.83 | 1.08 | -0.01 | 1.223 | 0.401 | 62.15 | 4.2 |
| 15.5 | 1.32 | 1.61 | 1.30 | -0.05 | 1.08 | 0.86 | 1.32 | -0.04 | 1.263 | 0.430 | 67.53 | 4.9 |
| 16.0 | 1.34 | 1.69 | 1.28 | -0.01 | 1.18 | 0.94 | 1.19 | -0.06 | 1.275 | 0.433 | 70.24 | 5.1 |
| 16.5 | 1.29 | 1.82 | 1.04 | 0.02 | 1.05 | 1.07 | 1.18 | 0.00 | 1.256 | 0.437 | 73.15 | 5.2 |
| 17.0 | 1.50 | 1.83 | 1.34 | 0.03 | 0.85 | 1.19 | 0.92 | -0.04 | 1.303 | 0.379 | 65.29 | 4.4 |
| 17.5 | 1.64 | 1.88 | 1.31 | 0.09 | 1.03 | 1.30 | 1.07 | 0.01 | 1.338 | 0.423 | 74.98 | 5.3 |
| 18.0 | 1.70 | 1.95 | 1.47 | 0.02 | 0.98 | 1.49 | 1.03 | 0.05 | 1.373 | 0.424 | 77.41 | 5.5 |
| 18.5 | 1.81 | 1.87 | 1.48 | 0.05 | 1.05 | 1.83 | 0.89 | 0.00 | 1.388 | 0.453 | 84.96 | 6.1 |
| 19.0 | 1.96 | 1.80 | 1.91 | 0.01 | 1.22 | 1.89 | 1.07 | 0.07 | 1.457 | 0.479 | 92.16 | 7.1 |
| 19.5 | 2.26 | 1.71 | 1.90 | -0.03 | 1.65 | 1.79 | 1.35 | 0.03 | 1.498 | 0.533 | 105.42 | 8.3 |
| 20.0 | 1.92 | 1.71 | 2.01 | -0.01 | 2.07 | 2.25 | 1.70 | -0.01 | 1.522 | 0.660 | 133.76 | 10.5 |
| 20.5 | 1.57 | 0.99 | 1.44 | -0.07 | 1.95 | 2.56 | 1.96 | -0.06 | 1.391 | 0.775 | 161.04 | 12.1 |
| 21.0 | 1.61 | 1.45 | 0.87 | 0.24 | 2.00 | 2.42 | 1.87 | -0.06 | 1.375 | 0.763 | 162.38 | 11.9 |
| 21.5 | 1.79 | 1.17 | 1.54 | 0.13 | 2.33 | 2.74 | 2.13 | 0.08 | 1.472 | 0.816 | 177.88 | 13.3 |
| 22.0 | 0.92 | 0.39 | 1.01 | -0.07 | 2.47 | 2.59 | 2.44 | 0.11 | 1.302 | 0.960 | 214.07 | 16.5 |
| 22.5 | 0.73 | 0.17 | 0.62 | -0.20 | 2.38 | 2.07 | 1.88 | 0.04 | 1.157 | 0.913 | 208.17 | 15.9 |
| 23.0 | 0.85 | 0.58 | 1.05 | -0.22 | 2.71 | 2.34 | 2.15 | 0.01 | 1.297 | 0.925 | 215.63 | 15.5 |
| 23.5 | 0.14 | 0.12 | 0.53 | -0.21 | 2.45 | 2.42 | 2.31 | 0.06 | 1.156 | 1.035 | 246.43 | 19.3 |
| 24.0 | -0.31 | -0.30 | -0.15 | -0.12 | 2.71 | 2.03 | 2.35 | -0.11 | 1.031 | 1.147 | 278.98 | 24.3 |
| 24.5 | -0.72 | -0.50 | 0.00 | 0.09 | 2.08 | 1.42 | 1.74 | -0.23 | 0.832 | 1.048 | 260.27 | 25.5 |

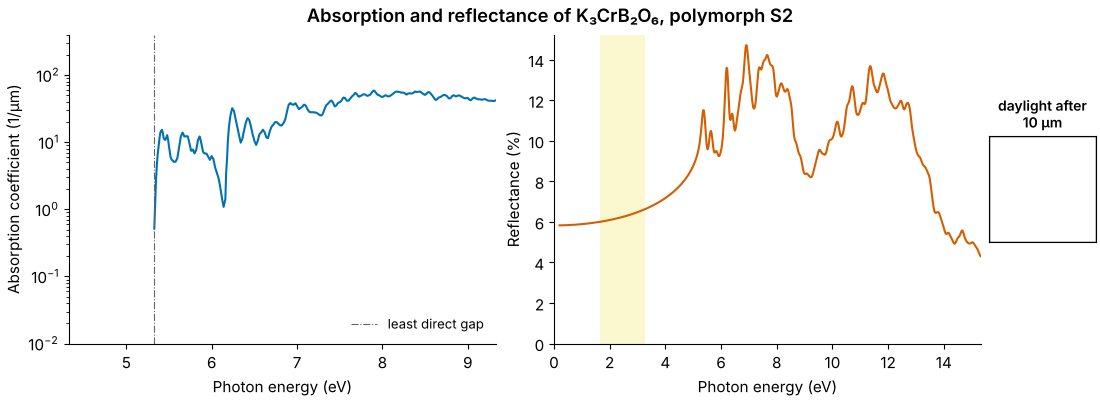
The absorption coefficient of the mean permittivity (left), and the reflectance face on as a mean over polarisations, smoothed by 0.05 eV (middle), moved up by 0.99 eV to HSE06's gap. Yellow marks the visible range. The square is the colour of daylight after 10 µm of the crystal, with no loss to reflection.

Daylight that has passed 10 µm of the crystal has the CIELAB coordinates L* 100, a* 0, b* 0, which is colourless. With no shift it has L* 100, a* 0, b* 0, which is colourless. Daylight and the eye are the CIE's standards, D65 and the observer of 1931.

These are the most prominent peaks of the mean ε₂ between bands below 15 eV, after smoothing by 0.1 eV. The shares are those of the transitions within 0.25 eV of each, by the shells on which they start and end.

| Energy (eV) | ε₂ | Largest shares |
| --- | --- | --- |
| 5.70 | 0.63 | Cr d → Cr d 45%, O p → Cr d 29% and Cr d → O p 10% |
| 6.32 | 1.03 | O p → Cr d 60%, O p → O p 13% and Cr d → Cr d 12% |
| 7.00 | 1.82 | O p → Cr d 64% and O p → O p 12% |
| 7.76 | 2.39 | O p → Cr d 60% and O p → O p 9% |
| 11.38 | 2.48 | O p → K d 35%, O p → Cr d 13% and O p → K s 10% |

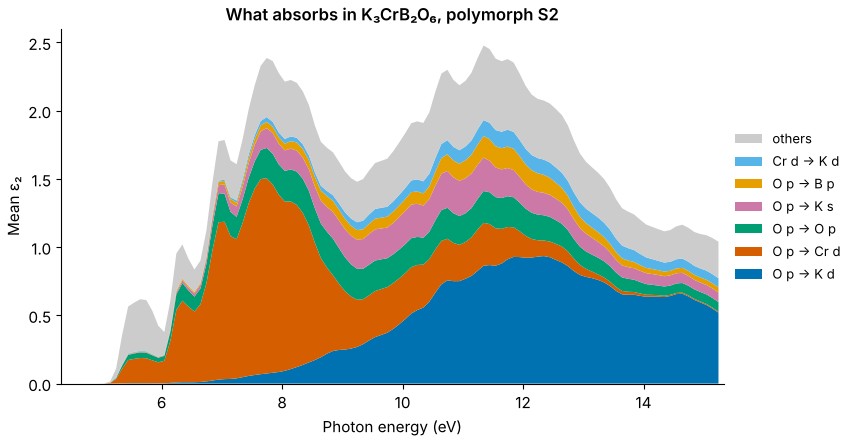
The mean ε₂, moved up by 0.99 eV to HSE06's gap, smoothed by 0.1 eV and split by the shells on which its transitions start and end. The shares are those at the coarser mesh's points, by the states' weights in the atoms' spheres.

#### Energy loss and films

A fast electron loses energy in proportion to −Im(1/ε), which peaks at a plasmon, where ε₁ passes through zero. A peak at which ε₁ stays far from zero comes from transitions between bands, and the main plasmon can lie above the range shown. Local fields, which are left out, move such peaks, and transitions above 30 eV count here only by their static part. The curve is highest near the end of its range, and isn't reliable there, since local fields can damp such a rise strongly and the calculated bands are running out.

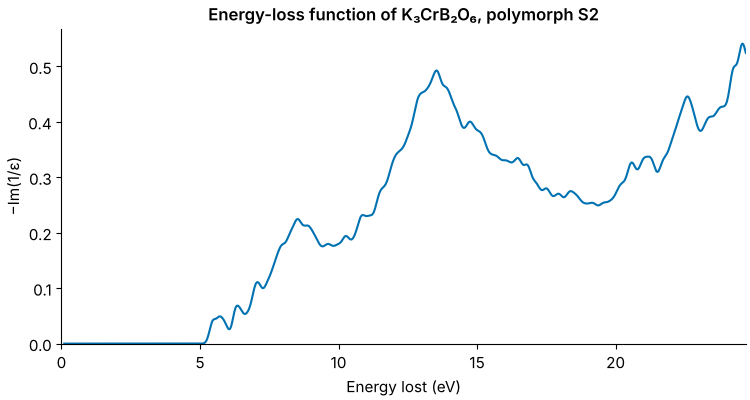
The loss function of the mean permittivity, as fast electrons would see it at small angles, moved up by 0.99 eV to HSE06's gap, smoothed by 0.1 eV.

| Peak (eV) | −Im(1/ε) | ε₁ there | ε₂ there |
| --- | --- | --- | --- |
| 13.54 | 0.49 | 0.90 | 1.31 |
| 22.60 | 0.45 | 0.57 | 2.02 |

A free-standing film of thickness d passes the share |(1 − r²) e^(iδ) / (1 − r² e^(2iδ))|² of the light, with r = (√ε − 1)/(√ε + 1) and δ = 2π √ε d/λ. The table gives it in %, for the mean permittivity.

| Wavelength (nm) | 50 nm | 200 nm | 1000 nm |
| --- | --- | --- | --- |
| 193 | 28.0 | 0.9 | 0.0 |
| 248 | 81.9 | 99.7 | 92.6 |
| 355 | 76.3 | 98.1 | 78.0 |
| 405 | 78.2 | 81.6 | 82.3 |
| 486 | 81.8 | 80.4 | 95.6 |
| 589 | 85.7 | 96.0 | 81.0 |
| 656 | 87.8 | 100.0 | 99.5 |
| 1064 | 94.5 | 81.1 | 98.1 |
| 1550 | 97.3 | 80.0 | 96.8 |
| 2500 | 98.9 | 87.6 | 84.7 |

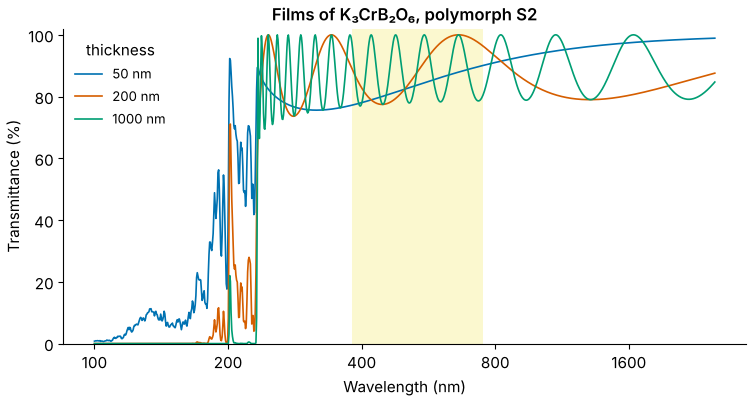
The transmittance of free-standing films of fine grains, with their interference fringes, moved up by 0.99 eV to HSE06's gap. Yellow marks the visible range.

#### Refractive index

Under the gap the principal indices are the roots of the tensor's eigenvalues, and the birefringence is the greatest less the least. The lattice's part, which lowers the index in the infrared, is left out.

| Wavelength (nm) | Least | Middle | Greatest | Mean | Birefringence |
| --- | --- | --- | --- | --- | --- |
| 248 | 1.753 | 1.788 | 1.978 | 1.840 | 0.226 |
| 355 | 1.661 | 1.673 | 1.776 | 1.703 | 0.115 |
| 405 | 1.646 | 1.656 | 1.752 | 1.685 | 0.106 |
| 486 | 1.633 | 1.641 | 1.731 | 1.668 | 0.098 |
| 589 | 1.624 | 1.631 | 1.717 | 1.657 | 0.093 |
| 656 | 1.621 | 1.627 | 1.711 | 1.653 | 0.091 |
| 1064 | 1.612 | 1.617 | 1.698 | 1.642 | 0.086 |
| 1550 | 1.609 | 1.614 | 1.694 | 1.639 | 0.085 |
| 2500 | 1.607 | 1.613 | 1.691 | 1.637 | 0.084 |
| 5000 | 1.607 | 1.612 | 1.690 | 1.636 | 0.084 |

The Abbe number is (n₅₈₉ − 1)/(n₄₈₆ − n₆₅₆) = 0.6573/0.01534 = 43. Infrared phonons and excitons, which are missing, would both lower it.

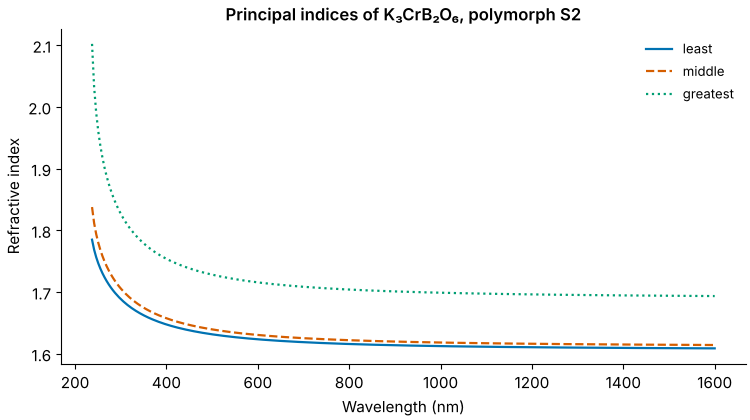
The three principal refractive indices where the crystal doesn't absorb by direct transitions, moved up by 0.99 eV to HSE06's gap. The lattice's part is left out.

Up to 4.00 eV the mean permittivity fits Sellmeier's form n² = 1.8384 + 0.8400 λ²/(λ² − 0.02660), with λ in µm, and misses by 2.5e-04 as a root mean square. From it come the group index, n − λ dn/dλ, and the dispersion of the group velocity, λ³/(2πc²) d²n/dλ². The lattice's part, which turns the dispersion negative in the infrared, is left out.

| Wavelength (nm) | Index | Group index | Dispersion (fs²/mm) |
| --- | --- | --- | --- |
| 355 | 1.704 | 1.871 | 418 |
| 405 | 1.686 | 1.801 | 306 |
| 486 | 1.669 | 1.741 | 215 |
| 589 | 1.658 | 1.703 | 157 |
| 656 | 1.653 | 1.689 | 134 |
| 1064 | 1.643 | 1.655 | 73 |
| 1550 | 1.639 | 1.645 | 48 |
| 2500 | 1.638 | 1.640 | 29 |

#### Error bars

Each value was found again from the coarser mesh's spectrum, and with the gap raised by its own error bar. Its error bar is the root of the sum of the two changes' squares. That covers the sampling of the Brillouin zone alone. The last column has each value with r²SCAN+rVV10+U's own gap, and so shows how much it hangs on the functional. Neither covers excitons, local fields or the lattice's motion.

|  | Finer mesh | Coarser mesh | Gap raised by its error bar | ± | With no shift |
| --- | --- | --- | --- | --- | --- |
| Mean electronic permittivity after the shift | 2.678 | 2.679 | 2.678 | 0.001 | 2.838 |
| Least principal permittivity | 2.581 | 2.582 | 2.581 | 0.002 | 2.721 |
| Greatest principal permittivity | 2.856 | 2.855 | 2.856 | 0.001 | 3.047 |
| Mean index at 589 nm | 1.6573 | 1.6575 | 1.6573 | 0.0002 | 1.7152 |
| Birefringence at 589 nm without local fields | 0.0926 | 0.0917 | 0.0926 | 0.0009 | 0.1116 |
| Abbe number | 42.9 | 43.0 | 42.9 | 0.1 | 30.3 |
| Energy at which absorption first reaches 1 per µm (eV) | 5.335 | 5.335 | 5.338 | 0.003 | 4.345 |
| Absorption 0.5 eV above the least direct gap (1/µm) | 8.95 | 9.69 | 8.96 | 0.74 | 7.38 |
| Absorption 1 eV above the least direct gap (1/µm) | 11.60 | 11.67 | 11.55 | 0.08 | 9.26 |
| Reflectance at 589 nm (%) | 6.12 | 6.13 | 6.12 | 0.00 | 6.94 |

The error bar of HSE06's gaps is the 0.0012 eV between its two meshes, and covers the mesh alone.

#### Limits

The shift rests on HSE06. Another hybrid can give another gap, which the error bars don't cover.

Local fields differ between the axes, so they can change the birefringence by far more than its error bar here. A self-consistent response to a field includes them, and this spectrum doesn't.

Transitions within an open shell (d–d or f–f), which are weak but can set a crystal's colour, aren't described by independent electrons. Nor are the multiplets and the pull of a hole left in such a shell, so an edge that starts on one is rough.



Further known sources of error: the limited number of empty bands.

## Carrier masses

The bands are VASP's, in r²SCAN, with a Hubbard U where the polymorph has one.

### Carrier masses of K3CrB2O6 (S2)

State S2 stands for the polymorph. Values are also given for S1, which has no share of its own.

### Ordering S2

#### The bands

The cell, in Å, is the one relaxed in r²SCAN+rVV10, with 24 atoms. Tensors below are in its Cartesian frame, directions in square brackets are the nearest short multiples of its vectors, within 8°, and k-points are fractions of its reciprocal vectors.

```
    6.0066     0.0000     0.0035
   -2.9354     0.0000     6.1421
    3.0033    -8.7046     0.0018
```

The density was found in r²SCAN+U without spin–orbit coupling, in VASP, with plane waves to 500 eV on a 5×4×5 mesh. rVV10, which serves the forces, is left out. U − J is 2.2 eV on Cr d, as fixed by matching HSE06's moment in this compound. The moments were started parallel, as in the lowest of the calculated orders, and the cell ended with 6.0 μB. That state is kept at every temperature. That parts the two spins' edges by 572 meV for holes and 357 meV for electrons. Once heat disorders the moments both spins would count alike, which can double a band's effective density of states and add up to (k/e) ln 2 to the size of its Seebeck coefficient.

VASP printed these iterations, with the energy, its change and the residuals:

```
       N       E                     dE             d eps       ncg     rms          rms(c)
DAV:   1     0.342478982198E+04    0.34248E+04   -0.69333E+04 15800   0.162E+03
DAV:   2     0.413085917438E+03   -0.30117E+04   -0.28946E+04 24464   0.913E+02
DAV:   3    -0.244490367782E+03   -0.65758E+03   -0.62592E+03 28500   0.431E+02
DAV:   4    -0.330317283461E+03   -0.85827E+02   -0.83863E+02 28512   0.162E+02
DAV:   5    -0.338230128257E+03   -0.79128E+01   -0.75766E+01 28512   0.625E+01
DAV:   6    -0.339543637892E+03   -0.13135E+01   -0.12456E+01 28488   0.188E+01    0.561E+01
DAV:   7    -0.238775619223E+03    0.10077E+03   -0.22440E+02 26776   0.804E+01    0.253E+01
DAV:   8    -0.240878561191E+03   -0.21029E+01   -0.16521E+01 26936   0.322E+01    0.187E+01
DAV:   9    -0.240062517747E+03    0.81604E+00   -0.96861E+00 26384   0.220E+01    0.107E+01
DAV:  10    -0.240239281165E+03   -0.17676E+00   -0.19695E+00 26448   0.793E+00    0.570E+00
DAV:  11    -0.240335114731E+03   -0.95834E-01   -0.29995E-01 26344   0.418E+00    0.221E+00
DAV:  12    -0.240386048877E+03   -0.50934E-01   -0.72202E-02 27320   0.322E+00    0.863E-01
DAV:  13    -0.240387914732E+03   -0.18659E-02   -0.14384E-02 26736   0.983E-01    0.661E-01
DAV:  14    -0.240394020925E+03   -0.61062E-02   -0.11614E-02 23904   0.616E-01    0.212E-01
DAV:  15    -0.240394141485E+03   -0.12056E-03   -0.24531E-03 25360   0.399E-01    0.648E-02
DAV:  16    -0.240394215489E+03   -0.74005E-04   -0.31254E-04 19064   0.136E-01    0.421E-02
DAV:  17    -0.240394228919E+03   -0.13429E-04   -0.51957E-05 12496   0.102E-01    0.233E-02
DAV:  18    -0.240394219584E+03    0.93347E-05   -0.45687E-05 12160   0.895E-02    0.127E-02
DAV:  19    -0.240394218323E+03    0.12606E-05   -0.22466E-05 11888   0.824E-02
   1 F= -.24039422E+03 E0= -.24039422E+03  d E =-.137014E-38  mag=     6.0002
```

Transport needs the bands' slopes within a few kT of each edge, which a uniform mesh smooths over where a valley is narrow. So the levels were found on an 8×8×8 mesh. No band bends sharply enough near an edge to need a finer spacing there. The mesh has 150 distinct k-points. 17 valence and 12 conduction levels come within 1.2 eV of the edges, and BoltzTraP2 fitted each by a Fourier series that reaches 129 Å in real space.

These are the levels in eV that VASP returned at those k-points, beginning with the nearest to either edge. V1 is the highest valence level and C1 the lowest conduction level.

| k | V3 | V2 | V1 | C1 | C2 | C3 |
| --- | --- | --- | --- | --- | --- | --- |
| (0.5, 0.25, −0.25) | 2.7234 | 2.8801 | 2.9564 | 7.3217 | 7.3717 | 7.5105 |
| (0.5, 0.375, 0.25) | 2.6529 | 2.9451 | 3.0014 | 7.3758 | 7.3780 | 7.4752 |
| (0.5, 0.375, 0.125) | 2.6627 | 2.9400 | 2.9979 | 7.3541 | 7.3966 | 7.4662 |
| (0.5, 0.5, 0) | 2.6696 | 2.9171 | 2.9970 | 7.3358 | 7.3975 | 7.4597 |
| (0.5, 0.25, −0.375) | 2.7040 | 2.9036 | 2.9601 | 7.3272 | 7.3768 | 7.5048 |
| (0.5, 0.5, 0.125) | 2.6714 | 2.9170 | 2.9958 | 7.3407 | 7.3834 | 7.4734 |
| (0.5, 0.375, −0.25) | 2.7050 | 2.8932 | 2.9726 | 7.3289 | 7.3663 | 7.5018 |
| (0.375, −0.375, −0.375) | 2.6393 | 2.9306 | 2.9945 | 7.3676 | 7.3887 | 7.4603 |
| (0.5, 0.5, 0.25) | 2.6734 | 2.9169 | 2.9945 | 7.3497 | 7.3677 | 7.4859 |
| (0.5, 0.125, −0.25) | 2.7148 | 2.8859 | 2.9633 | 7.3296 | 7.3828 | 7.5050 |
| (0.5, 0.375, −0.375) | 2.6931 | 2.9049 | 2.9774 | 7.3306 | 7.3745 | 7.4927 |
| (0.375, 0.5, 0.125) | 2.6915 | 2.9331 | 2.9923 | 7.3501 | 7.3690 | 7.4814 |
| (0.375, 0.375, 0.125) | 2.6776 | 2.9557 | 2.9919 | 7.3645 | 7.3866 | 7.4813 |
| (0.375, 0.5, 0) | 2.6793 | 2.9253 | 2.9914 | 7.3418 | 7.3898 | 7.4628 |
| (0.375, −0.25, 0.125) | 2.7415 | 2.9018 | 2.9487 | 7.3325 | 7.3672 | 7.4968 |
| (0.5, 0.125, −0.375) | 2.7001 | 2.9019 | 2.9665 | 7.3332 | 7.3889 | 7.4969 |
| (0.375, −0.375, 0.5) | 2.6591 | 2.9269 | 2.9906 | 7.3501 | 7.3944 | 7.4566 |
| (0.375, 0.25, −0.375) | 2.6852 | 2.8827 | 2.9639 | 7.3336 | 7.3811 | 7.4950 |
| (0.375, −0.25, −0.375) | 2.6366 | 2.9571 | 2.9887 | 7.3712 | 7.4027 | 7.4696 |
| (0.5, 0.375, 0) | 2.6747 | 2.9254 | 2.9883 | 7.3381 | 7.3921 | 7.4730 |
| (0.375, −0.125, 0.125) | 2.7450 | 2.9000 | 2.9422 | 7.3359 | 7.3793 | 7.4919 |
| (0.375, 0.5, 0.5) | 2.6667 | 2.9142 | 2.9876 | 7.3425 | 7.3969 | 7.4545 |
| (0.375, 0.375, −0.375) | 2.6802 | 2.8881 | 2.9672 | 7.3365 | 7.3783 | 7.4860 |
| (0.5, 0.25, 0.25) | 2.6557 | 2.9710 | 2.9859 | 7.3768 | 7.4081 | 7.4868 |
| (0.375, −0.375, 0.125) | 2.7188 | 2.9132 | 2.9738 | 7.3383 | 7.3614 | 7.4911 |
| (0.375, 0.375, 0) | 2.6797 | 2.9404 | 2.9850 | 7.3482 | 7.4002 | 7.4662 |
| (0.375, 0.375, 0.5) | 2.6787 | 2.9132 | 2.9747 | 7.3390 | 7.3920 | 7.4723 |
| (0.5, 0.125, 0.25) | 2.6650 | 2.9524 | 2.9846 | 7.3636 | 7.4234 | 7.4663 |
| (0.375, −0.25, 0) | 2.6974 | 2.9287 | 2.9603 | 7.3403 | 7.3774 | 7.4852 |
| (0.375, −0.375, 0) | 2.6899 | 2.9202 | 2.9821 | 7.3404 | 7.3771 | 7.4750 |
| (0.375, 0, −0.375) | 2.6516 | 2.9275 | 2.9833 | 7.3523 | 7.4069 | 7.4786 |
| (0.375, 0.5, −0.375) | 2.6587 | 2.9056 | 2.9832 | 7.3511 | 7.3808 | 7.4695 |
| (0.375, 0.25, 0.5) | 2.6811 | 2.9127 | 2.9693 | 7.3407 | 7.3923 | 7.4821 |
| (0.375, 0.125, −0.375) | 2.6729 | 2.8957 | 2.9749 | 7.3412 | 7.3909 | 7.4901 |
| (0.375, −0.125, 0) | 2.6986 | 2.9316 | 2.9511 | 7.3423 | 7.3892 | 7.4807 |
| (0.5, 0.125, 0.125) | 2.6680 | 2.9467 | 2.9815 | 7.3562 | 7.4222 | 7.4631 |
| (0.5, 0.25, 0) | 2.6775 | 2.9410 | 2.9694 | 7.3424 | 7.3907 | 7.4901 |
| (0.5, 0, 0) | 2.6807 | 2.9168 | 2.9811 | 7.3427 | 7.4211 | 7.4602 |
| (0.5, 0, 0.125) | 2.6849 | 2.9152 | 2.9806 | 7.3441 | 7.4102 | 7.4740 |
| (0.5, 0.125, 0) | 2.6787 | 2.9289 | 2.9741 | 7.3433 | 7.4054 | 7.4778 |
| (0.5, 0.25, 0.125) | 2.6628 | 2.9643 | 2.9805 | 7.3632 | 7.4057 | 7.4771 |
| (0.5, 0, 0.25) | 2.6894 | 2.9134 | 2.9800 | 7.3458 | 7.4022 | 7.4857 |
| (0.25, 0.5, 0.125) | 2.7134 | 2.9495 | 2.9795 | 7.3584 | 7.3614 | 7.4771 |
| (0.375, 0.125, 0.5) | 2.6767 | 2.9101 | 2.9766 | 7.3446 | 7.4040 | 7.4691 |
| (0.25, −0.25, −0.375) | 2.6158 | 2.9451 | 2.9790 | 7.3743 | 7.4088 | 7.4632 |
| (0.375, 0, 0.5) | 2.6663 | 2.9249 | 2.9784 | 7.3488 | 7.4151 | 7.4585 |
| (0.375, −0.25, 0.5) | 2.6581 | 2.9473 | 2.9784 | 7.3550 | 7.3940 | 7.4699 |
| (0.25, 0.5, 0) | 2.7031 | 2.9423 | 2.9783 | 7.3529 | 7.3740 | 7.4687 |
| (0.25, 0.375, 0.125) | 2.6980 | 2.9620 | 2.9780 | 7.3653 | 7.3758 | 7.4941 |
| (0.375, 0, 0.125) | 2.7281 | 2.9109 | 2.9594 | 7.3459 | 7.3969 | 7.4742 |
| (0.375, −0.125, −0.375) | 2.6362 | 2.9635 | 2.9777 | 7.3633 | 7.4141 | 7.4754 |
| (0.375, 0, 0) | 2.6967 | 2.9189 | 2.9686 | 7.3464 | 7.4081 | 7.4616 |
| (0.25, −0.25, 0.5) | 2.6332 | 2.9409 | 2.9771 | 7.3700 | 7.4018 | 7.4483 |
| (0.375, 0.125, 0) | 2.6886 | 2.9273 | 2.9769 | 7.3512 | 7.4219 | 7.4483 |
| (0.375, 0.25, 0.125) | 2.6843 | 2.9675 | 2.9763 | 7.3678 | 7.4095 | 7.4682 |
| (0.25, 0.375, 0) | 2.6954 | 2.9519 | 2.9761 | 7.3576 | 7.3877 | 7.4773 |
| (0.375, 0.25, 0) | 2.6815 | 2.9458 | 2.9754 | 7.3538 | 7.4073 | 7.4679 |
| (0.375, 0.125, 0.125) | 2.7026 | 2.9385 | 2.9747 | 7.3578 | 7.4206 | 7.4505 |
| (0.25, −0.375, 0.5) | 2.6402 | 2.9235 | 2.9741 | 7.3722 | 7.3955 | 7.4389 |
| (0.25, 0, −0.375) | 2.6206 | 2.9430 | 2.9738 | 7.3627 | 7.4092 | 7.4829 |
| (0.25, −0.375, −0.375) | 2.6233 | 2.9221 | 2.9736 | 7.3843 | 7.3929 | 7.4467 |
| (0.25, −0.375, 0.125) | 2.7391 | 2.9328 | 2.9637 | 7.3506 | 7.3553 | 7.4715 |
| (0.25, 0.5, 0.375) | 2.6799 | 2.9258 | 2.9731 | 7.3545 | 7.3912 | 7.4502 |
| (0.25, −0.375, 0.375) | 2.6783 | 2.9268 | 2.9731 | 7.3590 | 7.3799 | 7.4491 |
| (0.25, −0.375, 0) | 2.7206 | 2.9305 | 2.9679 | 7.3515 | 7.3631 | 7.4647 |
| (0.25, 0, 0.5) | 2.6347 | 2.9381 | 2.9723 | 7.3627 | 7.4080 | 7.4585 |
| (0.25, −0.25, 0.125) | 2.7627 | 2.9175 | 2.9387 | 7.3516 | 7.3592 | 7.4698 |
| (0.25, −0.125, 0.5) | 2.6279 | 2.9519 | 2.9721 | 7.3655 | 7.4090 | 7.4578 |
| (0.25, 0.375, 0.375) | 2.6832 | 2.9275 | 2.9690 | 7.3531 | 7.4004 | 7.4573 |
| (0.375, −0.125, 0.5) | 2.6578 | 2.9526 | 2.9680 | 7.3532 | 7.4057 | 7.4684 |
| (0.25, 0.125, −0.375) | 2.6396 | 2.9112 | 2.9705 | 7.3585 | 7.3989 | 7.4753 |
| (0.25, 0.125, 0.5) | 2.6514 | 2.9137 | 2.9704 | 7.3583 | 7.4025 | 7.4563 |
| (0.25, −0.25, 0) | 2.7335 | 2.9236 | 2.9490 | 7.3539 | 7.3655 | 7.4638 |
| (0.25, 0.25, 0.5) | 2.6633 | 2.8997 | 2.9636 | 7.3542 | 7.3986 | 7.4573 |
| (0.25, 0.25, 0.375) | 2.6848 | 2.9225 | 2.9685 | 7.3543 | 7.4088 | 7.4435 |
| (0.25, 0.25, 0) | 2.7085 | 2.9455 | 2.9692 | 7.3581 | 7.4046 | 7.4459 |
| (0.25, −0.125, −0.375) | 2.6107 | 2.9646 | 2.9689 | 7.3670 | 7.4142 | 7.4895 |
| (0.25, 0.375, 0.5) | 2.6655 | 2.9002 | 2.9601 | 7.3553 | 7.3982 | 7.4533 |
| (0.25, 0.25, −0.375) | 2.6530 | 2.8897 | 2.9608 | 7.3554 | 7.3924 | 7.4682 |
| (0.25, 0.125, 0.375) | 2.6846 | 2.9199 | 2.9677 | 7.3578 | 7.4110 | 7.4340 |
| (0.125, −0.375, 0) | 2.7458 | 2.9465 | 2.9542 | 7.3564 | 7.3652 | 7.4455 |
| (0.25, −0.125, 0.125) | 2.7758 | 2.9096 | 2.9215 | 7.3564 | 7.3711 | 7.4633 |
| (0.125, −0.125, 0.375) | 2.6429 | 2.9319 | 2.9674 | 7.3713 | 7.4098 | 7.4356 |
| (0.25, −0.25, 0.375) | 2.6771 | 2.9324 | 2.9674 | 7.3611 | 7.3818 | 7.4519 |
| (0.125, 0, 0.375) | 2.6421 | 2.9301 | 2.9671 | 7.3730 | 7.4089 | 7.4384 |
| (0, 0, 0.375) | 2.6130 | 2.9360 | 2.9669 | 7.3797 | 7.4288 | 7.4447 |
| (0.125, −0.25, 0) | 2.7629 | 2.9288 | 2.9402 | 7.3575 | 7.3645 | 7.4377 |
| (0.125, 0.375, 0) | 2.7225 | 2.9543 | 2.9662 | 7.3606 | 7.3782 | 7.4617 |
| (0.125, 0.5, 0) | 2.7197 | 2.9555 | 2.9662 | 7.3616 | 7.3674 | 7.4703 |
| (0, 0.25, 0.125) | 2.7476 | 2.9289 | 2.9502 | 7.3577 | 7.3871 | 7.4145 |
| (0.25, 0.125, 0) | 2.7264 | 2.9281 | 2.9585 | 7.3577 | 7.4083 | 7.4316 |
| (0.25, −0.125, 0) | 2.7387 | 2.9249 | 2.9323 | 7.3577 | 7.3769 | 7.4587 |
| (0, 0.25, 0) | 2.7708 | 2.9289 | 2.9476 | 7.3578 | 7.3804 | 7.4132 |
| (0.125, 0.25, 0) | 2.7483 | 2.9404 | 2.9554 | 7.3578 | 7.3959 | 7.4201 |
| (0.25, 0, 0.125) | 2.7684 | 2.9160 | 2.9281 | 7.3579 | 7.3856 | 7.4511 |
| (0.25, 0.125, 0.125) | 2.7456 | 2.9362 | 2.9486 | 7.3580 | 7.4031 | 7.4359 |
| (0.25, 0.5, 0.5) | 2.6562 | 2.9087 | 2.9656 | 7.3634 | 7.3986 | 7.4406 |
| (0, 0.375, 0) | 2.7468 | 2.9499 | 2.9585 | 7.3584 | 7.3786 | 7.4367 |
| (0.25, 0.375, −0.375) | 2.6547 | 2.8878 | 2.9559 | 7.3588 | 7.3914 | 7.4578 |
| (0.125, −0.125, 0.5) | 2.6054 | 2.9481 | 2.9647 | 7.3755 | 7.4269 | 7.4597 |
| (0.25, 0, 0) | 2.7371 | 2.9201 | 2.9420 | 7.3592 | 7.3899 | 7.4474 |
| (0, 0, 0.25) | 2.6736 | 2.9180 | 2.9644 | 7.3723 | 7.4039 | 7.4268 |
| (0.125, 0, 0.5) | 2.6067 | 2.9470 | 2.9641 | 7.3744 | 7.4225 | 7.4670 |
| (0.125, 0.25, 0.25) | 2.7151 | 2.9298 | 2.9583 | 7.3598 | 7.4047 | 7.4175 |
| (0.125, −0.25, 0.25) | 2.7157 | 2.9284 | 2.9536 | 7.3599 | 7.3790 | 7.4341 |
| (0, 0.125, 0.125) | 2.7499 | 2.9126 | 2.9467 | 7.3605 | 7.3828 | 7.4162 |
| (0, 0.375, 0.125) | 2.7314 | 2.9460 | 2.9550 | 7.3608 | 7.3828 | 7.4342 |
| (0.25, 0.25, 0.125) | 2.7195 | 2.9607 | 2.9627 | 7.3615 | 7.3982 | 7.4507 |
| (0.25, 0, 0.375) | 2.6778 | 2.9284 | 2.9626 | 7.3615 | 7.4008 | 7.4440 |
| (0.125, 0.375, 0.25) | 2.7013 | 2.9391 | 2.9615 | 7.3614 | 7.3891 | 7.4517 |
| (0.25, −0.125, 0.375) | 2.6741 | 2.9362 | 2.9605 | 7.3616 | 7.3922 | 7.4515 |
| (0.25, 0.5, −0.375) | 2.6440 | 2.9013 | 2.9621 | 7.3727 | 7.3909 | 7.4468 |
| (0.125, 0.125, 0) | 2.7664 | 2.9207 | 2.9406 | 7.3618 | 7.3906 | 7.4137 |
| (0, 0.25, 0.25) | 2.6924 | 2.9288 | 2.9511 | 7.3622 | 7.3989 | 7.4205 |
| (0, 0.125, 0) | 2.7827 | 2.9096 | 2.9351 | 7.3628 | 7.3709 | 7.4136 |
| (0.125, −0.125, 0) | 2.7715 | 2.9119 | 2.9313 | 7.3630 | 7.3720 | 7.4325 |
| (0.125, 0.125, 0.375) | 2.6560 | 2.9247 | 2.9608 | 7.3702 | 7.4032 | 7.4332 |
| (0, 0.5, 0) | 2.7149 | 2.9607 | 2.9607 | 7.3666 | 7.3668 | 7.4839 |
| (0.125, 0.5, 0.25) | 2.6992 | 2.9419 | 2.9605 | 7.3661 | 7.3763 | 7.4594 |
| (0.125, −0.375, 0.25) | 2.7126 | 2.9381 | 2.9556 | 7.3634 | 7.3736 | 7.4393 |
| (0, 0.125, 0.375) | 2.6213 | 2.9343 | 2.9601 | 7.3767 | 7.4197 | 7.4415 |
| (0, 0.125, 0.25) | 2.6812 | 2.9212 | 2.9600 | 7.3672 | 7.3998 | 7.4255 |
| (0, 0, 0.125) | 2.7481 | 2.9061 | 2.9456 | 7.3642 | 7.3823 | 7.4177 |
| (0.125, 0.125, 0.5) | 2.6207 | 2.9295 | 2.9595 | 7.3727 | 7.4115 | 7.4575 |
| (0.125, −0.25, 0.375) | 2.6543 | 2.9321 | 2.9595 | 7.3698 | 7.3995 | 7.4315 |
| (0.125, −0.125, 0.25) | 2.7118 | 2.9185 | 2.9546 | 7.3647 | 7.3875 | 7.4317 |
| (0.125, 0.125, 0.25) | 2.7176 | 2.9206 | 2.9545 | 7.3652 | 7.3955 | 7.4190 |
| (0.125, 0.25, 0.375) | 2.6676 | 2.9183 | 2.9556 | 7.3653 | 7.4067 | 7.4267 |
| (0.125, −0.25, 0.5) | 2.6143 | 2.9371 | 2.9578 | 7.3780 | 7.4206 | 7.4418 |
| (0, 0, 0) | 2.7857 | 2.9020 | 2.9296 | 7.3665 | 7.3674 | 7.4151 |
| (0, 0.375, 0.25) | 2.6905 | 2.9363 | 2.9456 | 7.3671 | 7.3927 | 7.4299 |
| (0.125, 0.375, 0.375) | 2.6689 | 2.9185 | 2.9521 | 7.3673 | 7.4003 | 7.4391 |
| (0, 0.5, 0.125) | 2.7045 | 2.9553 | 2.9554 | 7.3702 | 7.3703 | 7.4771 |
| (0, 0, 0.5) | 2.5948 | 2.9545 | 2.9553 | 7.3819 | 7.4365 | 7.4834 |
| (0.125, 0, 0) | 2.7733 | 2.9084 | 2.9308 | 7.3686 | 7.3771 | 7.4247 |
| (0.125, 0, 0.25) | 2.7121 | 2.9158 | 2.9541 | 7.3697 | 7.3901 | 7.4276 |
| (0.125, 0.25, 0.5) | 2.6344 | 2.9107 | 2.9513 | 7.3712 | 7.4045 | 7.4448 |
| (0.125, −0.375, 0.375) | 2.6624 | 2.9290 | 2.9519 | 7.3749 | 7.3891 | 7.4317 |
| (0, 0.25, 0.375) | 2.6362 | 2.9301 | 2.9458 | 7.3722 | 7.4093 | 7.4333 |
| (0, 0.125, 0.5) | 2.6014 | 2.9474 | 2.9509 | 7.3801 | 7.4301 | 7.4719 |
| (0.125, 0.5, 0.375) | 2.6666 | 2.9232 | 2.9501 | 7.3762 | 7.3881 | 7.4438 |
| (0.125, 0.375, 0.5) | 2.6394 | 2.9039 | 2.9440 | 7.3751 | 7.4033 | 7.4347 |
| (0, 0.375, 0.375) | 2.6421 | 2.9261 | 2.9347 | 7.3757 | 7.4011 | 7.4306 |
| (0.125, −0.375, 0.5) | 2.6247 | 2.9226 | 2.9473 | 7.3853 | 7.4054 | 7.4326 |
| (0, 0.25, 0.5) | 2.6133 | 2.9325 | 2.9406 | 7.3776 | 7.4156 | 7.4524 |
| (0, 0.5, 0.25) | 2.6755 | 2.9419 | 2.9419 | 7.3787 | 7.3788 | 7.4609 |
| (0, 0.375, 0.5) | 2.6189 | 2.9219 | 2.9297 | 7.3807 | 7.4034 | 7.4383 |
| (0.125, 0.5, 0.5) | 2.6368 | 2.9099 | 2.9419 | 7.3873 | 7.3969 | 7.4321 |
| (0, 0.5, 0.375) | 2.6384 | 2.9280 | 2.9281 | 7.3873 | 7.3874 | 7.4449 |
| (0, 0.5, 0.5) | 2.6189 | 2.9221 | 2.9222 | 7.3910 | 7.3911 | 7.4383 |

BoltzTraP2 returned 3.0021 eV for the valence band's top and 7.3217 eV for the conduction band's bottom. Their difference is a gap of 4.320 eV, against 3.356 eV in the run that relaxed the cell, which had rVV10 and other settings, and no Hubbard term. The gap is left as it is, with no hybrid's correction.

A series can swing between its points, so 40 further k-points beside the edges were calculated and kept out of the fit:

| k | V1 calculated | V1 fitted | C1 calculated | C1 fitted |
| --- | --- | --- | --- | --- |
| (0.379, −0.384, −0.38) | 2.9945 | 2.9945 | 7.3653 | 7.3658 |
| (0.355, −0.381, −0.361) | 2.9919 | 2.9918 | 7.3722 | 7.3703 |
| (0.363, −0.351, −0.41) | 2.9929 | 2.9930 | 7.3657 | 7.3663 |
| (0.324, −0.331, −0.347) | 2.9895 | 2.9896 | 7.3778 | 7.3754 |
| (−0.496, 0.116, −0.255) | 2.9639 | 2.9639 | 7.3304 | 7.3305 |
| (0.48, 0.119, −0.236) | 2.9671 | 2.9670 | 7.3312 | 7.3314 |
| (0.488, 0.149, −0.285) | 2.9623 | 2.9623 | 7.3278 | 7.3279 |
| (0.449, 0.169, −0.222) | 2.9652 | 2.9652 | 7.3291 | 7.3293 |
| (−0.496, 0.241, −0.38) | 2.9598 | 2.9598 | 7.3279 | 7.3279 |
| (0.48, 0.244, −0.361) | 2.9600 | 2.9600 | 7.3258 | 7.3259 |
| (0.488, 0.274, −0.41) | 2.9643 | 2.9642 | 7.3298 | 7.3300 |
| (0.449, 0.294, −0.347) | 2.9624 | 2.9625 | 7.3256 | 7.3258 |
| (−0.496, 0.241, −0.255) | 2.9559 | 2.9558 | 7.3218 | 7.3218 |
| (0.48, 0.244, −0.236) | 2.9578 | 2.9578 | 7.3224 | 7.3225 |
| (0.488, 0.274, −0.285) | 2.9587 | 2.9587 | 7.3222 | 7.3223 |
| (0.449, 0.294, −0.222) | 2.9619 | 2.9619 | 7.3249 | 7.3252 |
| (−0.496, 0.366, 0.12) | 2.9969 | 2.9967 | 7.3539 | 7.3536 |
| (0.48, 0.369, 0.139) | 2.9980 | 2.9977 | 7.3589 | 7.3604 |
| (0.488, 0.399, 0.09) | 2.9974 | 2.9977 | 7.3474 | 7.3467 |
| (0.449, 0.419, 0.153) | 2.9996 | 3.0000 | 7.3576 | 7.3600 |
| (−0.496, 0.366, 0.245) | 3.0011 | 3.0009 | 7.3759 | 7.3767 |
| (0.48, 0.369, 0.264) | 3.0004 | 3.0000 | 7.3729 | 7.3746 |
| (0.488, 0.399, 0.215) | 3.0015 | 3.0018 | 7.3676 | 7.3702 |
| (0.449, 0.419, 0.278) | 3.0000 | 3.0004 | 7.3603 | 7.3626 |
| (−0.496, 0.366, −0.38) | 2.9765 | 2.9765 | 7.3304 | 7.3304 |
| (0.48, 0.369, −0.361) | 2.9739 | 2.9739 | 7.3293 | 7.3294 |
| (0.488, 0.399, −0.41) | 2.9831 | 2.9832 | 7.3327 | 7.3327 |
| (0.449, 0.419, −0.347) | 2.9793 | 2.9793 | 7.3348 | 7.3346 |
| (−0.496, 0.366, −0.255) | 2.9711 | 2.9711 | 7.3279 | 7.3280 |
| (0.48, 0.369, −0.236) | 2.9710 | 2.9709 | 7.3282 | 7.3282 |
| (0.488, 0.399, −0.285) | 2.9769 | 2.9768 | 7.3318 | 7.3317 |
| (0.449, 0.419, −0.222) | 2.9787 | 2.9787 | 7.3349 | 7.3348 |
| (−0.496, 0.491, −0.005) | 2.9970 | 2.9969 | 7.3358 | 7.3358 |
| (0.48, 0.494, 0.014) | 2.9970 | 2.9970 | 7.3363 | 7.3361 |
| (0.488, −0.476, −0.035) | 2.9972 | 2.9972 | 7.3368 | 7.3366 |
| (0.449, −0.456, 0.028) | 2.9940 | 2.9939 | 7.3365 | 7.3361 |
| (−0.496, 0.491, 0.12) | 2.9965 | 2.9966 | 7.3410 | 7.3410 |
| (0.48, 0.494, 0.139) | 2.9965 | 2.9966 | 7.3436 | 7.3442 |
| (0.488, −0.476, 0.09) | 2.9944 | 2.9944 | 7.3372 | 7.3369 |
| (0.449, −0.456, 0.153) | 2.9899 | 2.9899 | 7.3407 | 7.3407 |

Over all the bands, weighted by how near each level is to its edge, the root mean square miss is 0.6 meV. The series overshoots the calculated edges by 1 meV at most.

#### Valleys and band edges

A valley is a minimum of a band's distance from the gap. Minima with a barrier of under 15 meV between them count as one valley, which is placed at a point of symmetry if it holds one, and its depth is that of its lowest point. These lie within 0.3 eV of their edge. Copies are those that symmetry makes, less any that are joined in that way, and more copies or bands hold more carriers at the same energy. Each band here holds one electron to a cell, since the two spins are counted apart.

| Carriers | k | Depth (eV) | Copies | Bands |
| --- | --- | --- | --- | --- |
| holes | (0.5, 0.5, 0) | 0.000 | 1 | 1 |
| holes | (0, 0.5, 0) | 0.030 | 1 | 1 |
| holes | (0, 0, 0) | 0.216 | 1 | 1 |
| holes | (0, 0.5, 0) | 0.287 | 1 | 1 |
| electrons | (0.5, 0.5, 0) | 0.000 | 1 | 1 |
| electrons | (0, 0.5, 0) | 0.033 | 1 | 1 |
| electrons | (0, 0, 0) | 0.087 | 1 | 1 |
| electrons | (0, 0.5, 0.5) | 0.117 | 1 | 1 |

The highest valence band is 0.08 eV wide among the calculated points, and the lowest conduction band 0.07 eV.

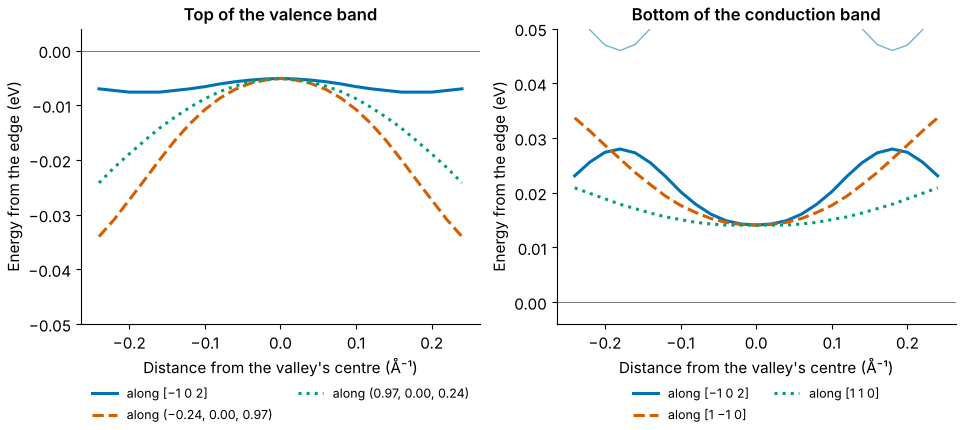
The interpolated bands of state S2 of K3CrB2O6 near each edge, in r²SCAN+U, along the three principal axes of that side's conductivity. Thick lines are the band at the edge, and thin ones any of the next three that come into view. The two panels have their own scales.

The band at the holes' edge, in eV from that edge, through k = (0.5, 0.5, 0):

| Distance (Å⁻¹) | Along [−1 0 2] | Along (−0.24, 0.00, 0.97) | Along (0.97, 0.00, 0.24) |
| --- | --- | --- | --- |
| −0.24 | −0.0070 | −0.0340 | −0.0242 |
| −0.22 | −0.0073 | −0.0309 | −0.0214 |
| −0.20 | −0.0076 | −0.0273 | −0.0189 |
| −0.18 | −0.0076 | −0.0237 | −0.0165 |
| −0.16 | −0.0076 | −0.0200 | −0.0142 |
| −0.14 | −0.0073 | −0.0165 | −0.0122 |
| −0.12 | −0.0070 | −0.0134 | −0.0104 |
| −0.10 | −0.0066 | −0.0108 | −0.0088 |
| −0.08 | −0.0061 | −0.0087 | −0.0075 |
| −0.06 | −0.0057 | −0.0071 | −0.0065 |
| −0.04 | −0.0054 | −0.0060 | −0.0057 |
| −0.02 | −0.0052 | −0.0054 | −0.0053 |
| 0.00 | −0.0051 | −0.0051 | −0.0051 |
| 0.02 | −0.0052 | −0.0054 | −0.0053 |
| 0.04 | −0.0054 | −0.0060 | −0.0057 |
| 0.06 | −0.0057 | −0.0071 | −0.0065 |
| 0.08 | −0.0061 | −0.0087 | −0.0075 |
| 0.10 | −0.0066 | −0.0108 | −0.0088 |
| 0.12 | −0.0070 | −0.0134 | −0.0104 |
| 0.14 | −0.0073 | −0.0165 | −0.0122 |
| 0.16 | −0.0076 | −0.0200 | −0.0142 |
| 0.18 | −0.0076 | −0.0237 | −0.0165 |
| 0.20 | −0.0076 | −0.0273 | −0.0189 |
| 0.22 | −0.0073 | −0.0309 | −0.0214 |
| 0.24 | −0.0070 | −0.0340 | −0.0242 |

Its rise is its mean move away from the gap at ±0.04 Å⁻¹, and a parabola has m/mₑ = 3.81 eV Å² × k² over that rise. These masses are the fitted series' at this one point, and the next section's average over all the warm carriers. A rise that is smaller than the fit's miss of 0.6 meV gives only a rough one.

| Along | Rise (meV) | Mass (mₑ) |
| --- | --- | --- |
| [−1 0 2] | 0.30 | 20 |
| (−0.24, 0.00, 0.97) | 0.90 | 6.8 |
| (0.97, 0.00, 0.24) | 0.60 | 10 |

The band at the electrons' edge, in eV from that edge, through k = (0.5, 0.5, 0):

| Distance (Å⁻¹) | Along [−1 0 2] | Along [1 −1 0] | Along [1 1 0] |
| --- | --- | --- | --- |
| −0.24 | 0.0231 | 0.0337 | 0.0209 |
| −0.22 | 0.0256 | 0.0313 | 0.0199 |
| −0.20 | 0.0274 | 0.0287 | 0.0189 |
| −0.18 | 0.0280 | 0.0262 | 0.0179 |
| −0.16 | 0.0273 | 0.0237 | 0.0171 |
| −0.14 | 0.0255 | 0.0215 | 0.0163 |
| −0.12 | 0.0230 | 0.0194 | 0.0156 |
| −0.10 | 0.0202 | 0.0177 | 0.0151 |
| −0.08 | 0.0179 | 0.0164 | 0.0146 |
| −0.06 | 0.0161 | 0.0153 | 0.0143 |
| −0.04 | 0.0149 | 0.0146 | 0.0141 |
| −0.02 | 0.0143 | 0.0142 | 0.0141 |
| 0.00 | 0.0141 | 0.0141 | 0.0141 |
| 0.02 | 0.0143 | 0.0142 | 0.0141 |
| 0.04 | 0.0149 | 0.0146 | 0.0141 |
| 0.06 | 0.0161 | 0.0153 | 0.0143 |
| 0.08 | 0.0179 | 0.0164 | 0.0146 |
| 0.10 | 0.0202 | 0.0177 | 0.0151 |
| 0.12 | 0.0230 | 0.0194 | 0.0156 |
| 0.14 | 0.0255 | 0.0215 | 0.0163 |
| 0.16 | 0.0273 | 0.0237 | 0.0171 |
| 0.18 | 0.0280 | 0.0262 | 0.0179 |
| 0.20 | 0.0274 | 0.0287 | 0.0189 |
| 0.22 | 0.0256 | 0.0313 | 0.0199 |
| 0.24 | 0.0231 | 0.0337 | 0.0209 |

Its rises and masses are found in the same way. A rise that is smaller than the fit's miss gives only a rough mass.

| Along | Rise (meV) | Mass (mₑ) |
| --- | --- | --- |
| [−1 0 2] | 0.80 | 7.6 |
| [1 −1 0] | 0.50 | 12 |
| [1 1 0] | 0.00 | flat |

#### Effective masses

The mass that counts for conduction averages over every valley and band that the carriers occupy. With one time τ between collisions, σ = ne²τ/m, so the calculated σ/τ and n give the tensor 1/m without any knowledge of τ.

For holes at 300 K, BoltzTraP2 returned these densities and conductivities, with σ/τ in 10¹⁶ S/(m s):

| Fermi level into the band (eV) | Holes per cm³ | xx | xy | xz | yy | yz | zz |
| --- | --- | --- | --- | --- | --- | --- | --- |
| −0.290 | 1.46×10¹⁶ | 0.0011 | 0.0000 | −0.0002 | 0.0019 | 0.0000 | 0.0017 |
| −0.270 | 3.16×10¹⁶ | 0.0025 | 0.0000 | −0.0003 | 0.0042 | 0.0000 | 0.0038 |
| −0.250 | 6.85×10¹⁶ | 0.0053 | 0.0000 | −0.0008 | 0.0090 | 0.0000 | 0.0082 |
| −0.230 | 1.48×10¹⁷ | 0.0116 | 0.0000 | −0.0016 | 0.0196 | 0.0000 | 0.0177 |
| −0.210 | 3.22×10¹⁷ | 0.0250 | 0.0000 | −0.0035 | 0.0425 | 0.0000 | 0.0383 |
| −0.190 | 6.98×10¹⁷ | 0.0543 | 0.0000 | −0.0077 | 0.0921 | 0.0000 | 0.0830 |
| −0.170 | 1.51×10¹⁸ | 0.1176 | 0.0000 | −0.0166 | 0.1996 | 0.0000 | 0.1799 |
| −0.150 | 3.27×10¹⁸ | 0.2547 | 0.0000 | −0.0360 | 0.4324 | 0.0000 | 0.3895 |
| −0.130 | 7.09×10¹⁸ | 0.5508 | 0.0000 | −0.0779 | 0.9361 | 0.0000 | 0.8426 |
| −0.110 | 1.53×10¹⁹ | 1.1882 | 0.0000 | −0.1680 | 2.0229 | 0.0000 | 1.8183 |
| −0.090 | 3.31×10¹⁹ | 2.5490 | 0.0000 | −0.3598 | 4.3566 | 0.0000 | 3.9037 |
| −0.070 | 7.08×10¹⁹ | 5.4047 | 0.0000 | −0.7603 | 9.3139 | 0.0001 | 8.2909 |

Between those rows, the 1.0×10¹⁷ holes per cm³ of a net doping of 10¹⁷ have this σ/τ, in the same unit:

```
    0.007783     0.000000    -0.001102
    0.000000     0.013207     0.000000
   -0.001102     0.000000     0.011903
```

Dividing by ne²/mₑ = 0.2818, also in that unit, gives 1/m in 1/mₑ:

```
    0.02762     0.00000    -0.00391
    0.00000     0.04687     0.00000
   -0.00391     0.00000     0.04224
```

Its principal masses are 21 along [1 0 −2], 23 along (−0.24, 0.00, 0.97) and over 30 along (0.97, 0.00, 0.24). The conductivity mass of grains side by side is their harmonic mean, 25.7 mₑ. The Fermi level lies 0.240 eV from the edge, inside the gap, where one parabolic band of free electrons would hold 2.31×10¹⁵ per cm³. The density-of-states mass is therefore (1.00×10¹⁷/2.31×10¹⁵)^(2/3) = 12.3 mₑ.

With four different tenths of the k-points left out of the fit, though never the two at the edges, the conductivity mass is 25.92, 25.92, 25.79 and 25.83. Its largest change, 0.22 mₑ, is taken as the error from the sampling.

For electrons at 300 K, BoltzTraP2 returned these densities and conductivities, with σ/τ in 10¹⁶ S/(m s):

| Fermi level into the band (eV) | Electrons per cm³ | xx | xy | xz | yy | yz | zz |
| --- | --- | --- | --- | --- | --- | --- | --- |
| −0.300 | 1.02×10¹⁶ | 0.0009 | 0.0000 | −0.0002 | 0.0013 | 0.0000 | 0.0006 |
| −0.280 | 2.22×10¹⁶ | 0.0019 | 0.0000 | −0.0005 | 0.0029 | 0.0000 | 0.0013 |
| −0.260 | 4.81×10¹⁶ | 0.0042 | 0.0000 | −0.0011 | 0.0063 | 0.0000 | 0.0027 |
| −0.240 | 1.04×10¹⁷ | 0.0091 | 0.0000 | −0.0025 | 0.0137 | 0.0000 | 0.0059 |
| −0.220 | 2.26×10¹⁷ | 0.0197 | 0.0000 | −0.0053 | 0.0296 | 0.0000 | 0.0129 |
| −0.200 | 4.90×10¹⁷ | 0.0427 | 0.0000 | −0.0116 | 0.0642 | 0.0000 | 0.0279 |
| −0.180 | 1.06×10¹⁸ | 0.0926 | 0.0000 | −0.0251 | 0.1392 | 0.0000 | 0.0605 |
| −0.160 | 2.30×10¹⁸ | 0.2005 | 0.0000 | −0.0543 | 0.3016 | 0.0000 | 0.1311 |
| −0.140 | 4.98×10¹⁸ | 0.4340 | 0.0000 | −0.1176 | 0.6530 | 0.0000 | 0.2839 |
| −0.120 | 1.08×10¹⁹ | 0.9377 | 0.0000 | −0.2542 | 1.4121 | 0.0000 | 0.6137 |
| −0.100 | 2.33×10¹⁹ | 2.0187 | 0.0000 | −0.5480 | 3.0448 | 0.0000 | 1.3229 |
| −0.080 | 5.01×10¹⁹ | 4.3120 | 0.0000 | −1.1739 | 6.5259 | 0.0001 | 2.8332 |

Between those rows, the 1.0×10¹⁷ electrons per cm³ of a net doping of 10¹⁷ have this σ/τ, in the same unit:

```
    0.008726     0.000000    -0.002363
    0.000000     0.013122     0.000000
   -0.002363     0.000000     0.005705
```

Dividing by ne²/mₑ = 0.2818, also in that unit, gives 1/m in 1/mₑ:

```
    0.03096     0.00000    -0.00838
    0.00000     0.04657     0.00000
   -0.00838     0.00000     0.02025
```

Its principal masses are 21 along [1 0 −2], 28 along [1 −1 0] and over 30 along [1 1 0]. The conductivity mass of grains side by side is their harmonic mean, 30.7 mₑ, which says only that the band is flat and its carriers are localised. The Fermi level lies 0.241 eV from the edge, inside the gap, where one parabolic band of free electrons would hold 2.24×10¹⁵ per cm³. The density-of-states mass is therefore (1.00×10¹⁷/2.24×10¹⁵)^(2/3) = 12.6 mₑ.

With four different tenths of the k-points left out of the fit, though never the two at the edges, the conductivity mass is 30.91, 30.82, 30.47 and 30.76. Its largest change, 0.22 mₑ, is taken as the error from the sampling. BoltzTraP2's four fits and sums, for both carriers, took 36 s on 4 CPUs (AMD EPYC).

Hotter carriers reach further from the edge, where a band is no longer a parabola and other valleys begin:

| Carriers | T (K) | Lightest | Middle | Heaviest | Conductivity mass | Density-of-states mass |
| --- | --- | --- | --- | --- | --- | --- |
| holes | 300 | 21.3 | 23.1 | over 30 | 25.7 | 12.3 |
| holes | 600 | over 30 | over 30 | over 30 | over 30 | 10.3 |
| holes | 900 | over 30 | over 30 | over 30 | over 30 | 8.56 |
| electrons | 300 | 21.5 | 28.1 | over 30 | over 30 | 12.6 |
| electrons | 600 | over 30 | over 30 | over 30 | over 30 | 11.3 |
| electrons | 900 | over 30 | over 30 | over 30 | over 30 | 9.81 |

#### The undoped crystal

A band holds carriers as N = 2(m kT/2πħ²)^(3/2) levels at its edge would, with m the density-of-states mass above. Heat then excites nᵢ = √(N_c N_v) exp(−E_g/2kT) of each kind. The gap is 4.320 eV, as these bands have it, and is kept at its value for atoms at rest.

| T (K) | N_c (per cm³) | N_v (per cm³) | E_g/2kT | nᵢ (per cm³) | Fermi level above the valence top (eV) |
| --- | --- | --- | --- | --- | --- |
| 300 | 1.12×10²¹ | 1.09×10²¹ | 83.54 | 5.76×10⁻¹⁶ | 2.159 |
| 600 | 2.71×10²¹ | 2.36×10²¹ | 41.77 | 1830 | 2.156 |
| 900 | 4.01×10²¹ | 3.26×10²¹ | 27.85 | 2.91×10⁹ | 2.152 |

### Ordering S1

#### The bands

The cell, in Å, is the one relaxed in r²SCAN+rVV10, with 24 atoms. Tensors below are in its Cartesian frame, directions in square brackets are the nearest short multiples of its vectors, within 8°, and k-points are fractions of its reciprocal vectors.

```
    6.0868     0.0000     0.0080
   -2.8087     0.0000     6.0947
    3.0434    -8.5788     0.0040
```

The density was found in r²SCAN+U without spin–orbit coupling, in VASP, with plane waves to 500 eV on a 5×4×5 mesh. rVV10, which serves the forces, is left out. U − J is 2.2 eV on Cr d, as fixed by matching HSE06's moment in this compound. The moments were started parallel, as in the lowest of the calculated orders, and the cell ended with 6.0 μB. That state is kept at every temperature. That parts the two spins' edges by 620 meV for holes and 494 meV for electrons. Once heat disorders the moments both spins would count alike, which can double a band's effective density of states and add up to (k/e) ln 2 to the size of its Seebeck coefficient.

VASP printed these iterations, with the energy, its change and the residuals:

```
       N       E                     dE             d eps       ncg     rms          rms(c)
DAV:   1     0.342930718840E+04    0.34293E+04   -0.69514E+04 15768   0.162E+03
DAV:   2     0.418257372794E+03   -0.30110E+04   -0.28949E+04 24276   0.912E+02
DAV:   3    -0.242895043559E+03   -0.66115E+03   -0.62834E+03 28496   0.431E+02
DAV:   4    -0.329838093943E+03   -0.86943E+02   -0.84929E+02 28504   0.164E+02
DAV:   5    -0.337823697584E+03   -0.79856E+01   -0.76334E+01 28504   0.627E+01
DAV:   6    -0.339124728229E+03   -0.13010E+01   -0.12394E+01 28496   0.190E+01    0.557E+01
DAV:   7    -0.238820971787E+03    0.10030E+03   -0.21627E+02 26688   0.807E+01    0.251E+01
DAV:   8    -0.240894349224E+03   -0.20734E+01   -0.16465E+01 26992   0.314E+01    0.185E+01
DAV:   9    -0.240094321209E+03    0.80003E+00   -0.93305E+00 26312   0.212E+01    0.108E+01
DAV:  10    -0.240247317163E+03   -0.15300E+00   -0.20454E+00 26520   0.827E+00    0.562E+00
DAV:  11    -0.240339924106E+03   -0.92607E-01   -0.28639E-01 26464   0.415E+00    0.213E+00
DAV:  12    -0.240384542435E+03   -0.44618E-01   -0.69571E-02 26952   0.318E+00    0.869E-01
DAV:  13    -0.240388269282E+03   -0.37268E-02   -0.16330E-02 26840   0.105E+00    0.638E-01
DAV:  14    -0.240393618477E+03   -0.53492E-02   -0.90348E-03 23808   0.560E-01    0.162E-01
DAV:  15    -0.240393869311E+03   -0.25083E-03   -0.18261E-03 25320   0.347E-01    0.636E-02
DAV:  16    -0.240393923252E+03   -0.53941E-04   -0.11918E-04 13424   0.132E-01    0.422E-02
DAV:  17    -0.240393947690E+03   -0.24437E-04   -0.22239E-04 15712   0.140E-01    0.196E-02
DAV:  18    -0.240393946378E+03    0.13116E-05   -0.39679E-05 11856   0.940E-02
   1 F= -.24039395E+03 E0= -.24039395E+03  d E =-.505758E-11  mag=     5.9998
```

Transport needs the bands' slopes within a few kT of each edge, which a uniform mesh smooths over where a valley is narrow. So the levels were found on an 8×8×8 mesh. No band bends sharply enough near an edge to need a finer spacing there. The mesh has 150 distinct k-points. 17 valence and 11 conduction levels come within 1.2 eV of the edges, and BoltzTraP2 fitted each by a Fourier series that reaches 127 Å in real space.

These are the levels in eV that VASP returned at those k-points, beginning with the nearest to either edge. V1 is the highest valence level and C1 the lowest conduction level.

| k | V3 | V2 | V1 | C1 | C2 | C3 |
| --- | --- | --- | --- | --- | --- | --- |
| (0.5, 0.375, 0.25) | 2.7170 | 3.0074 | 3.0655 | 7.4051 | 7.4579 | 7.5653 |
| (0.25, −0.25, 0.125) | 2.7459 | 2.9982 | 3.0039 | 7.3620 | 7.4277 | 7.5708 |
| (0, 0, 0) | 2.7560 | 2.9587 | 3.0135 | 7.3622 | 7.4580 | 7.5116 |
| (0.5, 0.375, 0.125) | 2.7137 | 3.0025 | 3.0629 | 7.3926 | 7.4676 | 7.5488 |
| (0.125, −0.125, 0) | 2.7495 | 2.9698 | 3.0136 | 7.3639 | 7.4520 | 7.5306 |
| (0.5, 0.5, 0) | 2.7053 | 2.9924 | 3.0604 | 7.3690 | 7.4628 | 7.5425 |
| (0.375, 0.375, 0.125) | 2.7277 | 3.0067 | 3.0594 | 7.4127 | 7.4675 | 7.5691 |
| (0.375, −0.375, 0.125) | 2.7183 | 2.9972 | 3.0343 | 7.3692 | 7.4134 | 7.5939 |
| (0.5, 0.5, 0.125) | 2.7060 | 2.9953 | 3.0574 | 7.3760 | 7.4431 | 7.5625 |
| (0.375, −0.375, −0.375) | 2.7054 | 3.0017 | 3.0571 | 7.4051 | 7.4608 | 7.5369 |
| (0.25, −0.25, 0) | 2.7319 | 2.9904 | 3.0212 | 7.3703 | 7.4294 | 7.5647 |
| (0.5, 0.25, 0.25) | 2.7190 | 3.0079 | 3.0563 | 7.4303 | 7.4966 | 7.5611 |
| (0.375, −0.25, −0.375) | 2.7073 | 3.0082 | 3.0559 | 7.4151 | 7.4812 | 7.5411 |
| (0.25, −0.375, 0.125) | 2.7396 | 3.0126 | 3.0247 | 7.3709 | 7.4315 | 7.5771 |
| (0.375, −0.375, 0.5) | 2.7074 | 2.9966 | 3.0553 | 7.3859 | 7.4577 | 7.5420 |
| (0.375, 0.5, 0) | 2.7133 | 2.9973 | 3.0552 | 7.3770 | 7.4580 | 7.5526 |
| (0, 0, 0.125) | 2.7337 | 2.9620 | 3.0223 | 7.3716 | 7.4540 | 7.5195 |
| (0.375, 0.5, 0.125) | 2.7186 | 3.0061 | 3.0548 | 7.3818 | 7.4361 | 7.5837 |
| (0.125, −0.25, 0) | 2.7525 | 2.9886 | 3.0200 | 7.3722 | 7.4480 | 7.5384 |
| (0.5, 0.5, 0.25) | 2.7063 | 2.9986 | 3.0541 | 7.3872 | 7.4226 | 7.5828 |
| (0.375, −0.375, 0) | 2.7133 | 2.9939 | 3.0468 | 7.3729 | 7.4333 | 7.5712 |
| (0.5, 0.375, 0) | 2.7083 | 2.9923 | 3.0528 | 7.3785 | 7.4540 | 7.5577 |
| (0, 0.125, 0) | 2.7606 | 2.9636 | 3.0182 | 7.3744 | 7.4565 | 7.5116 |
| (0.5, 0.25, 0.125) | 2.7173 | 3.0032 | 3.0507 | 7.4200 | 7.4786 | 7.5604 |
| (0.375, 0.375, 0) | 2.7189 | 2.9968 | 3.0504 | 7.3983 | 7.4786 | 7.5456 |
| (0.25, −0.375, 0) | 2.7319 | 3.0039 | 3.0333 | 7.3764 | 7.4361 | 7.5682 |
| (0.25, −0.125, 0.125) | 2.7578 | 2.9727 | 2.9962 | 7.3764 | 7.4338 | 7.5591 |
| (0.375, 0.5, 0.5) | 2.7018 | 2.9901 | 3.0500 | 7.3823 | 7.4654 | 7.5358 |
| (0.5, 0.375, −0.375) | 2.7052 | 2.9846 | 3.0372 | 7.3775 | 7.4214 | 7.5852 |
| (0.375, −0.25, 0.125) | 2.7357 | 2.9847 | 3.0059 | 7.3784 | 7.4047 | 7.5951 |
| (0.25, 0.375, 0.125) | 2.7441 | 3.0044 | 3.0482 | 7.4357 | 7.4657 | 7.5707 |
| (0.375, −0.25, 0.5) | 2.7093 | 2.9988 | 3.0479 | 7.4032 | 7.4463 | 7.5609 |
| (0.125, 0, 0) | 2.7551 | 2.9585 | 3.0123 | 7.3790 | 7.4551 | 7.5216 |
| (0.375, 0.25, 0.125) | 2.7348 | 2.9985 | 3.0461 | 7.4424 | 7.4984 | 7.5473 |
| (0, 0.125, 0.125) | 2.7413 | 2.9664 | 3.0240 | 7.3818 | 7.4530 | 7.5188 |
| (0.25, −0.25, −0.375) | 2.7001 | 3.0065 | 3.0449 | 7.4184 | 7.4930 | 7.5126 |
| (0.25, −0.25, 0.5) | 2.7046 | 3.0010 | 3.0448 | 7.4139 | 7.4563 | 7.5376 |
| (0.125, −0.125, 0.25) | 2.7203 | 2.9747 | 3.0283 | 7.3820 | 7.4462 | 7.5345 |
| (0.25, 0.5, 0.125) | 2.7361 | 3.0136 | 3.0433 | 7.4002 | 7.4447 | 7.5794 |
| (0.25, 0.375, 0) | 2.7382 | 2.9994 | 3.0429 | 7.4266 | 7.4774 | 7.5528 |
| (0.375, 0.5, −0.375) | 2.6937 | 2.9884 | 3.0424 | 7.4003 | 7.4372 | 7.5543 |
| (0.25, 0.5, 0) | 2.7326 | 3.0071 | 3.0423 | 7.3996 | 7.4534 | 7.5651 |
| (0.25, −0.125, 0) | 2.7375 | 2.9740 | 3.0109 | 7.3850 | 7.4330 | 7.5553 |
| (0.5, 0.375, −0.25) | 2.7030 | 2.9825 | 3.0283 | 7.3867 | 7.3989 | 7.5989 |
| (0.25, −0.375, 0.375) | 2.7167 | 2.9967 | 3.0396 | 7.3925 | 7.4486 | 7.5465 |
| (0.125, −0.25, 0.25) | 2.7300 | 2.9876 | 3.0283 | 7.3872 | 7.4467 | 7.5369 |
| (0.25, −0.125, 0.5) | 2.7048 | 3.0009 | 3.0393 | 7.4122 | 7.4652 | 7.5438 |
| (0.25, −0.375, 0.5) | 2.7013 | 2.9955 | 3.0387 | 7.4154 | 7.4642 | 7.5223 |
| (0.375, −0.25, 0) | 2.7182 | 2.9886 | 3.0286 | 7.3882 | 7.4187 | 7.5814 |
| (0.25, −0.25, 0.375) | 2.7140 | 2.9924 | 3.0382 | 7.3930 | 7.4348 | 7.5517 |
| (0.25, −0.125, −0.375) | 2.7026 | 3.0111 | 3.0381 | 7.4107 | 7.5004 | 7.5341 |
| (0.25, 0.25, 0.125) | 2.7558 | 2.9864 | 3.0380 | 7.4540 | 7.4880 | 7.5229 |
| (0.25, −0.375, −0.375) | 2.6937 | 2.9963 | 3.0367 | 7.4298 | 7.4711 | 7.5115 |
| (0.125, −0.125, 0.375) | 2.7082 | 2.9882 | 3.0365 | 7.4100 | 7.4461 | 7.5407 |
| (0.375, −0.125, −0.375) | 2.7109 | 3.0081 | 3.0365 | 7.4183 | 7.4947 | 7.5540 |
| (0.25, 0.5, 0.375) | 2.7156 | 2.9945 | 3.0361 | 7.4038 | 7.4709 | 7.5352 |
| (0.125, 0.375, 0) | 2.7584 | 2.9985 | 3.0352 | 7.4499 | 7.4694 | 7.5343 |
| (0.5, 0.25, −0.25) | 2.7311 | 2.9678 | 3.0010 | 7.3918 | 7.4021 | 7.6066 |
| (0.375, 0.25, 0) | 2.7285 | 2.9910 | 3.0347 | 7.4242 | 7.4807 | 7.5573 |
| (0.375, 0.375, 0.5) | 2.7068 | 2.9826 | 3.0341 | 7.3923 | 7.4566 | 7.5575 |
| (0.5, 0.25, −0.375) | 2.7240 | 2.9769 | 3.0109 | 7.3923 | 7.4158 | 7.5996 |
| (0, 0, 0.25) | 2.7105 | 2.9742 | 3.0336 | 7.3972 | 7.4479 | 7.5358 |
| (0.25, 0.25, 0) | 2.7478 | 2.9839 | 3.0335 | 7.4431 | 7.4918 | 7.5244 |
| (0.5, 0.25, 0) | 2.7170 | 2.9914 | 3.0333 | 7.4025 | 7.4446 | 7.5810 |
| (0, 0, 0.375) | 2.7064 | 2.9938 | 3.0332 | 7.4173 | 7.4647 | 7.5469 |
| (0.125, −0.125, 0.5) | 2.7027 | 3.0047 | 3.0327 | 7.4169 | 7.4839 | 7.5347 |
| (0.125, 0, 0.375) | 2.7090 | 2.9838 | 3.0325 | 7.4149 | 7.4496 | 7.5415 |
| (0.125, 0, 0.25) | 2.7224 | 2.9668 | 3.0255 | 7.3953 | 7.4470 | 7.5304 |
| (0.25, −0.125, 0.375) | 2.7125 | 2.9844 | 3.0313 | 7.4060 | 7.4349 | 7.5487 |
| (0.125, 0.25, 0) | 2.7669 | 2.9765 | 3.0311 | 7.4505 | 7.4613 | 7.5055 |
| (0.125, −0.25, 0.375) | 2.7127 | 2.9921 | 3.0308 | 7.4150 | 7.4472 | 7.5367 |
| (0, 0.125, 0.25) | 2.7167 | 2.9762 | 3.0306 | 7.4032 | 7.4473 | 7.5337 |
| (0.375, −0.125, 0.5) | 2.7145 | 2.9957 | 3.0299 | 7.4144 | 7.4599 | 7.5595 |
| (0.25, 0.375, 0.375) | 2.7234 | 2.9868 | 3.0290 | 7.4184 | 7.4851 | 7.5351 |
| (0, 0.375, 0) | 2.7691 | 3.0005 | 3.0288 | 7.4433 | 7.4571 | 7.5219 |
| (0.5, 0.125, 0.25) | 2.7276 | 3.0014 | 3.0286 | 7.4346 | 7.5069 | 7.5553 |
| (0.125, 0.5, 0) | 2.7535 | 3.0147 | 3.0285 | 7.4329 | 7.4569 | 7.5582 |
| (0, 0.125, 0.375) | 2.7079 | 2.9922 | 3.0272 | 7.4214 | 7.4620 | 7.5440 |
| (0.125, −0.375, 0) | 2.7573 | 3.0093 | 3.0231 | 7.3999 | 7.4492 | 7.5455 |
| (0, 0.25, 0.125) | 2.7545 | 2.9792 | 3.0266 | 7.4099 | 7.4544 | 7.5169 |
| (0, 0.25, 0) | 2.7689 | 2.9787 | 3.0265 | 7.4067 | 7.4555 | 7.5126 |
| (0.125, 0, 0.5) | 2.7055 | 3.0041 | 3.0264 | 7.4144 | 7.4870 | 7.5434 |
| (0.375, 0.375, −0.375) | 2.6946 | 2.9719 | 3.0200 | 7.4004 | 7.4245 | 7.5778 |
| (0.125, −0.25, 0.5) | 2.6996 | 2.9999 | 3.0262 | 7.4297 | 7.4755 | 7.5254 |
| (0.25, 0.5, 0.5) | 2.6916 | 2.9847 | 3.0261 | 7.4183 | 7.4717 | 7.5207 |
| (0.375, 0.25, −0.375) | 2.7204 | 2.9627 | 3.0025 | 7.4008 | 7.4317 | 7.5938 |
| (0.5, 0.125, −0.25) | 2.7471 | 2.9694 | 2.9874 | 7.4010 | 7.4312 | 7.6017 |
| (0.125, 0.375, 0.25) | 2.7421 | 2.9914 | 3.0257 | 7.4427 | 7.4814 | 7.5268 |
| (0.125, 0.25, 0.25) | 2.7457 | 2.9760 | 3.0255 | 7.4406 | 7.4654 | 7.5160 |
| (0.5, 0.125, 0.125) | 2.7269 | 2.9974 | 3.0251 | 7.4269 | 7.4948 | 7.5544 |
| (0, 0.375, 0.125) | 2.7580 | 2.9979 | 3.0250 | 7.4429 | 7.4607 | 7.5210 |
| (0, 0, 0.5) | 2.7040 | 3.0090 | 3.0248 | 7.4183 | 7.5054 | 7.5280 |
| (0.125, −0.375, 0.25) | 2.7384 | 3.0009 | 3.0244 | 7.4102 | 7.4527 | 7.5383 |
| (0.125, 0.125, 0.25) | 2.7368 | 2.9667 | 3.0241 | 7.4236 | 7.4450 | 7.5239 |
| (0, 0.25, 0.25) | 2.7281 | 2.9822 | 3.0234 | 7.4213 | 7.4530 | 7.5269 |
| (0.25, 0, 0.5) | 2.7121 | 2.9945 | 3.0234 | 7.4137 | 7.4734 | 7.5480 |
| (0.5, 0.125, −0.375) | 2.7392 | 2.9767 | 2.9950 | 7.4038 | 7.4405 | 7.5932 |
| (0.125, 0.5, 0.25) | 2.7375 | 3.0042 | 3.0225 | 7.4357 | 7.4653 | 7.5438 |
| (0.125, 0.125, 0.375) | 2.7172 | 2.9793 | 3.0223 | 7.4275 | 7.4517 | 7.5383 |
| (0.375, 0.125, −0.375) | 2.7303 | 2.9726 | 2.9992 | 7.4047 | 7.4537 | 7.5922 |
| (0.25, 0, 0.375) | 2.7215 | 2.9766 | 3.0217 | 7.4215 | 7.4482 | 7.5414 |
| (0.375, −0.125, 0.125) | 2.7532 | 2.9760 | 2.9860 | 7.4051 | 7.4130 | 7.5857 |
| (0.25, 0.25, 0.375) | 2.7326 | 2.9770 | 3.0212 | 7.4285 | 7.4795 | 7.5399 |
| (0.25, 0.5, −0.375) | 2.6784 | 2.9813 | 3.0208 | 7.4388 | 7.4487 | 7.5293 |
| (0.125, 0.125, 0) | 2.7649 | 2.9600 | 3.0203 | 7.4141 | 7.4544 | 7.5118 |
| (0.375, 0.125, 0.125) | 2.7478 | 2.9843 | 3.0202 | 7.4435 | 7.4966 | 7.5381 |
| (0.125, −0.375, 0.375) | 2.7129 | 2.9942 | 3.0199 | 7.4303 | 7.4589 | 7.5287 |
| (0, 0.5, 0) | 2.7571 | 3.0196 | 3.0196 | 7.4579 | 7.4580 | 7.5571 |
| (0.25, 0.125, 0) | 2.7545 | 2.9681 | 3.0190 | 7.4432 | 7.4648 | 7.5252 |
| (0.375, 0.25, 0.5) | 2.7233 | 2.9771 | 3.0162 | 7.4079 | 7.4516 | 7.5787 |
| (0.25, 0.125, 0.125) | 2.7671 | 2.9667 | 3.0181 | 7.4525 | 7.4598 | 7.5226 |
| (0, 0.125, 0.5) | 2.7031 | 3.0058 | 3.0180 | 7.4222 | 7.4996 | 7.5248 |
| (0.375, −0.125, 0) | 2.7288 | 2.9823 | 3.0104 | 7.4092 | 7.4290 | 7.5744 |
| (0.25, 0.125, 0.375) | 2.7328 | 2.9727 | 3.0174 | 7.4295 | 7.4667 | 7.5367 |
| (0.25, 0, −0.375) | 2.7098 | 3.0096 | 3.0154 | 7.4094 | 7.4888 | 7.5637 |
| (0.375, 0.125, 0) | 2.7388 | 2.9814 | 3.0165 | 7.4284 | 7.4887 | 7.5454 |
| (0.25, 0, 0.125) | 2.7682 | 2.9596 | 3.0006 | 7.4114 | 7.4438 | 7.5428 |
| (0, 0.5, 0.125) | 2.7479 | 3.0152 | 3.0153 | 7.4602 | 7.4603 | 7.5510 |
| (0, 0.375, 0.25) | 2.7313 | 2.9918 | 3.0149 | 7.4456 | 7.4673 | 7.5200 |
| (0.375, 0, −0.375) | 2.7230 | 2.9982 | 3.0087 | 7.4120 | 7.4815 | 7.5731 |
| (0.25, 0.125, −0.375) | 2.7158 | 2.9858 | 3.0033 | 7.4122 | 7.4693 | 7.5811 |
| (0.5, 0, 0) | 2.7365 | 2.9841 | 3.0051 | 7.4124 | 7.4905 | 7.5535 |
| (0.125, 0.25, 0.375) | 2.7223 | 2.9766 | 3.0142 | 7.4353 | 7.4674 | 7.5304 |
| (0, 0.25, 0.375) | 2.7082 | 2.9891 | 3.0140 | 7.4330 | 7.4641 | 7.5350 |
| (0.5, 0.125, 0) | 2.7292 | 2.9879 | 3.0126 | 7.4132 | 7.4652 | 7.5729 |
| (0.375, 0.125, 0.5) | 2.7324 | 2.9766 | 3.0078 | 7.4133 | 7.4676 | 7.5691 |
| (0.125, −0.375, 0.5) | 2.6897 | 2.9918 | 3.0133 | 7.4488 | 7.4755 | 7.5117 |
| (0.375, 0, 0.5) | 2.7270 | 2.9864 | 3.0125 | 7.4135 | 7.4816 | 7.5514 |
| (0.25, 0.375, 0.5) | 2.7024 | 2.9731 | 3.0132 | 7.4211 | 7.4645 | 7.5439 |
| (0.125, 0.5, 0.375) | 2.7082 | 2.9908 | 3.0117 | 7.4449 | 7.4765 | 7.5219 |
| (0.125, 0.125, 0.5) | 2.7085 | 2.9954 | 3.0116 | 7.4206 | 7.4793 | 7.5474 |
| (0.5, 0, 0.125) | 2.7394 | 2.9860 | 3.0010 | 7.4153 | 7.4794 | 7.5679 |
| (0.125, 0.375, 0.375) | 2.7169 | 2.9814 | 3.0110 | 7.4426 | 7.4843 | 7.5222 |
| (0.25, 0.125, 0.5) | 2.7204 | 2.9800 | 3.0100 | 7.4174 | 7.4683 | 7.5566 |
| (0.25, 0, 0) | 2.7490 | 2.9639 | 3.0093 | 7.4168 | 7.4420 | 7.5415 |
| (0.375, 0, 0) | 2.7399 | 2.9770 | 3.0063 | 7.4183 | 7.4683 | 7.5541 |
| (0.25, 0.25, −0.375) | 2.7096 | 2.9662 | 2.9999 | 7.4188 | 7.4539 | 7.5729 |
| (0.5, 0, 0.25) | 2.7425 | 2.9911 | 2.9935 | 7.4189 | 7.4696 | 7.5824 |
| (0.25, 0.25, 0.5) | 2.7180 | 2.9693 | 3.0068 | 7.4206 | 7.4619 | 7.5599 |
| (0.25, 0.375, −0.375) | 2.6873 | 2.9670 | 3.0061 | 7.4309 | 7.4451 | 7.5537 |
| (0, 0.5, 0.25) | 2.7215 | 3.0040 | 3.0041 | 7.4662 | 7.4663 | 7.5355 |
| (0, 0.25, 0.5) | 2.6968 | 2.9986 | 3.0029 | 7.4345 | 7.4892 | 7.5196 |
| (0.125, 0.5, 0.5) | 2.6754 | 2.9818 | 3.0027 | 7.4604 | 7.4782 | 7.5081 |
| (0, 0.375, 0.375) | 2.7011 | 2.9878 | 3.0017 | 7.4523 | 7.4759 | 7.5204 |
| (0.125, 0.25, 0.5) | 2.7047 | 2.9809 | 3.0014 | 7.4329 | 7.4730 | 7.5431 |
| (0.375, 0, 0.125) | 2.7583 | 2.9729 | 2.9951 | 7.4266 | 7.4506 | 7.5657 |
| (0.125, 0.375, 0.5) | 2.6906 | 2.9753 | 2.9986 | 7.4497 | 7.4742 | 7.5283 |
| (0, 0.5, 0.375) | 2.6859 | 2.9923 | 2.9924 | 7.4745 | 7.4746 | 7.5179 |
| (0, 0.375, 0.5) | 2.6825 | 2.9905 | 2.9915 | 7.4556 | 7.4863 | 7.5139 |
| (0, 0.5, 0.5) | 2.6640 | 2.9874 | 2.9874 | 7.4801 | 7.4801 | 7.5087 |

BoltzTraP2 returned 3.0656 eV for the valence band's top and 7.3612 eV for the conduction band's bottom. Their difference is a gap of 4.296 eV, against 3.302 eV in the run that relaxed the cell, which had rVV10 and other settings, and no Hubbard term. The gap is left as it is, with no hybrid's correction.

A series can swing between its points, so 36 further k-points beside the edges were calculated and kept out of the fit:

| k | V1 calculated | V1 fitted | C1 calculated | C1 fitted |
| --- | --- | --- | --- | --- |
| (0.004, −0.009, −0.005) | 3.0135 | 3.0136 | 7.3623 | 7.3623 |
| (−0.02, −0.007, 0.014) | 3.0138 | 3.0139 | 7.3632 | 7.3632 |
| (−0.012, 0.024, −0.035) | 3.0141 | 3.0142 | 7.3628 | 7.3628 |
| (−0.051, 0.044, 0.028) | 3.0149 | 3.0151 | 7.3640 | 7.3640 |
| (0.129, −0.134, −0.005) | 3.0144 | 3.0143 | 7.3643 | 7.3643 |
| (0.105, −0.131, 0.014) | 3.0137 | 3.0140 | 7.3625 | 7.3628 |
| (0.113, −0.101, −0.035) | 3.0166 | 3.0166 | 7.3671 | 7.3668 |
| (0.074, −0.081, 0.028) | 3.0128 | 3.0131 | 7.3619 | 7.3622 |
| (0.254, −0.259, 0.12) | 3.0044 | 3.0050 | 7.3620 | 7.3621 |
| (0.23, −0.256, 0.139) | 3.0083 | 3.0073 | 7.3618 | 7.3619 |
| (0.238, −0.226, 0.09) | 3.0053 | 3.0037 | 7.3627 | 7.3625 |
| (0.199, −0.206, 0.153) | 3.0104 | 3.0089 | 7.3629 | 7.3628 |
| (0.379, 0.366, 0.12) | 3.0590 | 3.0590 | 7.4139 | 7.4141 |
| (0.355, 0.369, 0.139) | 3.0581 | 3.0581 | 7.4195 | 7.4193 |
| (0.363, 0.399, 0.09) | 3.0578 | 3.0579 | 7.4047 | 7.4050 |
| (0.324, 0.419, 0.153) | 3.0561 | 3.0561 | 7.4105 | 7.4101 |
| (0.379, −0.384, 0.12) | 3.0368 | 3.0368 | 7.3696 | 7.3696 |
| (0.355, −0.381, 0.139) | 3.0337 | 3.0334 | 7.3684 | 7.3683 |
| (0.363, −0.351, 0.09) | 3.0321 | 3.0318 | 7.3692 | 7.3690 |
| (0.324, −0.331, 0.153) | 3.0201 | 3.0197 | 7.3651 | 7.3651 |
| (0.379, −0.384, −0.38) | 3.0570 | 3.0570 | 7.4031 | 7.4033 |
| (0.355, −0.381, −0.361) | 3.0540 | 3.0540 | 7.4098 | 7.4092 |
| (0.363, −0.351, −0.41) | 3.0567 | 3.0567 | 7.4040 | 7.4043 |
| (0.324, −0.331, −0.347) | 3.0530 | 3.0528 | 7.4157 | 7.4152 |
| (−0.496, 0.366, 0.12) | 3.0622 | 3.0623 | 7.3932 | 7.3932 |
| (0.48, 0.369, 0.139) | 3.0635 | 3.0635 | 7.3984 | 7.3986 |
| (0.488, 0.399, 0.09) | 3.0619 | 3.0619 | 7.3847 | 7.3845 |
| (0.449, 0.419, 0.153) | 3.0635 | 3.0636 | 7.3930 | 7.3930 |
| (−0.496, 0.366, 0.245) | 3.0655 | 3.0655 | 7.4067 | 7.4067 |
| (0.48, 0.369, 0.264) | 3.0654 | 3.0654 | 7.4068 | 7.4067 |
| (0.488, 0.399, 0.215) | 3.0650 | 3.0650 | 7.3997 | 7.3996 |
| (0.449, 0.419, 0.278) | 3.0637 | 3.0638 | 7.3947 | 7.3946 |
| (−0.496, 0.491, −0.005) | 3.0603 | 3.0603 | 7.3690 | 7.3690 |
| (0.48, 0.494, 0.014) | 3.0604 | 3.0603 | 7.3696 | 7.3694 |
| (0.488, −0.476, −0.035) | 3.0605 | 3.0605 | 7.3702 | 7.3701 |
| (0.449, −0.456, 0.028) | 3.0572 | 3.0572 | 7.3696 | 7.3694 |

Over all the bands, weighted by how near each level is to its edge, the root mean square miss is 0.5 meV. The series overshoots the calculated edges by 1 meV at most.

#### Valleys and band edges

A valley is a minimum of a band's distance from the gap. Minima with a barrier of under 15 meV between them count as one valley, which is placed at a point of symmetry if it holds one, and its depth is that of its lowest point. These lie within 0.3 eV of their edge. Copies are those that symmetry makes, less any that are joined in that way, and more copies or bands hold more carriers at the same energy. Each band here holds one electron to a cell, since the two spins are counted apart.

| Carriers | k | Depth (eV) | Copies | Bands |
| --- | --- | --- | --- | --- |
| holes | (0.5, 0.5, 0) | 0.000 | 1 | 1 |
| holes | (0, 0.5, 0) | 0.046 | 1 | 1 |
| holes | (0.056, 0.283, 0.028) | 0.293 | 1 | 1 |
| electrons | (0, 0, 0) | 0.000 | 1 | 1 |
| electrons | (0.458, −0.3, 0.222) | 0.035 | 2 | 1 |
| electrons | (0, 0, 0) | 0.142 | 1 | 1 |
| electrons | (0, 0.5, 0.5) | 0.143 | 1 | 2 |

The highest valence band is 0.08 eV wide among the calculated points, and the lowest conduction band 0.12 eV.

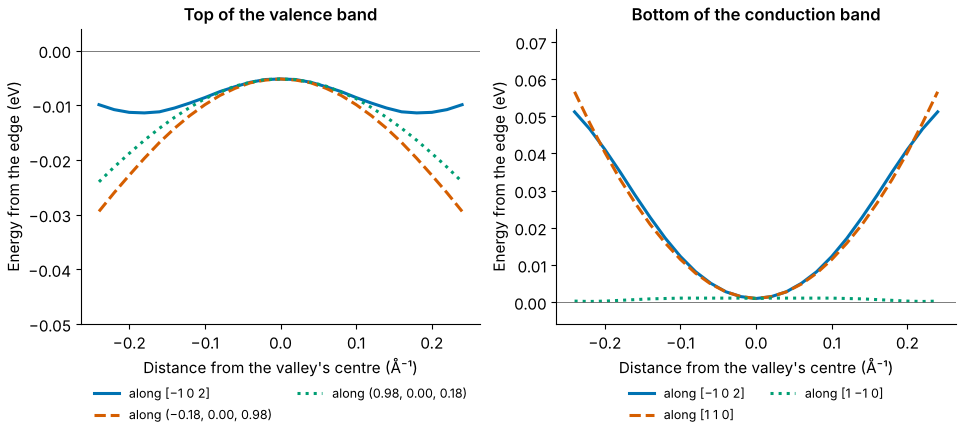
The interpolated bands of state S1 of K3CrB2O6 (S2) near each edge, in r²SCAN+U, along the three principal axes of that side's conductivity. Thick lines are the band at the edge, and thin ones any of the next three that come into view. The two panels have their own scales.

The band at the holes' edge, in eV from that edge, through k = (0.5, 0.5, 0):

| Distance (Å⁻¹) | Along [−1 0 2] | Along (−0.18, 0.00, 0.98) | Along (0.98, 0.00, 0.18) |
| --- | --- | --- | --- |
| −0.24 | −0.0099 | −0.0294 | −0.0240 |
| −0.22 | −0.0108 | −0.0260 | −0.0213 |
| −0.20 | −0.0113 | −0.0228 | −0.0188 |
| −0.18 | −0.0114 | −0.0197 | −0.0164 |
| −0.16 | −0.0112 | −0.0168 | −0.0142 |
| −0.14 | −0.0105 | −0.0142 | −0.0122 |
| −0.12 | −0.0096 | −0.0119 | −0.0104 |
| −0.10 | −0.0086 | −0.0099 | −0.0088 |
| −0.08 | −0.0075 | −0.0082 | −0.0076 |
| −0.06 | −0.0066 | −0.0069 | −0.0065 |
| −0.04 | −0.0058 | −0.0059 | −0.0058 |
| −0.02 | −0.0053 | −0.0054 | −0.0053 |
| 0.00 | −0.0052 | −0.0052 | −0.0052 |
| 0.02 | −0.0053 | −0.0054 | −0.0053 |
| 0.04 | −0.0058 | −0.0059 | −0.0058 |
| 0.06 | −0.0066 | −0.0069 | −0.0065 |
| 0.08 | −0.0075 | −0.0082 | −0.0076 |
| 0.10 | −0.0086 | −0.0099 | −0.0088 |
| 0.12 | −0.0096 | −0.0119 | −0.0104 |
| 0.14 | −0.0105 | −0.0142 | −0.0122 |
| 0.16 | −0.0112 | −0.0168 | −0.0142 |
| 0.18 | −0.0114 | −0.0197 | −0.0164 |
| 0.20 | −0.0113 | −0.0228 | −0.0188 |
| 0.22 | −0.0108 | −0.0260 | −0.0213 |
| 0.24 | −0.0099 | −0.0294 | −0.0240 |

Its rise is its mean move away from the gap at ±0.04 Å⁻¹, and a parabola has m/mₑ = 3.81 eV Å² × k² over that rise. These masses are the fitted series' at this one point, and the next section's average over all the warm carriers.

| Along | Rise (meV) | Mass (mₑ) |
| --- | --- | --- |
| [−1 0 2] | 0.60 | 10 |
| (−0.18, 0.00, 0.98) | 0.70 | 8.7 |
| (0.98, 0.00, 0.18) | 0.60 | 10 |

The band at the electrons' edge, in eV from that edge, through k = (0, 0, 0):

| Distance (Å⁻¹) | Along [−1 0 2] | Along [1 1 0] | Along [1 −1 0] |
| --- | --- | --- | --- |
| −0.24 | 0.0512 | 0.0566 | 0.0003 |
| −0.22 | 0.0466 | 0.0482 | 0.0002 |
| −0.20 | 0.0411 | 0.0403 | 0.0003 |
| −0.18 | 0.0351 | 0.0331 | 0.0005 |
| −0.16 | 0.0288 | 0.0267 | 0.0007 |
| −0.14 | 0.0228 | 0.0209 | 0.0009 |
| −0.12 | 0.0172 | 0.0159 | 0.0010 |
| −0.10 | 0.0123 | 0.0115 | 0.0011 |
| −0.08 | 0.0082 | 0.0078 | 0.0011 |
| −0.06 | 0.0051 | 0.0049 | 0.0011 |
| −0.04 | 0.0028 | 0.0028 | 0.0011 |
| −0.02 | 0.0015 | 0.0015 | 0.0011 |
| 0.00 | 0.0010 | 0.0010 | 0.0010 |
| 0.02 | 0.0015 | 0.0015 | 0.0011 |
| 0.04 | 0.0028 | 0.0028 | 0.0011 |
| 0.06 | 0.0051 | 0.0049 | 0.0011 |
| 0.08 | 0.0082 | 0.0078 | 0.0011 |
| 0.10 | 0.0123 | 0.0115 | 0.0011 |
| 0.12 | 0.0172 | 0.0159 | 0.0010 |
| 0.14 | 0.0228 | 0.0209 | 0.0009 |
| 0.16 | 0.0288 | 0.0267 | 0.0007 |
| 0.18 | 0.0351 | 0.0331 | 0.0005 |
| 0.20 | 0.0411 | 0.0403 | 0.0003 |
| 0.22 | 0.0466 | 0.0482 | 0.0002 |
| 0.24 | 0.0512 | 0.0566 | 0.0003 |

Its rises and masses are found in the same way.

| Along | Rise (meV) | Mass (mₑ) |
| --- | --- | --- |
| [−1 0 2] | 1.80 | 3.4 |
| [1 1 0] | 1.80 | 3.4 |
| [1 −1 0] | 0.10 | flat |

#### Effective masses

The mass that counts for conduction averages over every valley and band that the carriers occupy. With one time τ between collisions, σ = ne²τ/m, so the calculated σ/τ and n give the tensor 1/m without any knowledge of τ.

For holes at 300 K, BoltzTraP2 returned these densities and conductivities, with σ/τ in 10¹⁶ S/(m s):

| Fermi level into the band (eV) | Holes per cm³ | xx | xy | xz | yy | yz | zz |
| --- | --- | --- | --- | --- | --- | --- | --- |
| −0.290 | 1.33×10¹⁶ | 0.0008 | 0.0000 | −0.0002 | 0.0018 | 0.0000 | 0.0017 |
| −0.270 | 2.88×10¹⁶ | 0.0018 | 0.0000 | −0.0004 | 0.0040 | 0.0000 | 0.0037 |
| −0.250 | 6.25×10¹⁶ | 0.0038 | 0.0000 | −0.0008 | 0.0086 | 0.0000 | 0.0081 |
| −0.230 | 1.35×10¹⁷ | 0.0083 | 0.0000 | −0.0017 | 0.0186 | 0.0000 | 0.0175 |
| −0.210 | 2.94×10¹⁷ | 0.0179 | 0.0000 | −0.0037 | 0.0404 | 0.0000 | 0.0380 |
| −0.190 | 6.36×10¹⁷ | 0.0388 | 0.0000 | −0.0081 | 0.0875 | 0.0000 | 0.0824 |
| −0.170 | 1.38×10¹⁸ | 0.0841 | 0.0000 | −0.0174 | 0.1895 | 0.0000 | 0.1786 |
| −0.150 | 2.99×10¹⁸ | 0.1820 | 0.0000 | −0.0378 | 0.4105 | 0.0000 | 0.3867 |
| −0.130 | 6.47×10¹⁸ | 0.3936 | 0.0000 | −0.0817 | 0.8882 | 0.0000 | 0.8363 |
| −0.110 | 1.40×10¹⁹ | 0.8487 | 0.0000 | −0.1763 | 1.9177 | 0.0000 | 1.8041 |
| −0.090 | 3.01×10¹⁹ | 1.8189 | 0.0000 | −0.3783 | 4.1219 | 0.0000 | 3.8706 |
| −0.070 | 6.46×10¹⁹ | 3.8480 | −0.0001 | −0.8025 | 8.7749 | 0.0001 | 8.2084 |

Between those rows, the 1.0×10¹⁷ holes per cm³ of a net doping of 10¹⁷ have this σ/τ, in the same unit:

```
    0.006100     0.000000    -0.001266
    0.000000     0.013749     0.000000
   -0.001266     0.000000     0.012955
```

Dividing by ne²/mₑ = 0.2818, also in that unit, gives 1/m in 1/mₑ:

```
    0.02165     0.00000    -0.00449
    0.00000     0.04879     0.00000
   -0.00449     0.00000     0.04597
```

Its principal masses are 20 along [1 0 −2], 21 along (−0.18, 0.00, 0.98) and over 30 along (0.98, 0.00, 0.18). The conductivity mass of grains side by side is their harmonic mean, 25.8 mₑ. The Fermi level lies 0.238 eV from the edge, inside the gap, where one parabolic band of free electrons would hold 2.53×10¹⁵ per cm³. The density-of-states mass is therefore (1.00×10¹⁷/2.53×10¹⁵)^(2/3) = 11.6 mₑ.

With four different tenths of the k-points left out of the fit, though never the two at the edges, the conductivity mass is 25.90, 25.91, 25.84 and 25.67. Its largest change, 0.14 mₑ, is taken as the error from the sampling.

For electrons at 300 K, BoltzTraP2 returned these densities and conductivities, with σ/τ in 10¹⁶ S/(m s):

| Fermi level into the band (eV) | Electrons per cm³ | xx | xy | xz | yy | yz | zz |
| --- | --- | --- | --- | --- | --- | --- | --- |
| −0.280 | 1.46×10¹⁶ | 0.0019 | 0.0000 | 0.0010 | 0.0040 | 0.0000 | 0.0033 |
| −0.260 | 3.16×10¹⁶ | 0.0040 | 0.0000 | 0.0021 | 0.0088 | 0.0000 | 0.0071 |
| −0.240 | 6.85×10¹⁶ | 0.0087 | 0.0000 | 0.0045 | 0.0190 | 0.0000 | 0.0153 |
| −0.220 | 1.48×10¹⁷ | 0.0189 | 0.0000 | 0.0098 | 0.0411 | 0.0000 | 0.0332 |
| −0.200 | 3.22×10¹⁷ | 0.0410 | 0.0000 | 0.0212 | 0.0891 | 0.0000 | 0.0720 |
| −0.180 | 6.98×10¹⁷ | 0.0889 | 0.0000 | 0.0460 | 0.1931 | 0.0000 | 0.1560 |
| −0.160 | 1.51×10¹⁸ | 0.1926 | 0.0000 | 0.0997 | 0.4183 | 0.0000 | 0.3379 |
| −0.140 | 3.27×10¹⁸ | 0.4171 | 0.0000 | 0.2157 | 0.9055 | 0.0000 | 0.7315 |
| −0.120 | 7.08×10¹⁸ | 0.9019 | 0.0000 | 0.4658 | 1.9572 | 0.0000 | 1.5810 |
| −0.100 | 1.53×10¹⁹ | 1.9446 | 0.0000 | 1.0019 | 4.2166 | 0.0001 | 3.4058 |
| −0.080 | 3.29×10¹⁹ | 4.1673 | 0.0000 | 2.1359 | 9.0211 | 0.0002 | 7.2846 |
| −0.060 | 7.01×10¹⁹ | 8.8179 | 0.0000 | 4.4692 | 19.0220 | 0.0004 | 15.3514 |

Between those rows, the 1.0×10¹⁷ electrons per cm³ of a net doping of 10¹⁷ have this σ/τ, in the same unit:

```
    0.012749     0.000000     0.006599
    0.000000     0.027685     0.000000
    0.006599     0.000000     0.022366
```

Dividing by ne²/mₑ = 0.2818, also in that unit, gives 1/m in 1/mₑ:

```
    0.04524     0.00000     0.02342
    0.00000     0.09824     0.00000
    0.02342     0.00000     0.07937
```

Its principal masses are 10 along [1 0 −2], 11 along [1 1 0] and over 30 along [1 −1 0]. The conductivity mass of grains side by side is their harmonic mean, 13.5 mₑ. The Fermi level lies 0.230 eV from the edge, inside the gap, where one parabolic band of free electrons would hold 3.40×10¹⁵ per cm³. The density-of-states mass is therefore (1.00×10¹⁷/3.40×10¹⁵)^(2/3) = 9.52 mₑ.

With four different tenths of the k-points left out of the fit, though never the two at the edges, the conductivity mass is 13.49, 13.50, 13.55 and 13.54. Its largest change, 0.089 mₑ, is taken as the error from the sampling. BoltzTraP2's four fits and sums, for both carriers, took 36 s on 4 CPUs (AMD EPYC).

Hotter carriers reach further from the edge, where a band is no longer a parabola and other valleys begin:

| Carriers | T (K) | Lightest | Middle | Heaviest | Conductivity mass | Density-of-states mass |
| --- | --- | --- | --- | --- | --- | --- |
| holes | 300 | 20.5 | 21.4 | over 30 | 25.8 | 11.6 |
| holes | 600 | over 30 | over 30 | over 30 | over 30 | 9.99 |
| holes | 900 | over 30 | over 30 | over 30 | over 30 | 8.36 |
| electrons | 300 | 10.2 | 11.0 | over 30 | 13.5 | 9.52 |
| electrons | 600 | 17.3 | 22.3 | over 30 | 23.8 | 8.99 |
| electrons | 900 | 23.3 | over 30 | over 30 | over 30 | 8.15 |

#### The undoped crystal

A band holds carriers as N = 2(m kT/2πħ²)^(3/2) levels at its edge would, with m the density-of-states mass above. Heat then excites nᵢ = √(N_c N_v) exp(−E_g/2kT) of each kind. The gap is 4.296 eV, as these bands have it, and is kept at its value for atoms at rest.

| T (K) | N_c (per cm³) | N_v (per cm³) | E_g/2kT | nᵢ (per cm³) | Fermi level above the valence top (eV) |
| --- | --- | --- | --- | --- | --- |
| 300 | 7.37×10²⁰ | 9.90×10²⁰ | 83.08 | 7.08×10⁻¹⁶ | 2.152 |
| 600 | 1.91×10²¹ | 2.24×10²¹ | 41.54 | 1890 | 2.152 |
| 900 | 3.03×10²¹ | 3.15×10²¹ | 27.69 | 2.90×10⁹ | 2.149 |

#### Limits

A mass's error bar is its largest change when a tenth of the k-points is left out of the fit. That covers the sampling alone, and not the functional or the model. The cell of S2 in which the permittivities were calculated couldn't be matched to this one, so they aren't used, and this cell may not be a minimum in that calculation's method. The cell of S2 in which the elastic constants were calculated couldn't be matched to this one, so they aren't used, and this cell may not be a minimum in that calculation's method. Two of the holes' bands meet within 0.1 eV of the edge. The series rounds such a crossing, which can move the mass by more than its error bar. U − J is 2.2 eV on Cr d, as fixed by matching HSE06's moment in this compound. For S2: The moments were started parallel, as in the lowest of the calculated orders, and the cell ended with 6.0 μB. That state is kept at every temperature. That parts the two spins' edges by 572 meV for holes and 357 meV for electrons. For S1: The moments were started parallel, as in the lowest of the calculated orders, and the cell ended with 6.0 μB. That state is kept at every temperature. That parts the two spins' edges by 620 meV for holes and 494 meV for electrons. Once heat disorders the moments both spins would count alike, which can double a band's effective density of states and add up to (k/e) ln 2 to the size of its Seebeck coefficient. Any open shell's filling is the one in which the run settled, and wasn't compared with others. No Boltzmann mobility is given. Moments that heat has disordered would scatter the carriers and change their bands, which this calculation leaves out. Whether the crystal can be doped is a question for its defects.

## The gap against temperature of K3CrB2O6 in polymorph S2

Structure: S2 (Cc), 24 atoms
Spins: parallel (Cr↑, Cr↑), held fully ordered at every temperature; U − J: Cr 2.2 eV, from the calculation of the Hubbard U

Atoms move even at 0 K, and that moves the band edges. The shift is found here by freezing the motion. In a supercell every phonon is given its root mean square amplitude at a temperature, with a random sign, and DFT gives the levels of that one arrangement. Each pattern of signs is calculated forward and reversed, which cancels every term that is odd in the displacements, and several patterns show how much is left of the cross terms between modes. The same signs serve at every temperature. Freezing the atoms is sound between levels that lie far more than a phonon's energy apart, and is rough for closer ones.

The levels are from VASP with r²SCAN+rVV10+U at a cutoff of 500 eV. The density is summed at the one wave vector (¼, ¼, ¼) of the supercell, which can split degenerate levels a little, and the wave vectors of the band edges are added with no weight. The weighted point alone sets the Fermi level, so the occupations that VASP prints at the others mean nothing, and the edges are found by counting bands. Only differences from the same supercell at rest are used. A single edge's shift is measured from the cell's mean electrostatic potential, and only the gap's is free of that reference.

### The magnetic state

The crystal's own cell was first run in r²SCAN+rVV10+U with its moment free, at 600 eV and on a 5×4×3 mesh. VASP's last line, and its levels at the edges, were:

```
   1 F= -.23562735E+03 E0= -.23562735E+03  d E =-.228322E-16  mag=     6.0001
 spin component 1
 k-point    24 :       0.4000    0.5000    0.3333
  band No.  band energies     occupation
     85       2.9134      1.00000
     86       2.9805      1.00000
     87       7.3240      0.00000
     88       7.3625      0.00000
 spin component 1
 k-point    29 :      -0.4000   -0.2500    0.3333
  band No.  band energies     occupation
     85       2.8652      1.00000
     86       2.9491      1.00000
     87       7.3109      0.00000
     88       7.3596      0.00000
```

The moments within the atoms' spheres, in μB, are +2.49 on Cr and +2.49 on Cr, and the gap is 4.330 eV. Every supercell is held at this cell's net moment, 6 μB for each cell in it, and takes these edges' wave vectors. The supercells' energies can't be compared with this one, as their cutoff and wave vectors differ.

### The supercells and their phonons

A displaced supercell samples only the phonons whose waves fit it, so it should be wide in every direction. Among the multiples of the cell of its size, the roundest was taken, and a smaller one to show how much the size matters.

| Supercell | Atoms | Rows, in the cell's vectors | Lengths (Å) | Volume (Å³) |
| --- | --- | --- | --- | --- |
| Main | 72 | −1 −1 1; 0 −1 −1; 1 −1 0 | 10.65, 10.65, 10.85 | 964 |
| Small | 24 | 1 0 0; 0 1 0; 0 0 1 | 6.01, 6.81, 9.21 | 321 |

The phonons come from PET-MAD, a potential learned from r²SCAN, which is the one meant here unless another is named, by displacements of 0.02 Å at DFT's lattice. Its atoms were first relaxed, and moved by at most 0.154 Å. The modes are then laid on DFT's own positions. The main supercell has 213 modes besides the translations, all real. Their frequencies in THz are:

```
1.32 1.62 1.62 1.90 1.90 2.05 2.28 2.28 2.41 2.41 2.49 2.49 2.50 2.67 2.87 2.90
2.95 2.95 3.06 3.06 3.09 3.11 3.11 3.23 3.23 3.29 3.29 3.29 3.68 3.68 3.69 3.70
3.70 3.85 3.85 4.07 4.15 4.15 4.17 4.17 4.26 4.26 4.26 4.32 4.44 4.48 4.48 4.53
4.61 4.61 4.73 4.95 4.95 4.96 4.99 4.99 5.06 5.19 5.19 5.24 5.36 5.36 5.38 5.48
5.49 5.49 5.60 5.60 5.60 5.81 5.81 5.94 5.97 5.97 6.00 6.16 6.19 6.19 6.22 6.22
6.36 6.38 6.38 6.39 6.39 6.70 6.84 7.22 7.22 7.28 7.39 7.45 7.45 7.50 7.50 7.50
7.62 7.62 7.69 7.72 8.00 8.08 8.08 8.11 8.11 8.26 8.50 8.51 8.51 8.63 8.63 8.79
8.79 8.90 9.16 9.16 9.35 9.43 9.43 9.43 9.43 9.66 9.73 9.82 9.84 10.18 10.18 10.22
10.22 11.06 11.06 11.14 11.14 11.15 11.24 11.64 11.87 11.87 11.97 11.97 12.00 16.20 16.29 16.29
16.29 16.32 16.32 16.33 16.37 16.37 16.37 16.39 16.39 18.56 18.56 18.75 18.87 18.87 18.89 18.91
19.20 19.20 19.27 19.27 20.03 21.22 21.35 21.42 21.42 21.55 21.55 21.78 21.78 21.88 21.96 21.96
22.00 27.24 27.24 27.27 27.28 27.28 27.29 27.40 27.40 27.41 27.46 27.48 27.48 34.80 35.23 35.23
35.30 35.30 35.33 35.51 35.51 35.58 35.60 36.13 36.13 37.49 37.77 37.77 37.87 37.87 38.11 38.23
38.34 38.34 38.39 38.39 38.53
```

A mode of angular frequency ω has the mean square amplitude σ² = (ħ/2ω) coth(ħω/2kT), in coordinates weighted by the square root of the mass. Summed over the modes, that gives each element's root mean square displacement along one axis, in pm:

| T (K) | B | O | K | Cr |
| --- | --- | --- | --- | --- |
| 0 | 5.5 | 6.3 | 5.7 | 3.9 |
| 75 | 5.9 | 6.9 | 6.6 | 4.3 |
| 150 | 6.7 | 8.3 | 8.3 | 5.1 |
| 300 | 8.4 | 10.9 | 11.3 | 6.8 |
| 600 | 11.2 | 15.0 | 15.9 | 9.4 |

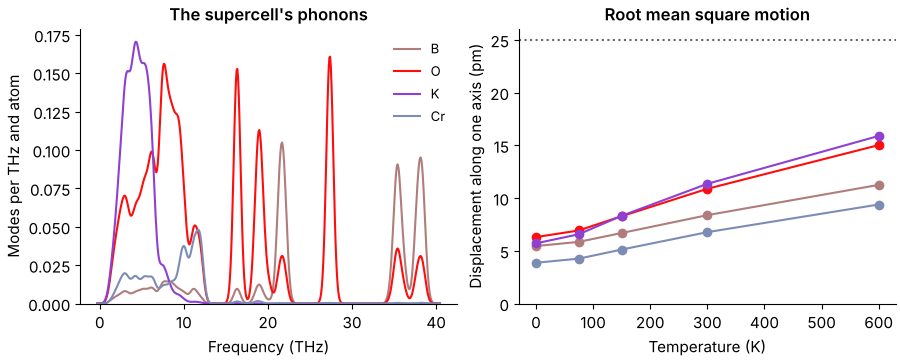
The phonons from which the supercell of 72 atoms is displaced, divided among the elements by their shares of each mode's kinetic energy (left), and each element's harmonic motion (right). Temperatures at which any element passes the dotted line aren't used.

Harmonic motion is taken as a guide only up to 25 pm, and the supercells are displaced as at 0, 300 and 600 K.

### The main supercell, of 72 atoms

At rest its 498 electrons fill 258 and 240 bands in the two spins. VASP's settings, its cycles and its levels round the gap were:

```
ENCUT = 500
EDIFF = 2.16e-05
NBANDS = 323
ISMEAR = 0
SIGMA = 0.02
ISPIN = 2
NUPDOWN = 18
LDAU = True
LDAUL = -1 -1 -1 2
LDAUU = 0.0 0.0 0.0 2.2
METAGGA = R2SCAN
LUSE_VDW = True
BPARAM = 11.95
CPARAM = 0.0093
ISYM = -1
```

```
       N       E                     dE             d eps       ncg     rms          rms(c)
DAV:   1     0.105929722198E+05    0.10593E+05   -0.20403E+05  4330   0.161E+03
DAV:   2     0.166300488909E+04   -0.89300E+04   -0.85502E+04  6300   0.936E+02
DAV:   3    -0.509056475435E+03   -0.21721E+04   -0.20172E+04  7790   0.527E+02
DAV:   4    -0.920861117356E+03   -0.41180E+03   -0.40001E+03  7800   0.249E+02
DAV:   5    -0.984862916903E+03   -0.64002E+02   -0.61875E+02  7800   0.124E+02
DAV:   6    -0.998586464762E+03   -0.13724E+02   -0.13078E+02  7800   0.593E+01    0.855E+01
DAV:   7    -0.704532085784E+03    0.29405E+03   -0.24444E+02  7050   0.840E+01    0.428E+01
DAV:   8    -0.707694993118E+03   -0.31629E+01   -0.69833E+01  7580   0.354E+01    0.303E+01
DAV:   9    -0.706282365253E+03    0.14126E+01   -0.24584E+01  7530   0.204E+01    0.195E+01
DAV:  10    -0.706221036362E+03    0.61329E-01   -0.10284E+01  7350   0.160E+01    0.102E+01
DAV:  11    -0.706757381038E+03   -0.53634E+00   -0.19688E+00  7450   0.594E+00    0.314E+00
DAV:  12    -0.706715395085E+03    0.41986E-01   -0.57014E-01  7550   0.429E+00    0.191E+00
DAV:  13    -0.706743416383E+03   -0.28021E-01   -0.86275E-02  7610   0.160E+00    0.141E+00
DAV:  14    -0.706753418700E+03   -0.10002E-01   -0.44012E-02  7470   0.753E-01    0.882E-01
DAV:  15    -0.706760866146E+03   -0.74474E-02   -0.31300E-02  6820   0.890E-01    0.344E-01
DAV:  16    -0.706760507645E+03    0.35850E-03   -0.42744E-03  7490   0.319E-01    0.120E-01
DAV:  17    -0.706760579736E+03   -0.72091E-04   -0.45866E-04  6320   0.131E-01    0.948E-02
DAV:  18    -0.706760621773E+03   -0.42037E-04   -0.22440E-04  5490   0.692E-02    0.376E-02
DAV:  19    -0.706760596020E+03    0.25753E-04   -0.38229E-05  3410   0.608E-02    0.196E-02
DAV:  20    -0.706760596280E+03   -0.26036E-06   -0.30349E-05  3390   0.525E-02
   1 F= -.70676060E+03 E0= -.70676060E+03  d E =-.722496E-58  mag=    18.0001
```

```
 spin component 1
 k-point     2 :       0.4333    0.1667   -0.1000
  band No.  band energies     occupation
    253       2.9116      1.00000
    254       2.9121      1.00000
    255       2.9183      1.00000
    256       2.9397      1.00000
    257       2.9504      1.00000
    258       2.9790      1.00000
    259       7.3245      0.00000
    260       7.3385      0.00000
    261       7.3533      0.00000
    262       7.3631      0.00000
    263       7.3893      0.00000
    264       7.3970      0.00000
 spin component 1
 k-point     3 :      -0.0167   -0.0833   -0.1500
  band No.  band energies     occupation
    253       2.8633      1.00000
    254       2.8759      1.00000
    255       2.8900      1.00000
    256       2.9155      1.00000
    257       2.9440      1.00000
    258       2.9475      1.00000
    259       7.3116      0.00000
    260       7.3410      0.00000
    261       7.3415      0.00000
    262       7.3488      0.00000
    263       7.3601      0.00000
    264       7.3727      0.00000
```
The first 11 conduction levels, from the gap outwards: 7.3116 7.3410 7.3415 7.3488 7.3601 7.3727 7.4043 7.4376 7.4736 7.4839 7.5280

In the supercell's zone the valence edge lies at (0.433, 0.167, −0.1) in spin 1, and the conduction edge at (−0.017, −0.083, −0.15) in spin 1. The gap at rest is 7.3116 − 2.9790 = 4.3326 eV, the energy is −706.7606 eV, and the root mean square force 0.043 eV/Å.

Vibrations mix levels that are closer than a phonon's energy, which here reaches 159 meV. So each edge is followed as the mean of a group of levels, cut off at the widest spacing that starts within 100 meV of the edge and ends beyond 35 meV. That is the mean of 6 levels within 0.067 eV for the valence edge, at 2.9352 eV, and the mean of 7 levels within 0.093 eV for the conduction edge, at 7.3543 eV. Their separation at rest is 4.4191 eV, and its change is taken as the gap's shift.

#### Main supercell at 0 K

Pattern 1, forward: 19 cycles, energy −703.5430 eV, root mean square force 1.148 eV/Å.

```
 spin component 1
 k-point     2 :       0.4333    0.1667   -0.1000
  band No.  band energies     occupation
    253       2.7920      1.00000
    254       2.8132      1.00000
    255       2.8697      1.00000
    256       2.9298      1.00000
    257       2.9524      1.00000
    258       3.2142      1.00000
    259       6.9458      0.00000
    260       7.0013      0.00000
    261       7.0246      0.00000
    262       7.0511      0.00000
    263       7.1209      0.00000
    264       7.1535      0.00000
 spin component 1
 k-point     3 :      -0.0167   -0.0833   -0.1500
  band No.  band energies     occupation
    253       2.7794      1.00000
    254       2.8137      1.00000
    255       2.8660      1.00000
    256       2.8943      1.00000
    257       2.9391      1.00000
    258       3.1957      1.00000
    259       6.9477      0.00000
    260       6.9701      0.00000
    261       7.0357      0.00000
    262       7.0652      0.00000
    263       7.1275      0.00000
    264       7.1590      0.00000
```
The first 11 conduction levels, from the gap outwards: 6.9477 6.9701 7.0357 7.0652 7.1275 7.1590 7.3533 7.4030 7.4803 7.4975 7.5475

Pattern 1, reversed: 18 cycles, energy −703.6671 eV, root mean square force 1.007 eV/Å.

```
 spin component 1
 k-point     2 :       0.4333    0.1667   -0.1000
  band No.  band energies     occupation
    253       2.9238      1.00000
    254       2.9894      1.00000
    255       3.1150      1.00000
    256       3.1984      1.00000
    257       3.2620      1.00000
    258       3.3009      1.00000
    259       6.9856      0.00000
    260       7.1342      0.00000
    261       7.2211      0.00000
    262       7.3676      0.00000
    263       7.4086      0.00000
    264       7.4561      0.00000
 spin component 1
 k-point     3 :      -0.0167   -0.0833   -0.1500
  band No.  band energies     occupation
    253       2.9195      1.00000
    254       2.9580      1.00000
    255       3.0806      1.00000
    256       3.1576      1.00000
    257       3.2325      1.00000
    258       3.2842      1.00000
    259       6.9787      0.00000
    260       7.1316      0.00000
    261       7.1823      0.00000
    262       7.3730      0.00000
    263       7.4033      0.00000
    264       7.4325      0.00000
```
The first 11 conduction levels, from the gap outwards: 6.9787 7.1316 7.1823 7.3730 7.4033 7.4325 7.5447 7.6059 7.6762 7.6995 7.7810

Pattern 2, forward: 20 cycles, energy −703.6646 eV, root mean square force 1.023 eV/Å.

```
 spin component 1
 k-point     2 :       0.4333    0.1667   -0.1000
  band No.  band energies     occupation
    253       2.8055      1.00000
    254       2.8741      1.00000
    255       2.9816      1.00000
    256       3.0182      1.00000
    257       3.0938      1.00000
    258       3.2705      1.00000
    259       6.7179      0.00000
    260       6.9790      0.00000
    261       7.0971      0.00000
    262       7.1373      0.00000
    263       7.2489      0.00000
    264       7.2877      0.00000
 spin component 1
 k-point     3 :      -0.0167   -0.0833   -0.1500
  band No.  band energies     occupation
    253       2.8185      1.00000
    254       2.8660      1.00000
    255       2.9398      1.00000
    256       3.0068      1.00000
    257       3.0649      1.00000
    258       3.2521      1.00000
    259       6.7179      0.00000
    260       6.9696      0.00000
    261       7.0978      0.00000
    262       7.1428      0.00000
    263       7.2445      0.00000
    264       7.2896      0.00000
```
The first 11 conduction levels, from the gap outwards: 6.7179 6.9696 7.0978 7.1428 7.2445 7.2896 7.3662 7.4622 7.5211 7.6009 7.6379

Pattern 2, reversed: 18 cycles, energy −703.4380 eV, root mean square force 1.091 eV/Å.

```
 spin component 1
 k-point     2 :       0.4333    0.1667   -0.1000
  band No.  band energies     occupation
    253       2.9052      1.00000
    254       2.9237      1.00000
    255       3.0026      1.00000
    256       3.0899      1.00000
    257       3.1658      1.00000
    258       3.3299      1.00000
    259       7.0390      0.00000
    260       7.0957      0.00000
    261       7.2110      0.00000
    262       7.2809      0.00000
    263       7.3132      0.00000
    264       7.4297      0.00000
 spin component 1
 k-point     3 :      -0.0167   -0.0833   -0.1500
  band No.  band energies     occupation
    253       2.8921      1.00000
    254       2.9459      1.00000
    255       2.9727      1.00000
    256       3.0911      1.00000
    257       3.1501      1.00000
    258       3.3003      1.00000
    259       7.0377      0.00000
    260       7.0907      0.00000
    261       7.2064      0.00000
    262       7.3002      0.00000
    263       7.3182      0.00000
    264       7.4208      0.00000
```
The first 11 conduction levels, from the gap outwards: 7.0377 7.0907 7.2064 7.3002 7.3182 7.4208 7.4564 7.5454 7.5862 7.6488 7.7487

Pattern 3, forward: 18 cycles, energy −703.4313 eV, root mean square force 1.101 eV/Å.

```
 spin component 1
 k-point     2 :       0.4333    0.1667   -0.1000
  band No.  band energies     occupation
    253       2.8523      1.00000
    254       2.9401      1.00000
    255       2.9861      1.00000
    256       3.0621      1.00000
    257       3.2179      1.00000
    258       3.3505      1.00000
    259       7.0356      0.00000
    260       7.1069      0.00000
    261       7.1706      0.00000
    262       7.2056      0.00000
    263       7.4040      0.00000
    264       7.4506      0.00000
 spin component 1
 k-point     3 :      -0.0167   -0.0833   -0.1500
  band No.  band energies     occupation
    253       2.8489      1.00000
    254       2.9165      1.00000
    255       2.9664      1.00000
    256       3.0426      1.00000
    257       3.1945      1.00000
    258       3.3371      1.00000
    259       7.0323      0.00000
    260       7.1100      0.00000
    261       7.1718      0.00000
    262       7.1961      0.00000
    263       7.4276      0.00000
    264       7.4459      0.00000
```
The first 11 conduction levels, from the gap outwards: 7.0323 7.1100 7.1718 7.1961 7.4276 7.4459 7.4738 7.5294 7.5853 7.7284 7.8372

Pattern 3, reversed: 20 cycles, energy −703.5333 eV, root mean square force 1.083 eV/Å.

```
 spin component 1
 k-point     2 :       0.4333    0.1667   -0.1000
  band No.  band energies     occupation
    253       2.9020      1.00000
    254       2.9274      1.00000
    255       3.0565      1.00000
    256       3.1113      1.00000
    257       3.1395      1.00000
    258       3.2717      1.00000
    259       6.8801      0.00000
    260       6.9020      0.00000
    261       6.9658      0.00000
    262       7.1155      0.00000
    263       7.1466      0.00000
    264       7.2904      0.00000
 spin component 1
 k-point     3 :      -0.0167   -0.0833   -0.1500
  band No.  band energies     occupation
    253       2.8960      1.00000
    254       2.9426      1.00000
    255       3.0430      1.00000
    256       3.0874      1.00000
    257       3.1156      1.00000
    258       3.2477      1.00000
    259       6.8785      0.00000
    260       6.9001      0.00000
    261       6.9589      0.00000
    262       7.1057      0.00000
    263       7.1346      0.00000
    264       7.2895      0.00000
```
The first 11 conduction levels, from the gap outwards: 6.8785 6.9001 6.9589 7.1057 7.1346 7.2895 7.3152 7.4124 7.5306 7.6006 7.6180

| Pattern | Separation, forward (eV) | Reversed (eV) | Their mean (eV) | Less that at rest (meV) | Valence edge's shift (meV) | Conduction edge's shift (meV) |
| --- | --- | --- | --- | --- | --- | --- |
| 1 | 4.1655 | 4.1607 | 4.1631 | −256.0 | +94.9 | −161.1 |
| 2 | 4.1111 | 4.1920 | 4.1515 | −267.6 | +103.2 | −164.4 |
| 3 | 4.1972 | 4.0151 | 4.1062 | −312.9 | +132.9 | −180.0 |

The mean shift of the gap is −278.8 meV, with a standard error of 17.4 meV over the 3 patterns.

#### Main supercell at 300 K

Pattern 1, forward: 20 cycles, energy −702.1072 eV, root mean square force 1.210 eV/Å.

```
 spin component 1
 k-point     2 :       0.4333    0.1667   -0.1000
  band No.  band energies     occupation
    253       2.7963      1.00000
    254       2.8039      1.00000
    255       2.8724      1.00000
    256       2.9411      1.00000
    257       2.9576      1.00000
    258       3.2623      1.00000
    259       6.7967      0.00000
    260       6.8813      0.00000
    261       6.9666      0.00000
    262       6.9794      0.00000
    263       7.0614      0.00000
    264       7.1018      0.00000
 spin component 1
 k-point     3 :      -0.0167   -0.0833   -0.1500
  band No.  band energies     occupation
    253       2.7709      1.00000
    254       2.8085      1.00000
    255       2.8711      1.00000
    256       2.9256      1.00000
    257       2.9379      1.00000
    258       3.2400      1.00000
    259       6.7785      0.00000
    260       6.9040      0.00000
    261       6.9677      0.00000
    262       6.9887      0.00000
    263       7.0601      0.00000
    264       7.0953      0.00000
```
The first 11 conduction levels, from the gap outwards: 6.7785 6.9040 6.9677 6.9887 7.0601 7.0953 7.2471 7.3452 7.4459 7.5013 7.5206

Pattern 1, reversed: 20 cycles, energy −702.2878 eV, root mean square force 1.037 eV/Å.

```
 spin component 1
 k-point     2 :       0.4333    0.1667   -0.1000
  band No.  band energies     occupation
    253       2.9554      1.00000
    254       3.0801      1.00000
    255       3.1795      1.00000
    256       3.1971      1.00000
    257       3.3366      1.00000
    258       3.4494      1.00000
    259       6.8146      0.00000
    260       7.0916      0.00000
    261       7.1781      0.00000
    262       7.3622      0.00000
    263       7.4386      0.00000
    264       7.4810      0.00000
 spin component 1
 k-point     3 :      -0.0167   -0.0833   -0.1500
  band No.  band energies     occupation
    253       2.9401      1.00000
    254       3.0773      1.00000
    255       3.1469      1.00000
    256       3.1677      1.00000
    257       3.2883      1.00000
    258       3.4377      1.00000
    259       6.8116      0.00000
    260       7.0894      0.00000
    261       7.1387      0.00000
    262       7.3403      0.00000
    263       7.4390      0.00000
    264       7.4613      0.00000
```
The first 11 conduction levels, from the gap outwards: 6.8116 7.0894 7.1387 7.3403 7.4390 7.4613 7.5200 7.5837 7.6561 7.7363 7.7714

Pattern 2, forward: 20 cycles, energy −702.3079 eV, root mean square force 1.065 eV/Å.

```
 spin component 1
 k-point     2 :       0.4333    0.1667   -0.1000
  band No.  band energies     occupation
    253       2.8789      1.00000
    254       2.9067      1.00000
    255       2.9773      1.00000
    256       3.0324      1.00000
    257       3.1614      1.00000
    258       3.3793      1.00000
    259       6.4551      0.00000
    260       6.7353      0.00000
    261       6.9663      0.00000
    262       6.9976      0.00000
    263       7.1744      0.00000
    264       7.2756      0.00000
 spin component 1
 k-point     3 :      -0.0167   -0.0833   -0.1500
  band No.  band energies     occupation
    253       2.8940      1.00000
    254       2.9075      1.00000
    255       2.9328      1.00000
    256       3.0150      1.00000
    257       3.1441      1.00000
    258       3.3622      1.00000
    259       6.4552      0.00000
    260       6.7287      0.00000
    261       6.9694      0.00000
    262       7.0006      0.00000
    263       7.1731      0.00000
    264       7.2743      0.00000
```
The first 11 conduction levels, from the gap outwards: 6.4552 6.7287 6.9694 7.0006 7.1731 7.2743 7.2994 7.4429 7.4900 7.5800 7.6609

Pattern 2, reversed: 18 cycles, energy −701.9135 eV, root mean square force 1.162 eV/Å.

```
 spin component 1
 k-point     2 :       0.4333    0.1667   -0.1000
  band No.  band energies     occupation
    253       2.9696      1.00000
    254       3.0041      1.00000
    255       3.0458      1.00000
    256       3.1139      1.00000
    257       3.2788      1.00000
    258       3.4710      1.00000
    259       6.8303      0.00000
    260       6.9073      0.00000
    261       7.1217      0.00000
    262       7.1693      0.00000
    263       7.2738      0.00000
    264       7.4016      0.00000
 spin component 1
 k-point     3 :      -0.0167   -0.0833   -0.1500
  band No.  band energies     occupation
    253       2.9775      1.00000
    254       3.0044      1.00000
    255       3.0375      1.00000
    256       3.1006      1.00000
    257       3.2786      1.00000
    258       3.4410      1.00000
    259       6.8322      0.00000
    260       6.8988      0.00000
    261       7.1416      0.00000
    262       7.1650      0.00000
    263       7.2830      0.00000
    264       7.3809      0.00000
```
The first 11 conduction levels, from the gap outwards: 6.8322 6.8988 7.1416 7.1650 7.2830 7.3809 7.4267 7.4993 7.5683 7.7572 7.8064

Pattern 3, forward: 18 cycles, energy −701.8349 eV, root mean square force 1.137 eV/Å.

```
 spin component 1
 k-point     2 :       0.4333    0.1667   -0.1000
  band No.  band energies     occupation
    253       2.8847      1.00000
    254       2.9836      1.00000
    255       2.9988      1.00000
    256       3.1675      1.00000
    257       3.2976      1.00000
    258       3.3381      1.00000
    259       6.8715      0.00000
    260       6.9742      0.00000
    261       7.0762      0.00000
    262       7.1112      0.00000
    263       7.4184      0.00000
    264       7.4971      0.00000
 spin component 1
 k-point     3 :      -0.0167   -0.0833   -0.1500
  band No.  band energies     occupation
    253       2.8718      1.00000
    254       2.9700      1.00000
    255       2.9807      1.00000
    256       3.1540      1.00000
    257       3.2805      1.00000
    258       3.3259      1.00000
    259       6.8739      0.00000
    260       6.9737      0.00000
    261       7.0818      0.00000
    262       7.1057      0.00000
    263       7.4175      0.00000
    264       7.4831      0.00000
```
The first 11 conduction levels, from the gap outwards: 6.8739 6.9737 7.0818 7.1057 7.4175 7.4831 7.5171 7.5241 7.5707 7.7111 7.8169

Pattern 3, reversed: 19 cycles, energy −702.0515 eV, root mean square force 1.152 eV/Å.

```
 spin component 1
 k-point     2 :       0.4333    0.1667   -0.1000
  band No.  band energies     occupation
    253       2.8833      1.00000
    254       2.9808      1.00000
    255       3.0751      1.00000
    256       3.1742      1.00000
    257       3.2114      1.00000
    258       3.3599      1.00000
    259       6.7550      0.00000
    260       6.8704      0.00000
    261       6.9178      0.00000
    262       7.0197      0.00000
    263       7.0593      0.00000
    264       7.1734      0.00000
 spin component 1
 k-point     3 :      -0.0167   -0.0833   -0.1500
  band No.  band energies     occupation
    253       2.8832      1.00000
    254       2.9726      1.00000
    255       3.0700      1.00000
    256       3.1471      1.00000
    257       3.1998      1.00000
    258       3.3344      1.00000
    259       6.7550      0.00000
    260       6.8715      0.00000
    261       6.9132      0.00000
    262       7.0081      0.00000
    263       7.0378      0.00000
    264       7.1896      0.00000
```
The first 11 conduction levels, from the gap outwards: 6.7550 6.8715 6.9132 7.0081 7.0378 7.1896 7.2162 7.3270 7.5211 7.6313 7.6752

| Pattern | Separation, forward (eV) | Reversed (eV) | Their mean (eV) | Less that at rest (meV) | Valence edge's shift (meV) | Conduction edge's shift (meV) |
| --- | --- | --- | --- | --- | --- | --- |
| 1 | 4.0670 | 4.0575 | 4.0622 | −356.9 | +134.1 | −222.7 |
| 2 | 3.9298 | 4.0140 | 3.9719 | −447.2 | +166.4 | −280.8 |
| 3 | 4.0958 | 3.8847 | 3.9902 | −428.9 | +177.7 | −251.1 |

The mean shift of the gap is −411.0 meV, with a standard error of 27.6 meV over the 3 patterns.

#### Main supercell at 600 K

Pattern 1, forward: 20 cycles, energy −699.2571 eV, root mean square force 1.391 eV/Å.

```
 spin component 1
 k-point     2 :       0.4333    0.1667   -0.1000
  band No.  band energies     occupation
    253       2.8148      1.00000
    254       2.8281      1.00000
    255       2.8936      1.00000
    256       2.9814      1.00000
    257       2.9957      1.00000
    258       3.3424      1.00000
    259       6.6122      0.00000
    260       6.6967      0.00000
    261       6.7890      0.00000
    262       6.8739      0.00000
    263       6.9313      0.00000
    264       7.0838      0.00000
 spin component 1
 k-point     3 :      -0.0167   -0.0833   -0.1500
  band No.  band energies     occupation
    253       2.7843      1.00000
    254       2.8278      1.00000
    255       2.8891      1.00000
    256       2.9641      1.00000
    257       2.9934      1.00000
    258       3.3196      1.00000
    259       6.5900      0.00000
    260       6.7230      0.00000
    261       6.7961      0.00000
    262       6.8855      0.00000
    263       6.9194      0.00000
    264       7.0755      0.00000
```
The first 11 conduction levels, from the gap outwards: 6.5900 6.7230 6.7961 6.8855 6.9194 7.0755 7.1294 7.2554 7.4283 7.4828 7.5415

Pattern 1, reversed: 20 cycles, energy −699.5030 eV, root mean square force 1.188 eV/Å.

```
 spin component 1
 k-point     2 :       0.4333    0.1667   -0.1000
  band No.  band energies     occupation
    253       2.9766      1.00000
    254       3.1435      1.00000
    255       3.2383      1.00000
    256       3.3372      1.00000
    257       3.5108      1.00000
    258       3.6729      1.00000
    259       6.6246      0.00000
    260       7.0247      0.00000
    261       7.0794      0.00000
    262       7.2928      0.00000
    263       7.4237      0.00000
    264       7.4513      0.00000
 spin component 1
 k-point     3 :      -0.0167   -0.0833   -0.1500
  band No.  band energies     occupation
    253       2.9871      1.00000
    254       3.1136      1.00000
    255       3.2007      1.00000
    256       3.3329      1.00000
    257       3.4673      1.00000
    258       3.6646      1.00000
    259       6.6233      0.00000
    260       7.0189      0.00000
    261       7.0385      0.00000
    262       7.2698      0.00000
    263       7.4168      0.00000
    264       7.4436      0.00000
```
The first 11 conduction levels, from the gap outwards: 6.6233 7.0189 7.0385 7.2698 7.4168 7.4436 7.4867 7.5695 7.6614 7.7356 7.8435

Pattern 2, forward: 20 cycles, energy −699.6302 eV, root mean square force 1.212 eV/Å.

```
 spin component 1
 k-point     2 :       0.4333    0.1667   -0.1000
  band No.  band energies     occupation
    253       2.9315      1.00000
    254       2.9623      1.00000
    255       3.0014      1.00000
    256       3.0651      1.00000
    257       3.2470      1.00000
    258       3.5149      1.00000
    259       6.1279      0.00000
    260       6.4535      0.00000
    261       6.7990      0.00000
    262       6.8605      0.00000
    263       7.0713      0.00000
    264       7.2286      0.00000
 spin component 1
 k-point     3 :      -0.0167   -0.0833   -0.1500
  band No.  band energies     occupation
    253       2.9325      1.00000
    254       2.9701      1.00000
    255       2.9975      1.00000
    256       3.0352      1.00000
    257       3.2359      1.00000
    258       3.5019      1.00000
    259       6.1284      0.00000
    260       6.4486      0.00000
    261       6.8010      0.00000
    262       6.8643      0.00000
    263       7.0723      0.00000
    264       7.2230      0.00000
```
The first 11 conduction levels, from the gap outwards: 6.1284 6.4486 6.8010 6.8643 7.0723 7.2230 7.2499 7.3974 7.4592 7.5685 7.6815

Pattern 2, reversed: 20 cycles, energy −698.9367 eV, root mean square force 1.361 eV/Å.

```
 spin component 1
 k-point     2 :       0.4333    0.1667   -0.1000
  band No.  band energies     occupation
    253       3.0664      1.00000
    254       3.0925      1.00000
    255       3.1567      1.00000
    256       3.2187      1.00000
    257       3.4511      1.00000
    258       3.6346      1.00000
    259       6.5715      0.00000
    260       6.7480      0.00000
    261       6.9197      0.00000
    262       7.1397      0.00000
    263       7.2070      0.00000
    264       7.3484      0.00000
 spin component 1
 k-point     3 :      -0.0167   -0.0833   -0.1500
  band No.  band energies     occupation
    253       3.0602      1.00000
    254       3.0878      1.00000
    255       3.1567      1.00000
    256       3.2128      1.00000
    257       3.4517      1.00000
    258       3.6080      1.00000
    259       6.5717      0.00000
    260       6.7417      0.00000
    261       6.9334      0.00000
    262       7.1359      0.00000
    263       7.2145      0.00000
    264       7.3248      0.00000
```
The first 11 conduction levels, from the gap outwards: 6.5717 6.7417 6.9334 7.1359 7.2145 7.3248 7.3851 7.4530 7.5395 7.8668 7.8863

Pattern 3, forward: 20 cycles, energy −698.7321 eV, root mean square force 1.301 eV/Å.

```
 spin component 1
 k-point     2 :       0.4333    0.1667   -0.1000
  band No.  band energies     occupation
    253       3.0058      1.00000
    254       3.0494      1.00000
    255       3.1205      1.00000
    256       3.2813      1.00000
    257       3.4029      1.00000
    258       3.4389      1.00000
    259       6.6473      0.00000
    260       6.7807      0.00000
    261       6.9560      0.00000
    262       7.0188      0.00000
    263       7.3673      0.00000
    264       7.5498      0.00000
 spin component 1
 k-point     3 :      -0.0167   -0.0833   -0.1500
  band No.  band energies     occupation
    253       3.0001      1.00000
    254       3.0473      1.00000
    255       3.1061      1.00000
    256       3.2784      1.00000
    257       3.4015      1.00000
    258       3.4181      1.00000
    259       6.6507      0.00000
    260       6.7813      0.00000
    261       6.9631      0.00000
    262       7.0154      0.00000
    263       7.3376      0.00000
    264       7.4543      0.00000
```
The first 11 conduction levels, from the gap outwards: 6.6507 6.7813 6.9631 7.0154 7.3376 7.4543 7.5195 7.5805 7.6048 7.6743 7.9551

Pattern 3, reversed: 19 cycles, energy −699.2009 eV, root mean square force 1.346 eV/Å.

```
 spin component 1
 k-point     2 :       0.4333    0.1667   -0.1000
  band No.  band energies     occupation
    253       2.9516      1.00000
    254       3.0507      1.00000
    255       3.1674      1.00000
    256       3.2902      1.00000
    257       3.3227      1.00000
    258       3.4839      1.00000
    259       6.5743      0.00000
    260       6.7268      0.00000
    261       6.7761      0.00000
    262       6.8349      0.00000
    263       6.9337      0.00000
    264       7.0800      0.00000
 spin component 1
 k-point     3 :      -0.0167   -0.0833   -0.1500
  band No.  band energies     occupation
    253       2.9169      1.00000
    254       3.0457      1.00000
    255       3.1664      1.00000
    256       3.2737      1.00000
    257       3.3109      1.00000
    258       3.4602      1.00000
    259       6.5766      0.00000
    260       6.7278      0.00000
    261       6.7722      0.00000
    262       6.8295      0.00000
    263       6.9169      0.00000
    264       7.0810      0.00000
```
The first 11 conduction levels, from the gap outwards: 6.5766 6.7278 6.7722 6.8295 6.9169 7.0810 7.1020 7.1882 7.4841 7.6694 7.7238

| Pattern | Separation, forward (eV) | Reversed (eV) | Their mean (eV) | Less that at rest (meV) | Valence edge's shift (meV) | Conduction edge's shift (meV) |
| --- | --- | --- | --- | --- | --- | --- |
| 1 | 3.8981 | 3.8722 | 3.8851 | −534.0 | +209.4 | −324.5 |
| 2 | 3.7064 | 3.7739 | 3.7401 | −679.0 | +260.0 | −419.0 |
| 3 | 3.8867 | 3.6469 | 3.7668 | −652.3 | +278.6 | −373.7 |

The mean shift of the gap is −621.7 meV, with a standard error of 44.6 meV over the 3 patterns.

### The small supercell, of 24 atoms

At rest its 166 electrons fill 86 and 80 bands in the two spins. VASP's settings, its cycles and its levels round the gap were:

```
ENCUT = 500
EDIFF = 7.2e-06
NBANDS = 108
ISMEAR = 0
SIGMA = 0.02
ISPIN = 2
NUPDOWN = 6
LDAU = True
LDAUL = -1 -1 -1 2
LDAUU = 0.0 0.0 0.0 2.2
METAGGA = R2SCAN
LUSE_VDW = True
BPARAM = 11.95
CPARAM = 0.0093
ISYM = -1
```

```
       N       E                     dE             d eps       ncg     rms          rms(c)
DAV:   1     0.344899988347E+04    0.34490E+04   -0.68456E+04  1432   0.161E+03
DAV:   2     0.421925261372E+03   -0.30271E+04   -0.28996E+04  2216   0.908E+02
DAV:   3    -0.240375091041E+03   -0.66230E+03   -0.62726E+03  2592   0.433E+02
DAV:   4    -0.324993982195E+03   -0.84619E+02   -0.82541E+02  2592   0.162E+02
DAV:   5    -0.332826837609E+03   -0.78329E+01   -0.74746E+01  2592   0.643E+01
DAV:   6    -0.334149094377E+03   -0.13223E+01   -0.12463E+01  2592   0.185E+01    0.492E+01
DAV:   7    -0.234530195316E+03    0.99619E+02   -0.15369E+02  2424   0.784E+01    0.251E+01
DAV:   8    -0.236038941966E+03   -0.15087E+01   -0.16459E+01  2464   0.283E+01    0.183E+01
DAV:   9    -0.235517484861E+03    0.52146E+00   -0.70961E+00  2408   0.165E+01    0.114E+01
DAV:  10    -0.235555380524E+03   -0.37896E-01   -0.25708E+00  2376   0.103E+01    0.571E+00
DAV:  11    -0.235678974037E+03   -0.12359E+00   -0.35305E-01  2424   0.463E+00    0.161E+00
DAV:  12    -0.235687861153E+03   -0.88871E-02   -0.79432E-02  2464   0.348E+00    0.919E-01
DAV:  13    -0.235691551444E+03   -0.36903E-02   -0.13712E-02  2456   0.100E+00    0.740E-01
DAV:  14    -0.235697245420E+03   -0.56940E-02   -0.12217E-02  2296   0.103E+00    0.314E-01
DAV:  15    -0.235697070457E+03    0.17496E-03   -0.25515E-03  2432   0.736E-01    0.845E-02
DAV:  16    -0.235697100496E+03   -0.30039E-04   -0.49892E-04  2360   0.176E-01    0.502E-02
DAV:  17    -0.235697123262E+03   -0.22765E-04   -0.14144E-04  2280   0.102E-01    0.303E-02
DAV:  18    -0.235697101531E+03    0.21731E-04   -0.17977E-05  1208   0.463E-02    0.101E-02
DAV:  19    -0.235697095619E+03    0.59116E-05   -0.78373E-06  1112   0.478E-02
   1 F= -.23569710E+03 E0= -.23569710E+03  d E =-.144499E-19  mag=     6.0000
```

```
 spin component 1
 k-point     2 :       0.4000   -0.5000    0.3333
  band No.  band energies     occupation
     81       2.4815      1.00000
     82       2.4899      1.00000
     83       2.6264      1.00000
     84       2.6593      1.00000
     85       2.9092      1.00000
     86       2.9748      1.00000
     87       7.3234      0.00000
     88       7.3621      0.00000
     89       7.4521      0.00000
     90       7.5366      0.00000
     91       9.0105      0.00000
     92       9.1497      0.00000
 spin component 1
 k-point     3 :      -0.4000   -0.2500    0.3333
  band No.  band energies     occupation
     81       2.4664      1.00000
     82       2.5086      1.00000
     83       2.5750      1.00000
     84       2.6709      1.00000
     85       2.8612      1.00000
     86       2.9439      1.00000
     87       7.3105      0.00000
     88       7.3591      0.00000
     89       7.4826      0.00000
     90       7.5269      0.00000
     91       9.0824      0.00000
     92       9.1822      0.00000
```

In the supercell's zone the valence edge lies at (0.4, −0.5, 0.333) in spin 1, and the conduction edge at (−0.4, −0.25, 0.333) in spin 1. The gap at rest is 7.3105 − 2.9748 = 4.3357 eV, the energy is −235.6971 eV, and the root mean square force 0.047 eV/Å.

Vibrations mix levels that are closer than a phonon's energy, which here reaches 159 meV. So each edge is followed as the mean of a group of levels, cut off at the widest spacing that starts within 100 meV of the edge and ends beyond 35 meV. That is the mean of 2 levels within 0.066 eV for the valence edge, at 2.9420 eV, and the mean of 2 levels within 0.049 eV for the conduction edge, at 7.3348 eV. Their separation at rest is 4.3928 eV, and its change is taken as the gap's shift.

#### Small supercell at 300 K

Pattern 1, forward: 20 cycles, energy −234.1633 eV, root mean square force 1.121 eV/Å.

```
 spin component 1
 k-point     2 :       0.4000   -0.5000    0.3333
  band No.  band energies     occupation
     81       2.4509      1.00000
     82       2.5969      1.00000
     83       2.6286      1.00000
     84       2.7820      1.00000
     85       2.9370      1.00000
     86       3.1671      1.00000
     87       7.0485      0.00000
     88       7.3051      0.00000
     89       7.4255      0.00000
     90       7.8495      0.00000
     91       8.8975      0.00000
     92       9.1516      0.00000
 spin component 1
 k-point     3 :      -0.4000   -0.2500    0.3333
  band No.  band energies     occupation
     81       2.4712      1.00000
     82       2.5732      1.00000
     83       2.6218      1.00000
     84       2.7790      1.00000
     85       2.9318      1.00000
     86       3.1201      1.00000
     87       7.0670      0.00000
     88       7.3544      0.00000
     89       7.3953      0.00000
     90       7.8383      0.00000
     91       8.9697      0.00000
     92       9.1278      0.00000
```

Pattern 1, reversed: 18 cycles, energy −234.0944 eV, root mean square force 1.113 eV/Å.

```
 spin component 1
 k-point     2 :       0.4000   -0.5000    0.3333
  band No.  band energies     occupation
     81       2.3369      1.00000
     82       2.4668      1.00000
     83       2.5443      1.00000
     84       2.9127      1.00000
     85       3.0354      1.00000
     86       3.3622      1.00000
     87       6.8033      0.00000
     88       7.1795      0.00000
     89       7.6556      0.00000
     90       7.9662      0.00000
     91       8.5958      0.00000
     92       9.0691      0.00000
 spin component 1
 k-point     3 :      -0.4000   -0.2500    0.3333
  band No.  band energies     occupation
     81       2.3453      1.00000
     82       2.4654      1.00000
     83       2.5417      1.00000
     84       2.9029      1.00000
     85       3.0176      1.00000
     86       3.3397      1.00000
     87       6.8029      0.00000
     88       7.1577      0.00000
     89       7.6630      0.00000
     90       7.9357      0.00000
     91       8.7394      0.00000
     92       8.9219      0.00000
```

Pattern 2, forward: 19 cycles, energy −234.0742 eV, root mean square force 1.320 eV/Å.

```
 spin component 1
 k-point     2 :       0.4000   -0.5000    0.3333
  band No.  band energies     occupation
     81       2.2425      1.00000
     82       2.3901      1.00000
     83       2.4623      1.00000
     84       2.8511      1.00000
     85       2.9936      1.00000
     86       3.1738      1.00000
     87       6.7605      0.00000
     88       6.9703      0.00000
     89       7.4607      0.00000
     90       7.6077      0.00000
     91       8.6738      0.00000
     92       9.2392      0.00000
 spin component 1
 k-point     3 :      -0.4000   -0.2500    0.3333
  band No.  band energies     occupation
     81       2.3148      1.00000
     82       2.3921      1.00000
     83       2.4826      1.00000
     84       2.8498      1.00000
     85       2.9976      1.00000
     86       3.1101      1.00000
     87       6.7574      0.00000
     88       6.9643      0.00000
     89       7.4676      0.00000
     90       7.6031      0.00000
     91       8.8865      0.00000
     92       9.1900      0.00000
```

Pattern 2, reversed: 20 cycles, energy −234.2533 eV, root mean square force 1.044 eV/Å.

```
 spin component 1
 k-point     2 :       0.4000   -0.5000    0.3333
  band No.  band energies     occupation
     81       2.3005      1.00000
     82       2.5324      1.00000
     83       2.6949      1.00000
     84       2.9213      1.00000
     85       2.9783      1.00000
     86       3.3582      1.00000
     87       6.8648      0.00000
     88       7.0430      0.00000
     89       7.6937      0.00000
     90       7.9639      0.00000
     91       8.7088      0.00000
     92       8.9353      0.00000
 spin component 1
 k-point     3 :      -0.4000   -0.2500    0.3333
  band No.  band energies     occupation
     81       2.3186      1.00000
     82       2.5278      1.00000
     83       2.6597      1.00000
     84       2.8779      1.00000
     85       2.9675      1.00000
     86       3.3393      1.00000
     87       6.8625      0.00000
     88       7.0617      0.00000
     89       7.6794      0.00000
     90       7.9944      0.00000
     91       8.7782      0.00000
     92       8.8332      0.00000
```

| Pattern | Separation, forward (eV) | Reversed (eV) | Their mean (eV) | Less that at rest (meV) | Valence edge's shift (meV) | Conduction edge's shift (meV) |
| --- | --- | --- | --- | --- | --- | --- |
| 1 | 4.1586 | 3.7815 | 3.9701 | −422.7 | +183.4 | −239.3 |
| 2 | 3.7771 | 3.7938 | 3.7855 | −607.3 | +184.0 | −423.3 |

The mean shift of the gap is −515.0 meV, with a standard error of 92.3 meV over the 2 patterns.

### Wider groups of levels

Displacements also make the edge's levels repel those a little further out. That narrows the gap in the real crystal too, but a supercell holds only a few of those levels, and one that happens to lie close can push far too hard. In a flat band the outermost level is also just that of the site which the displacements favour most. The mean of a wider group, cut off at the widest spacing between 0.15 and 0.35 eV from the edge, has none of these effects among its own levels, real or not, though it keeps those with deeper ones, and may take in other bands that move differently. Its difference from the edge's own shift is counted as an error. In the main supercell the wide groups have 6 and 11 of the valence and conduction levels, whose means lie 4.4651 eV apart at rest. In the small supercell the wide groups have 2 and 4 of the valence and conduction levels, whose means lie 4.4778 eV apart at rest.

| Supercell | T (K) | Pattern | Separation, forward (eV) | Reversed (eV) | Their mean less that at rest (meV) |
| --- | --- | --- | --- | --- | --- |
| Main | 0 | 1 | 4.3066 | 4.3056 | −159.0 |
| Main | 0 | 2 | 4.2700 | 4.3268 | −166.7 |
| Main | 0 | 3 | 4.3444 | 4.1814 | −202.2 |
| Main | 300 | 1 | 4.2296 | 4.2138 | −243.4 |
| Main | 300 | 2 | 4.1326 | 4.1946 | −301.5 |
| Main | 300 | 3 | 4.2588 | 4.0810 | −295.2 |
| Main | 600 | 1 | 4.0992 | 4.0602 | −385.4 |
| Main | 600 | 2 | 3.9609 | 4.0075 | −480.9 |
| Main | 600 | 3 | 4.1050 | 3.8863 | −469.4 |
| Small | 300 | 1 | 4.3617 | 4.1910 | −201.4 |
| Small | 300 | 2 | 4.1144 | 4.2312 | −305.0 |

### The amplitudes against DFT's forces

The displaced supercells also test the amplitudes. DFT's forces F do the work W = −F·u against the displacements u, which for harmonic motion is twice the energy E above rest. So 2E − W/2 is the quadratic part of DFT's energy, which should equal the potential's harmonic energy, and W/2 − E is the quartic part.

| T (K) | Pattern | Potential's harmonic energy (eV) | E, mean of the pair (eV) | W, mean of the pair (eV) | Quadratic part (eV) | Quartic part (eV) |
| --- | --- | --- | --- | --- | --- | --- |
| 0 | 1 | 2.864 | 3.156 | 6.334 | 3.144 | 0.011 |
| 0 | 2 | 2.864 | 3.209 | 6.439 | 3.199 | 0.010 |
| 0 | 3 | 2.864 | 3.278 | 6.565 | 3.274 | 0.004 |
| 300 | 1 | 4.043 | 4.563 | 9.323 | 4.465 | 0.098 |
| 300 | 2 | 4.043 | 4.650 | 9.433 | 4.583 | 0.067 |
| 300 | 3 | 4.043 | 4.817 | 9.766 | 4.752 | 0.065 |
| 600 | 1 | 6.279 | 7.381 | 15.546 | 6.988 | 0.392 |
| 600 | 2 | 6.279 | 7.477 | 15.495 | 7.207 | 0.270 |
| 600 | 3 | 6.279 | 7.794 | 16.208 | 7.484 | 0.310 |

The mean work over twice the potential's mean harmonic energy is r = 1.125 at 0 K, r = 1.176 at 300 K and r = 1.254 at 600 K. A ratio above 1, from either part, means that DFT's own amplitudes would be smaller. Their squares, and with them the shift, go as 1/√r at 0 K and nearer to 1/r when warm.

### Polar waves longer than the supercell

A periodic supercell holds no wave longer than itself, and so misses the long-range field of those longitudinal optical phonons, which binds a free electron and a free hole. That part is added by Fröhlich's model, to lowest order, over a sphere of wave vectors with the volume of the supercell's zone. Its radius is q = (6π²/964)^(1/3) = 0.3946 Å⁻¹. A phonon of energy ħω and strength s moves an edge of mass m into the gap by s (e²k/π) [(n + 1) arctan(q/k) + (n/2) ln|(q − k)/(q + k)|], where k = √(2mω/ħ), n is its Bose occupation and e² = 14.400 eV Å. The second term, for absorption, works against the first, so this part need not grow on warming. Its singularity at q = k is rounded off over a tenth of k.

The phonons and strengths are the poles of the inverse of the direction-averaged permittivity, from this structure's Born charges, modes at Γ and electronic permittivity, ε∞ = 2.725. Those three are taken from the calculation of the permittivity and Born charges, by perturbation theory and finite displacements. The strengths add up to 0.2231, which is 1/ε∞ less the inverse of the static permittivity. The bands' curvatures are second differences of VASP's r²SCAN levels in the relaxed structure, at each edge and 0.05 Å⁻¹ to either side of it:

| Inverse mass (1/mₑ) | Along x | Along y | Along z |
| --- | --- | --- | --- |
| Holes | 0.026 | 0.100 | 0.110 |
| Electrons | 0.094 | 0.199 | 0.073 |

The masses are the inverses of these, and are capped at 50 electron masses. An inverse mass under 0.1 means that the level moves by under 1 meV over that step, or the wrong way, so it shows little more than that the band is flat there. The formula is averaged over 400 directions d, along each of which the inverse mass is the sum of d²/m over x, y and z. Those masses are from a run without a U that started from parallel spins, and the permittivity has its own calculation's spin order and U, so they need not be of the supercell's electronic state.

| Phonon (meV) | Strength s | Hole at 0 K (meV) | Electron at 0 K (meV) | Hole at 300 K (meV) | Electron at 300 K (meV) | Hole at 600 K (meV) | Electron at 600 K (meV) |
| --- | --- | --- | --- | --- | --- | --- | --- |
| 7.68 | 0.0060 | 5.3 | 4.5 | 14.4 | 13.9 | 24.8 | 24.7 |
| 8.67 | 0.0038 | 3.5 | 3.0 | 8.3 | 8.2 | 14.0 | 14.3 |
| 11.00 | 0.0115 | 11.5 | 9.9 | 21.2 | 21.7 | 33.2 | 36.3 |
| 12.21 | 0.0027 | 2.8 | 2.4 | 4.6 | 4.8 | 6.9 | 7.8 |
| 13.20 | 0.0051 | 5.4 | 4.7 | 8.2 | 8.7 | 11.9 | 14.0 |
| 16.81 | 0.0008 | 0.9 | 0.8 | 1.0 | 1.2 | 1.3 | 1.7 |
| 17.97 | 0.0003 | 0.4 | 0.3 | 0.4 | 0.5 | 0.5 | 0.7 |
| 18.12 | 0.0016 | 1.9 | 1.7 | 2.1 | 2.4 | 2.5 | 3.5 |
| 18.37 | 0.0034 | 4.0 | 3.5 | 4.4 | 5.0 | 5.1 | 7.2 |
| 19.48 | 0.0021 | 2.5 | 2.2 | 2.7 | 3.1 | 3.0 | 4.3 |
| 19.86 | 0.0023 | 2.7 | 2.4 | 2.9 | 3.2 | 3.1 | 4.5 |
| 21.13 | 0.0003 | 0.3 | 0.3 | 0.3 | 0.4 | 0.4 | 0.5 |
| 22.14 | 0.0002 | 0.3 | 0.3 | 0.3 | 0.3 | 0.3 | 0.5 |
| 22.80 | 0.0004 | 0.5 | 0.4 | 0.5 | 0.6 | 0.5 | 0.7 |
| 23.47 | 0.0023 | 2.9 | 2.6 | 2.8 | 3.1 | 2.6 | 4.0 |
| 25.13 | 0.0022 | 2.8 | 2.5 | 2.6 | 3.0 | 2.3 | 3.7 |
| 26.33 | 0.0015 | 1.9 | 1.7 | 1.8 | 2.0 | 1.5 | 2.4 |
| 27.31 | 0.0258 | 33.1 | 29.6 | 30.0 | 33.2 | 24.8 | 39.4 |
| 27.76 | 0.0005 | 0.7 | 0.6 | 0.6 | 0.7 | 0.5 | 0.8 |
| 30.46 | 0.0004 | 0.5 | 0.4 | 0.4 | 0.5 | 0.3 | 0.5 |
| 31.06 | 0.0002 | 0.2 | 0.2 | 0.2 | 0.2 | 0.1 | 0.2 |
| 31.85 | 0.0037 | 4.9 | 4.4 | 4.3 | 4.6 | 3.1 | 4.9 |
| 33.49 | 0.0011 | 1.4 | 1.3 | 1.2 | 1.3 | 0.9 | 1.4 |
| 34.98 | 0.0002 | 0.3 | 0.3 | 0.3 | 0.3 | 0.2 | 0.3 |
| 35.36 | 0.0051 | 6.8 | 6.2 | 5.9 | 6.2 | 4.1 | 6.2 |
| 36.22 | 0.0002 | 0.3 | 0.2 | 0.2 | 0.2 | 0.2 | 0.2 |
| 39.76 | 0.0020 | 2.8 | 2.5 | 2.4 | 2.4 | 1.6 | 2.2 |
| 40.19 | 0.0004 | 0.5 | 0.5 | 0.5 | 0.5 | 0.3 | 0.4 |
| 44.37 | 0.0007 | 1.0 | 0.9 | 0.9 | 0.9 | 0.6 | 0.8 |
| 46.94 | 0.0032 | 4.6 | 4.2 | 4.0 | 3.9 | 2.7 | 3.2 |
| 52.38 | 0.0017 | 2.4 | 2.2 | 2.2 | 2.1 | 1.5 | 1.6 |
| 52.70 | 0.0007 | 1.0 | 0.9 | 0.9 | 0.9 | 0.6 | 0.7 |
| 60.96 | 0.0674 | 100.6 | 93.2 | 93.6 | 87.4 | 70.6 | 68.5 |
| 69.52 | 0.0016 | 2.5 | 2.3 | 2.4 | 2.2 | 1.9 | 1.8 |
| 69.63 | 0.0005 | 0.7 | 0.7 | 0.7 | 0.6 | 0.6 | 0.5 |
| 69.97 | 0.0013 | 2.0 | 1.9 | 1.9 | 1.8 | 1.6 | 1.5 |
| 70.20 | 0.0040 | 6.1 | 5.7 | 5.9 | 5.5 | 4.9 | 4.4 |
| 81.89 | 0.0030 | 4.7 | 4.4 | 4.6 | 4.3 | 4.1 | 3.7 |
| 83.59 | 0.0002 | 0.3 | 0.3 | 0.3 | 0.3 | 0.3 | 0.3 |
| 86.06 | 0.0011 | 1.7 | 1.6 | 1.6 | 1.5 | 1.5 | 1.3 |
| 90.50 | 0.0027 | 4.2 | 3.9 | 4.1 | 3.9 | 3.8 | 3.4 |
| 92.27 | 0.0043 | 6.8 | 6.5 | 6.8 | 6.3 | 6.3 | 5.6 |
| 93.85 | 0.0009 | 1.5 | 1.4 | 1.4 | 1.4 | 1.4 | 1.2 |
| 95.18 | 0.0012 | 1.9 | 1.8 | 1.9 | 1.8 | 1.8 | 1.6 |
| 145.56 | 0.0013 | 2.2 | 2.1 | 2.2 | 2.1 | 2.1 | 2.0 |
| 148.31 | 0.0056 | 9.3 | 8.9 | 9.3 | 8.9 | 9.2 | 8.7 |
| 170.23 | 0.0350 | 58.4 | 56.2 | 58.3 | 56.1 | 57.9 | 55.5 |
| 174.99 | 0.0005 | 0.8 | 0.8 | 0.8 | 0.8 | 0.8 | 0.8 |
| Sum | 0.2231 | 313.9 | 289.1 | 328.5 | 324.5 | 324.2 | 354.3 |

Both edges move into the gap, so its shift is minus their sum. A band isn't parabolic over the whole sphere, so the sum is repeated with every mass halved and doubled, and the larger change is its error bar.

| T (K) | Shift of the gap (meV) | With the masses halved | Doubled | Error bar |
| --- | --- | --- | --- | --- |
| 0 | −603.0 | −520.7 | −671.6 | 82.2 |
| 300 | −653.0 | −610.8 | −645.3 | 42.2 |
| 600 | −678.5 | −724.6 | −567.7 | 110.7 |

Fröhlich's coupling constant, the sum of s e²k/2ħω averaged over directions, is 15.42 for holes and 12.16 for electrons with these masses. Thermally averaged masses and one effective phonon would give other constants.

### Thermal expansion

The supercells keep the static lattice. In the calculation of compression and biaxial strain, VASP's relaxations under pressure changed this polymorph's gap by dE/d ln V = −0.70 eV. The calculation of thermal expansion and heat capacity works to first order in the phonons' Grüneisen tensors, in the structure search's learned potential, which isn't PET-MAD. It gave the volume's expansion coefficient, in 10⁻⁶/K, as 35.1 at 100 K, 49.6 at 200 K, 54.9 at 300 K, 57.4 at 400 K and 59.7 at 600 K. That is joined by straight lines from zero at 0 K and integrated. This leaves out the expansion by zero-point motion, and takes the cell to swell in the shape in which it shrinks under pressure.

| T (K) | ΔV/V | Shift of the gap (meV) |
| --- | --- | --- |
| 300 | 0.01121 | −0.70 eV × 0.01121 = −7.8 |
| 600 | 0.02854 | −0.70 eV × 0.02854 = −19.9 |

### Error bars and the sum

The sampling error is the standard error over the patterns. The error from the choice of levels is the difference from the wide groups' mean shifts, of −176.0 meV at 0 K, −280.0 meV at 300 K and −445.2 meV at 600 K. The error from the size is the difference between the two supercells' wide groups at 300 K, |−280.0 − (−253.2)| = 26.9 meV, or that difference's standard error of 54.9 meV if it is more. It includes the smaller supercell's sampling noise and its coarser sum over the electrons' wave vectors, and tests no direction in which the two are equally long. At another temperature it is multiplied by the ratio of the wide groups' shifts, capped at 2. The error from the amplitudes is the shift times |1/√r − 1| at 0 K, and times |1/r − 1| above.

| T (K) | Sampling (meV) | Choice of levels (meV) | Supercell's size, by the wider groups (meV) | Amplitudes (meV) | In quadrature (meV) | DFT's restoring work over the harmonic one |
| --- | --- | --- | --- | --- | --- | --- |
| 0 | 17.4 | 102.9 | 34.5 | 16.0 | 111.0 | 1.13 |
| 300 | 27.6 | 130.9 | 54.9 | 61.4 | 157.2 | 1.18 |
| 600 | 44.6 | 176.5 | 87.4 | 126.0 | 238.0 | 1.25 |

The parts add up as follows, and their bars in quadrature.

| T (K) | In the supercell (meV) | By longer polar waves (meV) | By expansion (meV) | In all (meV) |
| --- | --- | --- | --- | --- |
| 0 | −279 ± 111 | −603 ± 82 | 0 | −882 ± 138 |
| 300 | −411 ± 157 | −653 ± 42 | −8 | −1072 ± 163 |
| 600 | −622 ± 238 | −678 ± 111 | −20 | −1320 ± 262 |

Between 300 and 600 K the slope is (−1320 − (−1072))/300 = −0.827 meV/K. The patterns' own slopes in the supercell are −0.590, −0.772 and −0.745 meV/K, with a standard error of 0.057. The errors from the levels, the size and the amplitudes change between those temperatures by 0.152, 0.108 and 0.215 meV/K, and all four in quadrature give ±0.290 meV/K.

If one phonon of energy E did it all, the supercell's shift would be A coth(E/2kT). A least-squares fit to the three temperatures gives A = −291.5 meV and E = 51.5 meV, and misses by at most 27.5 meV. Fitted one at a time, the patterns give 55.6, 44.9 and 55.3 meV, a standard error of 3.5. Fitted in the same way, the wider groups of levels give 44.3. The supercell's mean phonon has 53.8 meV.

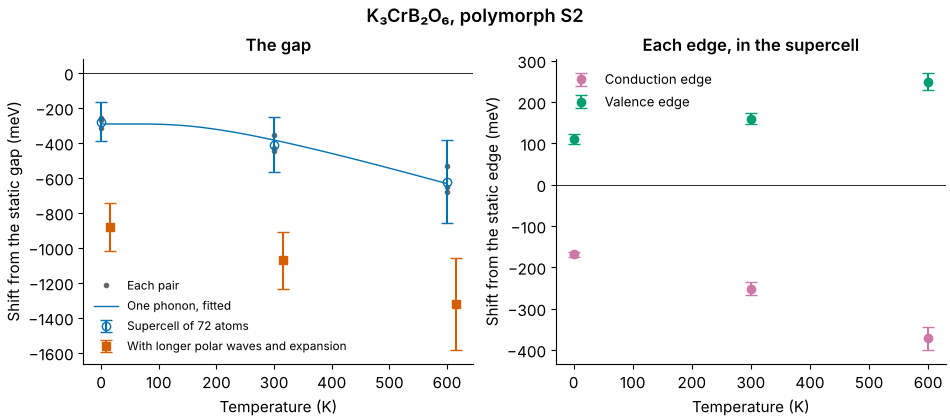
The gap's shift from its value with the atoms at rest, with its error bars (left), and each edge's shift in the main supercell, with its standard error (right). Points of one temperature are set a little apart.

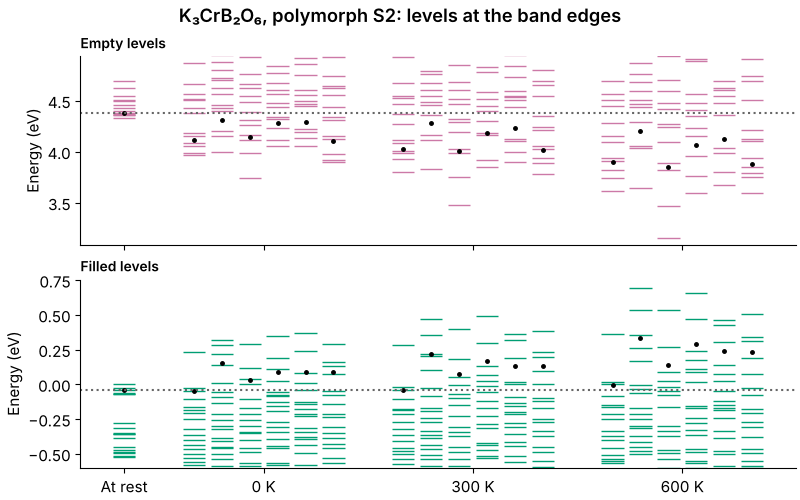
The levels at each band edge's wave vector in the main supercell, at rest and in each displaced arrangement that is used, measured from the highest filled level at rest. Black dots are the means that stand for the edges, and the dotted lines are those at rest.

### Limits

No bar covers the functional's error in the coupling, or the error of the expansion's part. Self-trapping, spin disorder and spin–orbit coupling are left out. Each edge is followed at one wave vector and in one spin, and another may pass it.

The phonons are those of the potential's own structure, whose atoms lie up to 0.15 Å from DFT's.

At 600 K DFT's restoring work is over 1.25 times the harmonic one. The amplitudes' error is then one-sided, towards a smaller shift.

Fröhlich's coupling constant is 15.4 for holes and 12.2 for electrons, from the masses at the very edges and summed over all polar phonons (thermally averaged masses and one effective phonon, as used for mobility, give other values). The longer polar waves are taken only to lowest order, which no bar covers.

The longer polar waves' part is for a free electron and a free hole, and would be smaller for a bound pair. Its bar is from halving and doubling the masses. They come from a run without a U that started from parallel spins, so this state's own may lie outside that range.

The expansion by zero-point motion is left out.

### Wall time and hardware

Phonons by finite displacements in PET-MAD, supercells of 72 and 24 atoms: 36 s of wall time on 16 virtual x86-64 CPUs (AMD EPYC), loading included

## Molecular dynamics of K3CrB2O6, polymorph S2

Classical molecular dynamics in a learned interatomic potential, by velocity Verlet with stochastic rescaling of the velocities and of the cell, which sample the constant-temperature, constant-pressure ensemble. It asks whether the structure survives heat, where it melts, and how its atoms move. The nuclei are classical, which overstates the heat capacity and the expansion of light or stiffly bound atoms near room temperature, and understates their motion. The potential has no explicit electrons or spins. The runs last tens of picoseconds in small boxes, so surviving them shows that nothing happens quickly, and says nothing of slow decomposition.

### The box

Relaxed again in the learned potential, the cell has 24 atoms, with a = 6.102, b = 6.729 and c = 9.121 Å, α = 98.1°, β = 70.5° and γ = 114.8°. Its volume is 13.349 Å³ per atom, 0.3% less than in r²SCAN+rVV10. This is the smallest cell with its shortest edges, and all directions below refer to it.

| Atom | Element | x | y | z |
| --- | --- | --- | --- | --- |
| 1 | B | 0.0540 | 0.0106 | 0.0319 |
| 2 | B | 0.0859 | 0.5106 | 0.9681 |
| 3 | B | 0.2262 | 0.5816 | 0.4891 |
| 4 | B | 0.7153 | 0.0816 | 0.5109 |
| 5 | O | 0.9602 | 0.4736 | 0.8577 |
| 6 | O | 0.5677 | 0.0040 | 0.6571 |
| 7 | O | 0.2248 | 0.5040 | 0.3429 |
| 8 | O | 0.8180 | 0.9736 | 0.1423 |
| 9 | O | 0.3571 | 0.5468 | 0.5742 |
| 10 | O | 0.3380 | 0.6570 | 0.9133 |
| 11 | O | 0.9313 | 0.0468 | 0.4258 |
| 12 | O | 0.2513 | 0.1570 | 0.0867 |
| 13 | O | 0.1076 | 0.7208 | 0.5666 |
| 14 | O | 0.0757 | 0.9219 | 0.8872 |
| 15 | O | 0.6742 | 0.2208 | 0.4334 |
| 16 | O | 0.9629 | 0.4219 | 0.1128 |
| 17 | K | 0.5805 | 0.5636 | 0.0719 |
| 18 | K | 0.1524 | 0.1281 | 0.6363 |
| 19 | K | 0.6392 | 0.4644 | 0.7149 |
| 20 | K | 0.6524 | 0.0636 | 0.9281 |
| 21 | K | 0.7887 | 0.6281 | 0.3637 |
| 22 | K | 0.3542 | 0.9644 | 0.2851 |
| 23 | Cr | 0.9885 | 0.2369 | 0.2574 |
| 24 | Cr | 0.2459 | 0.7369 | 0.7426 |

It was repeated 3×2×2 times, which gives 288 atoms and a box 12.2 Å wide at its narrowest. The time step was 2 fs, set by the lightest atom.

### Heating until it flows

Three independent runs began at 100 K and were heated at 20 K/ps at zero pressure, with the cell free to change size and shape. The first run's table has every element. Each row is a mean over 2 ps. An element's order is the projection of its 20 strongest Bragg amplitudes on those of the crystal at rest, Re Σ F(hkl) F₀(hkl)* / Σ |F₀(hkl)|². Vibration lowers it gently, and melting takes it to 0. Its move is the mean squared shift, in Å², of its atoms' mean positions since two rows before. The order counts as lost from where its mean over the atoms stays under 0.25, which sliding layers or turning groups can bring about too. The box flows from where every element's move stays over 1.5 Å².

| T (K) | Enthalpy (meV/atom) | V (Å³/atom) | B order | O order | K order | Cr order | Mean order | B move | O move | K move | Cr move |
| --- | --- | --- | --- | --- | --- | --- | --- | --- | --- | --- | --- |
| 120 | 0.0 | 13.438 | 1.00 | 1.01 | 0.98 | 1.00 | 1.00 | 0.00 | 0.00 | 0.00 | 0.00 |
| 160 | 10.3 | 13.480 | 0.99 | 1.00 | 0.97 | 0.99 | 0.99 | 0.00 | 0.00 | 0.00 | 0.00 |
| 200 | 21.4 | 13.572 | 0.99 | 1.02 | 0.94 | 0.99 | 0.99 | 0.00 | 0.00 | 0.00 | 0.00 |
| 240 | 31.3 | 13.519 | 0.98 | 1.02 | 0.92 | 0.99 | 0.98 | 0.01 | 0.01 | 0.01 | 0.00 |
| 280 | 42.3 | 13.643 | 0.94 | 1.02 | 0.82 | 0.99 | 0.95 | 0.03 | 0.04 | 0.04 | 0.00 |
| 320 | 54.7 | 13.679 | 0.93 | 1.00 | 0.78 | 0.99 | 0.93 | 0.03 | 0.03 | 0.04 | 0.00 |
| 360 | 65.8 | 13.722 | 0.92 | 0.99 | 0.77 | 0.99 | 0.92 | 0.00 | 0.00 | 0.00 | 0.00 |
| 400 | 73.0 | 13.699 | 0.94 | 1.00 | 0.81 | 0.99 | 0.94 | 0.00 | 0.00 | 0.01 | 0.00 |
| 440 | 88.2 | 13.758 | 0.93 | 0.99 | 0.78 | 0.98 | 0.93 | 0.00 | 0.00 | 0.00 | 0.00 |
| 480 | 94.1 | 13.794 | 0.90 | 0.95 | 0.71 | 0.98 | 0.89 | 0.01 | 0.01 | 0.02 | 0.00 |
| 520 | 106.3 | 13.740 | 0.89 | 0.95 | 0.72 | 0.98 | 0.89 | 0.01 | 0.01 | 0.01 | 0.00 |
| 560 | 120.9 | 13.891 | 0.88 | 0.92 | 0.69 | 0.98 | 0.86 | 0.00 | 0.00 | 0.01 | 0.00 |
| 600 | 127.1 | 13.860 | 0.90 | 0.93 | 0.73 | 0.97 | 0.88 | 0.00 | 0.01 | 0.01 | 0.00 |
| 640 | 136.2 | 13.926 | 0.93 | 0.95 | 0.79 | 0.97 | 0.91 | 0.02 | 0.03 | 0.03 | 0.00 |
| 680 | 142.3 | 13.926 | 0.91 | 0.95 | 0.74 | 0.97 | 0.89 | 0.00 | 0.00 | 0.01 | 0.00 |
| 720 | 159.3 | 13.930 | 0.88 | 0.92 | 0.67 | 0.97 | 0.85 | 0.02 | 0.02 | 0.04 | 0.00 |
| 760 | 167.2 | 14.069 | 0.90 | 0.94 | 0.72 | 0.97 | 0.88 | 0.00 | 0.01 | 0.01 | 0.00 |
| 800 | 175.7 | 13.999 | 0.89 | 0.92 | 0.68 | 0.97 | 0.86 | 0.00 | 0.00 | 0.01 | 0.00 |
| 840 | 192.6 | 14.129 | 0.89 | 0.91 | 0.69 | 0.96 | 0.86 | 0.00 | 0.00 | 0.01 | 0.00 |
| 880 | 207.6 | 14.128 | 0.92 | 0.93 | 0.74 | 0.96 | 0.88 | 0.01 | 0.02 | 0.03 | 0.00 |
| 920 | 219.4 | 14.133 | 0.92 | 0.92 | 0.74 | 0.97 | 0.88 | 0.01 | 0.01 | 0.02 | 0.00 |
| 960 | 228.8 | 14.214 | 0.91 | 0.90 | 0.72 | 0.96 | 0.87 | 0.00 | 0.01 | 0.02 | 0.00 |
| 1000 | 242.7 | 14.156 | 0.88 | 0.88 | 0.66 | 0.96 | 0.83 | 0.01 | 0.01 | 0.04 | 0.00 |
| 1040 | 254.8 | 14.276 | 0.88 | 0.89 | 0.67 | 0.96 | 0.84 | 0.01 | 0.01 | 0.03 | 0.00 |
| 1080 | 253.3 | 14.254 | 0.89 | 0.89 | 0.67 | 0.96 | 0.84 | 0.01 | 0.01 | 0.02 | 0.00 |
| 1120 | 272.3 | 14.392 | 0.86 | 0.84 | 0.63 | 0.95 | 0.80 | 0.01 | 0.01 | 0.05 | 0.00 |
| 1160 | 283.5 | 14.432 | 0.86 | 0.84 | 0.60 | 0.95 | 0.79 | 0.01 | 0.01 | 0.05 | 0.00 |
| 1200 | 292.7 | 14.291 | 0.86 | 0.83 | 0.63 | 0.94 | 0.80 | 0.01 | 0.02 | 0.06 | 0.01 |
| 1240 | 299.9 | 14.467 | 0.86 | 0.84 | 0.62 | 0.94 | 0.80 | 0.01 | 0.01 | 0.05 | 0.00 |
| 1280 | 307.0 | 14.453 | 0.88 | 0.86 | 0.63 | 0.95 | 0.82 | 0.01 | 0.01 | 0.06 | 0.00 |
| 1320 | 338.8 | 14.611 | 0.87 | 0.85 | 0.62 | 0.94 | 0.80 | 0.01 | 0.01 | 0.04 | 0.00 |
| 1360 | 330.9 | 14.560 | 0.86 | 0.83 | 0.60 | 0.95 | 0.79 | 0.01 | 0.01 | 0.04 | 0.00 |
| 1400 | 362.1 | 14.770 | 0.86 | 0.81 | 0.56 | 0.93 | 0.77 | 0.02 | 0.02 | 0.09 | 0.01 |
| 1440 | 376.0 | 14.797 | 0.86 | 0.81 | 0.57 | 0.93 | 0.77 | 0.01 | 0.01 | 0.05 | 0.01 |
| 1480 | 372.6 | 14.671 | 0.84 | 0.81 | 0.56 | 0.94 | 0.76 | 0.02 | 0.02 | 0.12 | 0.01 |
| 1520 | 379.5 | 14.530 | 0.83 | 0.78 | 0.55 | 0.93 | 0.74 | 0.01 | 0.02 | 0.10 | 0.01 |
| 1560 | 381.0 | 14.626 | 0.86 | 0.81 | 0.64 | 0.93 | 0.79 | 0.02 | 0.02 | 0.07 | 0.01 |
| 1600 | 407.8 | 14.833 | 0.84 | 0.76 | 0.46 | 0.92 | 0.71 | 0.01 | 0.02 | 0.24 | 0.01 |
| 1640 | 436.0 | 15.202 | 0.82 | 0.72 | 0.41 | 0.91 | 0.67 | 0.03 | 0.05 | 2.44 | 0.02 |
| 1680 | 472.2 | 15.262 | 0.78 | 0.67 | 0.37 | 0.89 | 0.63 | 0.05 | 0.08 | 2.66 | 0.04 |
| 1720 | 480.2 | 15.273 | 0.80 | 0.68 | 0.36 | 0.89 | 0.63 | 0.05 | 0.14 | 4.66 | 0.03 |
| 1760 | 485.6 | 15.622 | 0.75 | 0.63 | 0.29 | 0.88 | 0.59 | 0.08 | 0.17 | 7.56 | 0.06 |
| 1800 | 469.0 | 15.121 | 0.78 | 0.68 | 0.32 | 0.89 | 0.62 | 0.08 | 0.17 | 9.18 | 0.05 |
| 1840 | 508.9 | 15.204 | 0.79 | 0.68 | 0.31 | 0.90 | 0.62 | 0.06 | 0.09 | 8.28 | 0.04 |
| 1880 | 531.3 | 15.434 | 0.74 | 0.62 | 0.32 | 0.87 | 0.59 | 0.06 | 0.15 | 5.16 | 0.04 |
| 1920 | 548.1 | 15.721 | 0.75 | 0.61 | 0.26 | 0.88 | 0.57 | 0.06 | 0.14 | 5.77 | 0.04 |
| 1960 | 583.9 | 15.967 | 0.63 | 0.45 | 0.20 | 0.77 | 0.44 | 0.14 | 0.30 | 7.71 | 0.14 |
| 2000 | 606.7 | 17.047 | 0.45 | 0.22 | 0.15 | 0.56 | 0.27 | 0.96 | 1.58 | 13.24 | 0.66 |
| 2040 | 639.9 | 18.114 | 0.21 | 0.07 | 0.02 | 0.36 | 0.10 | 2.64 | 4.09 | 18.95 | 1.69 |
| 2080 | 684.0 | 18.490 | 0.18 | 0.03 | 0.04 | 0.29 | 0.08 | 2.32 | 4.01 | 21.25 | 1.27 |
| 2120 | 717.0 | 19.908 | 0.04 | 0.01 | -0.01 | 0.15 | 0.02 | 5.65 | 7.39 | 20.54 | 5.75 |
| 2160 | 753.4 | 21.128 | 0.01 | 0.00 | -0.01 | 0.05 | 0.00 | 8.18 | 9.62 | 22.73 | 5.47 |
| 2200 | 782.6 | 22.457 | 0.02 | 0.01 | -0.01 | 0.00 | 0.01 | 15.69 | 16.30 | 30.97 | 11.32 |
| 2240 | 816.5 | 22.902 | 0.01 | 0.00 | -0.01 | -0.02 | 0.00 | 24.72 | 23.44 | 40.47 | 13.99 |
| 2280 | 873.7 | 25.026 | 0.01 | 0.00 | 0.02 | 0.00 | 0.00 | 35.30 | 30.21 | 47.17 | 12.60 |

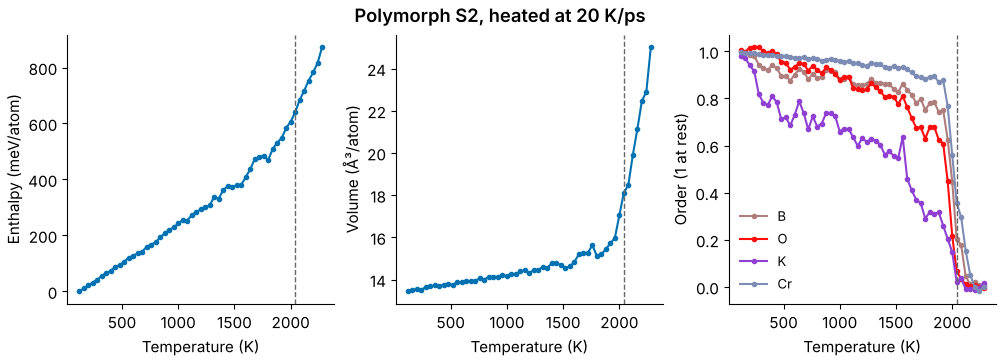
The enthalpy (from the first point), volume and each element's order as polymorph S2 is heated at 20 K/ps in the learned potential. The dashed line, at 2040 K, is where the order's mean over the atoms falls under 0.25 for good.

Heated at 20 K/ps, the crystal lost its order at about 2040 K, and all its atoms flowed from about 2120 K. A perfect crystal with no surface superheats at this rate, so it would melt below where it flowed.

Another run, with the order's mean over the atoms, and the least move among the elements:

| T (K) | Enthalpy (meV/atom) | V (Å³/atom) | Mean order | Move |
| --- | --- | --- | --- | --- |
| 120 | 0.0 | 13.434 | 1.00 | 0.00 |
| 160 | 9.9 | 13.497 | 1.00 | 0.00 |
| 200 | 21.7 | 13.568 | 0.94 | 0.01 |
| 240 | 33.1 | 13.624 | 0.93 | 0.00 |
| 280 | 41.9 | 13.556 | 0.88 | 0.00 |
| 320 | 53.1 | 13.698 | 0.88 | 0.00 |
| 360 | 64.8 | 13.674 | 0.90 | 0.00 |
| 400 | 70.1 | 13.728 | 0.91 | 0.00 |
| 440 | 85.2 | 13.787 | 0.87 | 0.00 |
| 480 | 98.5 | 13.850 | 0.90 | 0.00 |
| 520 | 108.8 | 13.814 | 0.91 | 0.00 |
| 560 | 118.8 | 13.727 | 0.87 | 0.00 |
| 600 | 126.9 | 13.887 | 0.90 | 0.00 |
| 640 | 130.1 | 13.918 | 0.90 | 0.00 |
| 680 | 147.7 | 13.878 | 0.89 | 0.00 |
| 720 | 164.7 | 13.900 | 0.84 | 0.00 |
| 760 | 174.3 | 13.906 | 0.83 | 0.00 |
| 800 | 184.5 | 14.103 | 0.87 | 0.00 |
| 840 | 188.8 | 14.163 | 0.83 | 0.00 |
| 880 | 203.0 | 14.148 | 0.82 | 0.00 |
| 920 | 214.8 | 14.199 | 0.80 | 0.00 |
| 960 | 229.4 | 14.242 | 0.83 | 0.01 |
| 1000 | 234.5 | 14.171 | 0.85 | 0.00 |
| 1040 | 255.3 | 14.248 | 0.84 | 0.00 |
| 1080 | 260.6 | 14.228 | 0.85 | 0.00 |
| 1120 | 270.8 | 14.367 | 0.82 | 0.00 |
| 1160 | 295.4 | 14.442 | 0.78 | 0.00 |
| 1200 | 297.2 | 14.437 | 0.82 | 0.00 |
| 1240 | 304.0 | 14.441 | 0.76 | 0.00 |
| 1280 | 298.1 | 14.396 | 0.78 | 0.01 |
| 1320 | 338.2 | 14.471 | 0.76 | 0.01 |
| 1360 | 347.7 | 14.467 | 0.76 | 0.00 |
| 1400 | 348.2 | 14.528 | 0.79 | 0.01 |
| 1440 | 363.7 | 14.625 | 0.77 | 0.01 |
| 1480 | 366.7 | 14.606 | 0.78 | 0.01 |
| 1520 | 382.8 | 14.634 | 0.72 | 0.01 |
| 1560 | 400.7 | 14.806 | 0.72 | 0.01 |
| 1600 | 425.7 | 15.068 | 0.70 | 0.03 |
| 1640 | 431.9 | 15.047 | 0.67 | 0.02 |
| 1680 | 443.6 | 14.897 | 0.66 | 0.02 |
| 1720 | 464.5 | 15.143 | 0.66 | 0.03 |
| 1760 | 461.4 | 15.047 | 0.69 | 0.02 |
| 1800 | 468.5 | 14.942 | 0.68 | 0.03 |
| 1840 | 489.8 | 15.151 | 0.68 | 0.02 |
| 1880 | 480.1 | 14.948 | 0.71 | 0.02 |
| 1920 | 514.1 | 15.263 | 0.67 | 0.01 |
| 1960 | 558.4 | 16.091 | 0.52 | 0.09 |
| 2000 | 640.2 | 17.890 | 0.16 | 1.58 |
| 2040 | 705.5 | 18.893 | 0.03 | 3.62 |
| 2080 | 719.7 | 19.989 | 0.01 | 3.83 |
| 2120 | 758.0 | 21.459 | 0.01 | 3.67 |
| 2160 | 779.1 | 22.219 | 0.00 | 9.18 |
| 2200 | 807.9 | 22.603 | 0.00 | 15.16 |

Another run, with the order's mean over the atoms, and the least move among the elements:

| T (K) | Enthalpy (meV/atom) | V (Å³/atom) | Mean order | Move |
| --- | --- | --- | --- | --- |
| 120 | 0.0 | 13.419 | 0.99 | 0.00 |
| 160 | 8.6 | 13.487 | 1.00 | 0.00 |
| 200 | 19.2 | 13.507 | 0.99 | 0.00 |
| 240 | 29.8 | 13.603 | 0.98 | 0.00 |
| 280 | 41.7 | 13.577 | 0.94 | 0.01 |
| 320 | 55.4 | 13.704 | 0.94 | 0.00 |
| 360 | 63.4 | 13.706 | 0.92 | 0.00 |
| 400 | 73.8 | 13.678 | 0.91 | 0.00 |
| 440 | 83.8 | 13.789 | 0.92 | 0.00 |
| 480 | 94.1 | 13.843 | 0.90 | 0.00 |
| 520 | 103.6 | 13.823 | 0.89 | 0.00 |
| 560 | 118.0 | 13.836 | 0.90 | 0.00 |
| 600 | 126.0 | 13.797 | 0.89 | 0.00 |
| 640 | 139.5 | 13.888 | 0.87 | 0.00 |
| 680 | 148.6 | 13.952 | 0.89 | 0.00 |
| 720 | 163.8 | 13.891 | 0.89 | 0.00 |
| 760 | 166.4 | 13.995 | 0.86 | 0.00 |
| 800 | 179.2 | 14.056 | 0.88 | 0.00 |
| 840 | 193.3 | 14.104 | 0.86 | 0.00 |
| 880 | 198.6 | 14.224 | 0.85 | 0.00 |
| 920 | 210.1 | 13.987 | 0.87 | 0.00 |
| 960 | 226.8 | 14.157 | 0.86 | 0.00 |
| 1000 | 230.7 | 14.213 | 0.82 | 0.00 |
| 1040 | 252.6 | 14.301 | 0.85 | 0.00 |
| 1080 | 260.7 | 14.286 | 0.83 | 0.00 |
| 1120 | 281.5 | 14.354 | 0.79 | 0.01 |
| 1160 | 284.8 | 14.260 | 0.82 | 0.01 |
| 1200 | 304.6 | 14.499 | 0.78 | 0.01 |
| 1240 | 305.8 | 14.542 | 0.75 | 0.01 |
| 1280 | 317.4 | 14.513 | 0.78 | 0.01 |
| 1320 | 325.3 | 14.519 | 0.75 | 0.01 |
| 1360 | 339.8 | 14.512 | 0.77 | 0.01 |
| 1400 | 345.0 | 14.428 | 0.78 | 0.01 |
| 1440 | 367.1 | 14.664 | 0.76 | 0.01 |
| 1480 | 374.0 | 14.641 | 0.75 | 0.01 |
| 1520 | 376.4 | 14.632 | 0.76 | 0.01 |
| 1560 | 392.4 | 14.670 | 0.74 | 0.01 |
| 1600 | 410.6 | 14.715 | 0.72 | 0.02 |
| 1640 | 443.3 | 15.062 | 0.70 | 0.02 |
| 1680 | 460.6 | 15.355 | 0.63 | 0.04 |
| 1720 | 462.2 | 15.347 | 0.62 | 0.02 |
| 1760 | 472.0 | 15.296 | 0.65 | 0.07 |
| 1800 | 511.1 | 15.503 | 0.65 | 0.04 |
| 1840 | 507.0 | 15.429 | 0.59 | 0.02 |
| 1880 | 534.8 | 15.547 | 0.58 | 0.04 |
| 1920 | 553.6 | 15.957 | 0.51 | 0.06 |
| 1960 | 562.9 | 16.208 | 0.44 | 0.22 |
| 2000 | 575.4 | 16.208 | 0.40 | 0.29 |
| 2040 | 607.8 | 16.411 | 0.38 | 0.34 |
| 2080 | 659.9 | 17.815 | 0.18 | 1.03 |
| 2120 | 725.4 | 19.604 | 0.05 | 2.47 |
| 2160 | 759.0 | 20.581 | 0.01 | 7.43 |
| 2200 | 794.0 | 21.532 | 0.02 | 12.72 |
| 2240 | 844.7 | 23.080 | 0.00 | 15.76 |
| 2280 | 864.8 | 24.373 | 0.00 | 23.02 |

Read in the same way, the runs give:

| Run | Order lost (K) | Flows (K) |
| --- | --- | --- |
| 1 | 2040 | 2120 |
| 2 | 2000 | 2000 |
| 3 | 2080 | 2120 |

Over 3 independent heating runs the order was lost at 2040 ± 23 K. That error is the runs' scatter, and leaves out the potential's own. It is the standard error of the mean, or half the step between rows if that is larger.

### The crystal beside its own melt

A second copy of the box was melted, and cooled to 1480 K. That melt and the crystal were each followed there for 8 ps at zero pressure. The enthalpy is from the crystal at rest. Errors are from five blocks, and are doubled, since blocks so short are correlated.

|  | Enthalpy (meV/atom) | V (Å³/atom) |
| --- | --- | --- |
| Crystal | 426.0 ± 11.5 | 14.994 ± 0.100 |
| Melt | 597.2 ± 6.3 | 20.262 ± 0.365 |

So the heat of melting at that temperature is 597.2 − 426.0 = 171 ± 13 meV per atom, and the volume changes by 20.262/14.994 − 1 = 35%. A melt that is thick at that temperature may not have had time to settle, which those errors leave out.

A surface takes away the barrier to melting, so such a melt was stacked on a slab of the crystal 34.5 Å thick, cut across the c axis where that leaves the least dipole. That gave 864 atoms, 59.1 Å long, with two interfaces of 245 Å². Copies settled for 4 ps at each temperature and then ran for 40 ps at zero pressure. Melting takes up heat and freezing gives it out, so the enthalpy shows which side grows. The table has it in meV per atom, from the mean of each run's first three values.

| Time (ps) | 1190 K | 1340 K | 1480 K | 1630 K | 1780 K | 1930 K |
| --- | --- | --- | --- | --- | --- | --- |
| 1 | 2.7 | 1.2 | -3.7 | -5.6 | -5.5 | -8.1 |
| 3 | -2.9 | -4.8 | -2.2 | 4.7 | -7.3 | -4.8 |
| 5 | 0.1 | 3.6 | 5.9 | 0.9 | 12.7 | 12.9 |
| 7 | -2.8 | -0.4 | 10.6 | 9.3 | 25.6 | 15.8 |
| 9 | -7.7 | -4.8 | 11.7 | 10.7 | 17.7 | 31.7 |
| 11 | -8.6 | -1.3 | 16.5 | 1.8 | 34.3 | 42.4 |
| 13 | -7.6 | -4.4 | 6.9 | 13.6 | 32.0 | 51.5 |
| 15 | -9.7 | 8.8 | 9.6 | 10.7 | 36.6 | 53.2 |
| 17 | -14.2 | 3.6 | 2.5 | 16.9 | 54.2 | 53.8 |
| 19 | -4.9 | -6.8 | 6.3 | 22.7 | 62.9 | 74.3 |
| 21 | -12.6 | -3.3 | 17.5 | 17.8 | 58.0 | 82.8 |
| 23 | -18.6 | -6.6 | 3.9 | 20.9 | 57.1 | 86.8 |
| 25 | -24.7 | -8.0 | 9.9 | 23.3 | 54.5 | 100.6 |
| 27 | -13.7 | -14.6 | 2.4 | 21.9 | 62.7 | 101.9 |
| 29 | -17.6 | -9.3 | 6.3 | 26.7 | 64.5 | 97.2 |
| 31 | -20.4 | -13.6 | 10.5 | 24.5 | 78.3 | 96.3 |
| 33 | -13.6 | -4.9 | 4.5 | 32.9 | 76.0 | 106.5 |
| 35 | -12.5 | -4.3 | 2.6 | 50.2 | 85.4 | 111.2 |
| 37 | -8.9 | -6.5 | -0.7 | 46.1 | 87.2 | 122.2 |
| 39 | -13.6 | -13.7 | 6.9 | 45.4 | 95.5 | 135.6 |

The mean of the last three values, over the heat of melting of 171 meV per atom, is the run's rise, which is about the share of the box that melted between those times. It misses what melted sooner, so it can be small in a hot run whose slab has gone. Its error is from the scatter between successive values, taken 1.6 times since they are correlated. The table also gives the share of each element's atoms in the slab that ended within 1.5 Å of where they began, and the share of the melt's atoms within 0.7 Å of the crystal's lattice, carried on beyond its faces, at the start and at the end. A run melts if its rise is over 6% and over twice its error. If instead no element kept 30% of its places, its slab counts as gone, by melting while it settled, provided that a colder run melted. Otherwise it has only left its places, as sliding would do too. It grows if half the melt ends on the lattice, or if the enthalpy fell by 6% and the share on the lattice rose by 10 points, since a cold melt also gives out heat by relaxing.

| T (K) | Rise (%) | B kept (%) | O kept (%) | K kept (%) | Cr kept (%) | Melt on the lattice (%) | Verdict |
| --- | --- | --- | --- | --- | --- | --- | --- |
| 1190 | -7 ± 3 | 92 | 92 | 63 | 100 | 5 to 3 | steady |
| 1340 | -5 ± 3 | 86 | 79 | 34 | 98 | 3 to 9 | steady |
| 1480 | 2 ± 4 | 78 | 68 | 7 | 88 | 5 to 5 | steady |
| 1630 | 28 ± 4 | 49 | 31 | 1 | 56 | 3 to 5 | melts |
| 1780 | 52 ± 4 | 2 | 2 | 1 | 4 | 2 to 2 | melts |
| 1930 | 72 ± 4 | 1 | 0 | 0 | 2 | 2 to 2 | melts |

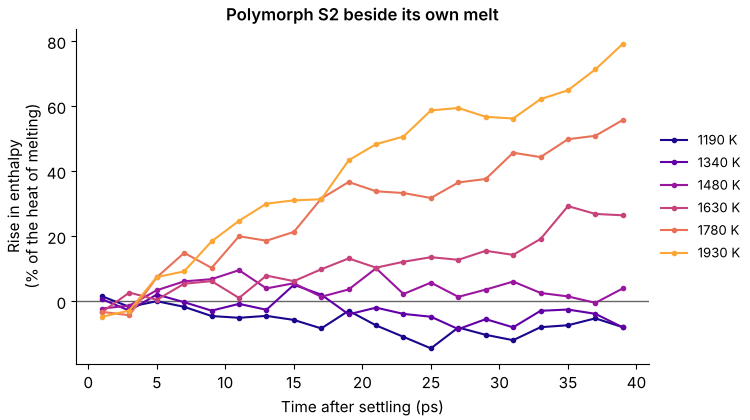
The enthalpy of a box of polymorph S2 and its melt against time, at 6 temperatures, from each run's start and as a share of the heat of melting. A rising line is melting, and a falling one is growth or a relaxing melt. A level line is a slab that neither melts nor grows, or one that has already gone.

Beside its own melt it melted from 1630 K, and at 1480 K did not clearly melt in 40 ps. It was never seen to grow, so the melting point may be well below 1630 K, and below runs in which the slab stood. A complex crystal grows far more slowly than it melts, and a slab this thin can melt a little below the bulk. This is melting to a liquid of the same composition, and a real sample may first split into other compounds, which takes longer than any of these runs.

### Runs at fixed temperatures

Independent runs began from the crystal at rest. Each settled for 10 ps and was measured for 20 ps at zero pressure, and then ran for 20 ps in its mean cell with a weak thermostat, so that the vibrations are undisturbed. The temperatures were chosen from the runs above. The enthalpy is measured from the crystal at rest, and errors are from five blocks.

| T set (K) | T found (K) | Enthalpy (meV/atom) | V (Å³/atom) | a (Å) | b (Å) | c (Å) | α (°) | β (°) | γ (°) |
| --- | --- | --- | --- | --- | --- | --- | --- | --- | --- |
| 300 | 306 | 80.6 ± 0.7 | 13.640 ± 0.005 | 6.088 ± 0.007 | 6.885 ± 0.011 | 9.215 ± 0.005 | 98.24 ± 0.07 | 70.79 ± 0.06 | 116.17 ± 0.14 |
| 600 | 593 | 157.3 ± 1.0 | 13.861 ± 0.018 | 6.171 ± 0.011 | 6.915 ± 0.009 | 9.234 ± 0.013 | 98.53 ± 0.13 | 70.42 ± 0.06 | 116.33 ± 0.14 |
| 900 | 879 | 234.8 ± 1.0 | 14.041 ± 0.021 | 6.245 ± 0.004 | 6.960 ± 0.020 | 9.236 ± 0.006 | 98.85 ± 0.25 | 70.60 ± 0.16 | 117.09 ± 0.31 |
| 1200 | 1202 | 329.0 ± 2.6 | 14.453 ± 0.033 | 6.361 ± 0.013 | 7.053 ± 0.034 | 9.227 ± 0.025 | 98.98 ± 0.22 | 69.49 ± 0.40 | 116.49 ± 0.30 |
| 1500 | 1503 | 422.6 ± 4.0 | 14.856 ± 0.040 | 6.500 ± 0.024 | 7.147 ± 0.028 | 9.235 ± 0.032 | 99.60 ± 0.26 | 69.04 ± 0.26 | 117.09 ± 0.27 |

A run that is still changing shows a drift. These are successive tenths of each measured stretch, as the enthalpy in meV per atom and V in Å³ per atom.

| Tenth | 300 K | 600 K | 900 K | 1200 K | 1500 K |
| --- | --- | --- | --- | --- | --- |
| 1 | 79.5, 13.658 | 154.1, 13.903 | 239.1, 14.042 | 321.0, 14.366 | 419.7, 14.860 |
| 2 | 83.1, 13.613 | 154.2, 13.881 | 236.3, 14.133 | 332.8, 14.449 | 410.6, 14.938 |
| 3 | 82.9, 13.637 | 155.8, 13.880 | 234.9, 14.004 | 323.5, 14.420 | 432.8, 14.918 |
| 4 | 82.8, 13.636 | 159.3, 13.924 | 232.0, 13.992 | 337.5, 14.537 | 443.0, 14.873 |
| 5 | 80.2, 13.632 | 157.4, 13.830 | 242.3, 14.125 | 330.9, 14.412 | 420.3, 14.847 |
| 6 | 78.3, 13.619 | 163.3, 13.852 | 231.2, 14.053 | 341.8, 14.651 | 416.7, 14.835 |
| 7 | 77.9, 13.640 | 156.2, 13.871 | 236.1, 13.977 | 342.8, 14.691 | 425.8, 14.823 |
| 8 | 81.4, 13.656 | 158.6, 13.864 | 229.9, 14.009 | 318.7, 14.308 | 410.2, 14.596 |
| 9 | 80.6, 13.615 | 158.5, 13.823 | 224.6, 13.992 | 319.3, 14.350 | 412.7, 14.909 |
| 10 | 79.4, 13.689 | 155.6, 13.785 | 241.5, 14.082 | 321.4, 14.344 | 434.4, 14.961 |

Straight lines were put through the runs at 300, 600, 900 and 1200 K. They take the two coldest runs, and further ones for as long as the framework stands, no element diffuses and the relaxed frame stays within 3 meV per atom of the coldest's (below). A line's slope is Σ (T − T̄) y / Σ (T − T̄)², where T is the temperature found and Σ (T − T̄)² = 442630 K². With y = ln V, the volume's expansion is 27.908/442630 = 63 ± 7 × 10⁻⁶/K. The same for a, b and c gives 48 ± 2, 27 ± 5 and 1 ± 3 × 10⁻⁶/K. With y the enthalpy in meV, the heat capacity is 122506/442630 = 0.2768 meV/K per atom, or 3.21 ± 0.05 k. The errors are from the blocks' errors, or from the points' scatter about the line where that is larger. These are means over that range with classical nuclei, and a classical harmonic crystal has exactly 3 k.

### Whether it survives

The last frame of each run was relaxed at 0 K, cell and all. A crystal that only vibrated returns to its starting energy, one that gathered defects ends above it, and an end below it is a lower structure or distortion that this box can hold. The framework counts as standing if the order's mean over the atoms is over 0.2 and some element's is over 0.3.

| T (K) | B order | O order | K order | Cr order | Mean order | Relaxed energy (meV/atom) | Relaxed V (Å³/atom) | Atoms off their sites |
| --- | --- | --- | --- | --- | --- | --- | --- | --- |
| 300 | 0.92 | 1.00 | 0.78 | 0.99 | 0.93 | 0.5 | 13.441 | 0 |
| 600 | 0.91 | 0.95 | 0.74 | 0.97 | 0.90 | 0.5 | 13.442 | 0 |
| 900 | 0.87 | 0.89 | 0.66 | 0.96 | 0.84 | 0.5 | 13.442 | 0 |
| 1200 | 0.87 | 0.86 | 0.63 | 0.95 | 0.81 | 0.5 | 13.441 | 0 |
| 1500 | 0.83 | 0.76 | 0.47 | 0.92 | 0.71 | 4.7 | 13.485 | 4 O, 5 K |

The framework stood for 50 ps at 300, 600, 900, 1200 and 1500 K. That from 1500 K ended 4.7 meV per atom above the starting structure, with 9 atoms more than 0.7 Å from any starting site of their element, and 300, 600, 900 and 1200 K gave a higher state too. K diffused through the standing framework at 1500 K, with D = 7.3 × 10⁻⁶ cm²/s at 1500 K.

### Thermal motion

The atoms' paths were followed over the last 40 ps of each run.

The mean squared displacement of B, in Å²:

| Time (ps) | 300 K | 600 K | 900 K | 1200 K | 1500 K |
| --- | --- | --- | --- | --- | --- |
| 0.05 | 0.024 | 0.046 | 0.069 | 0.096 | 0.124 |
| 0.10 | 0.040 | 0.078 | 0.118 | 0.166 | 0.221 |
| 0.15 | 0.052 | 0.100 | 0.153 | 0.216 | 0.290 |
| 0.25 | 0.056 | 0.107 | 0.168 | 0.245 | 0.343 |
| 0.45 | 0.045 | 0.090 | 0.138 | 0.210 | 0.318 |
| 0.75 | 0.050 | 0.093 | 0.141 | 0.213 | 0.316 |
| 1.35 | 0.045 | 0.086 | 0.140 | 0.211 | 0.321 |
| 2.30 | 0.050 | 0.093 | 0.147 | 0.216 | 0.322 |
| 4.00 | 0.049 | 0.091 | 0.145 | 0.209 | 0.322 |
| 6.00 | 0.050 | 0.086 | 0.148 | 0.213 | 0.329 |
| 8.00 | 0.047 | 0.090 | 0.139 | 0.211 | 0.320 |
| 10.00 | 0.050 | 0.089 | 0.144 | 0.204 | 0.316 |
| 12.00 | 0.052 | 0.088 | 0.145 | 0.214 | 0.333 |
| 14.00 | 0.047 | 0.100 | 0.136 | 0.192 | 0.321 |
| 16.00 | 0.048 | 0.095 | 0.138 | 0.194 | 0.308 |

The mean squared displacement of O, in Å²:

| Time (ps) | 300 K | 600 K | 900 K | 1200 K | 1500 K |
| --- | --- | --- | --- | --- | --- |
| 0.05 | 0.044 | 0.086 | 0.128 | 0.178 | 0.229 |
| 0.10 | 0.067 | 0.131 | 0.197 | 0.283 | 0.380 |
| 0.15 | 0.085 | 0.162 | 0.242 | 0.344 | 0.460 |
| 0.25 | 0.092 | 0.173 | 0.261 | 0.381 | 0.526 |
| 0.45 | 0.073 | 0.145 | 0.220 | 0.335 | 0.497 |
| 0.75 | 0.080 | 0.150 | 0.224 | 0.337 | 0.493 |
| 1.35 | 0.072 | 0.140 | 0.221 | 0.336 | 0.499 |
| 2.30 | 0.080 | 0.151 | 0.230 | 0.343 | 0.498 |
| 4.00 | 0.079 | 0.147 | 0.227 | 0.334 | 0.494 |
| 6.00 | 0.078 | 0.142 | 0.231 | 0.340 | 0.509 |
| 8.00 | 0.075 | 0.143 | 0.224 | 0.328 | 0.491 |
| 10.00 | 0.078 | 0.143 | 0.233 | 0.332 | 0.486 |
| 12.00 | 0.080 | 0.145 | 0.232 | 0.340 | 0.513 |
| 14.00 | 0.075 | 0.156 | 0.224 | 0.316 | 0.500 |
| 16.00 | 0.076 | 0.148 | 0.228 | 0.319 | 0.485 |

The mean squared displacement of K, in Å²:

| Time (ps) | 300 K | 600 K | 900 K | 1200 K | 1500 K |
| --- | --- | --- | --- | --- | --- |
| 0.05 | 0.043 | 0.082 | 0.121 | 0.165 | 0.210 |
| 0.10 | 0.107 | 0.209 | 0.311 | 0.439 | 0.572 |
| 0.15 | 0.132 | 0.263 | 0.400 | 0.587 | 0.808 |
| 0.25 | 0.136 | 0.277 | 0.431 | 0.667 | 1.011 |
| 0.45 | 0.111 | 0.242 | 0.395 | 0.687 | 1.216 |
| 0.75 | 0.115 | 0.235 | 0.368 | 0.659 | 1.398 |
| 1.35 | 0.107 | 0.227 | 0.375 | 0.683 | 1.749 |
| 2.30 | 0.120 | 0.244 | 0.390 | 0.715 | 2.317 |
| 4.00 | 0.118 | 0.231 | 0.383 | 0.733 | 3.249 |
| 6.00 | 0.120 | 0.224 | 0.384 | 0.828 | 4.287 |
| 8.00 | 0.117 | 0.233 | 0.395 | 0.895 | 5.132 |
| 10.00 | 0.118 | 0.231 | 0.386 | 0.990 | 6.177 |
| 12.00 | 0.122 | 0.226 | 0.372 | 1.105 | 7.026 |
| 14.00 | 0.115 | 0.238 | 0.372 | 1.104 | 7.936 |
| 16.00 | 0.114 | 0.241 | 0.403 | 1.240 | 8.402 |

The mean squared displacement of Cr, in Å²:

| Time (ps) | 300 K | 600 K | 900 K | 1200 K | 1500 K |
| --- | --- | --- | --- | --- | --- |
| 0.05 | 0.018 | 0.036 | 0.054 | 0.076 | 0.099 |
| 0.10 | 0.031 | 0.060 | 0.091 | 0.128 | 0.171 |
| 0.15 | 0.038 | 0.075 | 0.118 | 0.170 | 0.234 |
| 0.25 | 0.040 | 0.079 | 0.125 | 0.185 | 0.268 |
| 0.45 | 0.033 | 0.065 | 0.104 | 0.160 | 0.245 |
| 0.75 | 0.032 | 0.064 | 0.103 | 0.158 | 0.243 |
| 1.35 | 0.032 | 0.063 | 0.105 | 0.157 | 0.243 |
| 2.30 | 0.034 | 0.068 | 0.106 | 0.162 | 0.245 |
| 4.00 | 0.033 | 0.063 | 0.105 | 0.162 | 0.245 |
| 6.00 | 0.032 | 0.062 | 0.101 | 0.155 | 0.248 |
| 8.00 | 0.031 | 0.065 | 0.103 | 0.158 | 0.238 |
| 10.00 | 0.032 | 0.063 | 0.104 | 0.150 | 0.234 |
| 12.00 | 0.029 | 0.066 | 0.103 | 0.153 | 0.248 |
| 14.00 | 0.032 | 0.066 | 0.101 | 0.147 | 0.252 |
| 16.00 | 0.031 | 0.065 | 0.099 | 0.150 | 0.235 |

U is the variance of an atom's position along one direction, for the atoms that kept to one site, with their mean position over each picosecond within 1 Å of it, and B = 8π²U is the thermal factor that diffraction would measure. Their errors are from the scatter among copies of one site, and from how far the run was off its temperature, and are doubled, since the copies don't move independently. The counts and the furthest move compare an atom's mean position in the last picosecond with that in the first, so they leave out vibration and fast turning. D is a sixth of the slope of the mean squared displacement, between a tenth and four tenths of the run. It is resolved if it's over three times its error, from resampling the atoms, and ten atoms went beyond 2 Å, or if it's over twice its error and five went beyond 6 Å. The element then diffuses if two went beyond 6 Å, and otherwise D is an upper limit. Short of that, it changes place if any atom went beyond 2 Å, and strays if over a quarter of its atoms didn't keep to one site. Otherwise it vibrates, off its site if half its atoms ended over 0.5 Å from any.

| T (K) | Element | Atoms | Kept one site | Median from a site (Å) | U (Å²) | B (Å²) | Over 2 Å | Over 6 Å | Furthest (Å) | D (cm²/s) | Verdict |
| --- | --- | --- | --- | --- | --- | --- | --- | --- | --- | --- | --- |
| 300 | B | 48 | 48 | 0.31 | 0.0080 ± 0.0003 | 0.63 ± 0.03 | 0 | 0 | 0.1 | not resolved | vibrates |
| 300 | O | 144 | 144 | 0.33 | 0.0129 ± 0.0005 | 1.02 ± 0.04 | 0 | 0 | 0.2 | not resolved | vibrates |
| 300 | K | 72 | 72 | 0.38 | 0.0192 ± 0.0008 | 1.51 ± 0.06 | 0 | 0 | 0.2 | not resolved | vibrates |
| 300 | Cr | 24 | 24 | 0.08 | 0.0054 ± 0.0002 | 0.43 ± 0.02 | 0 | 0 | 0.1 | not resolved | vibrates |
| 600 | B | 48 | 48 | 0.29 | 0.0149 ± 0.0004 | 1.18 ± 0.03 | 0 | 0 | 0.1 | not resolved | vibrates |
| 600 | O | 144 | 144 | 0.32 | 0.0243 ± 0.0006 | 1.92 ± 0.05 | 0 | 0 | 0.3 | not resolved | vibrates |
| 600 | K | 72 | 72 | 0.37 | 0.0391 ± 0.0012 | 3.09 ± 0.09 | 0 | 0 | 0.5 | not resolved | vibrates |
| 600 | Cr | 24 | 24 | 0.07 | 0.0108 ± 0.0003 | 0.85 ± 0.03 | 0 | 0 | 0.1 | not resolved | vibrates |
| 900 | B | 48 | 48 | 0.30 | 0.0235 ± 0.0011 | 1.85 ± 0.09 | 0 | 0 | 0.2 | not resolved | vibrates |
| 900 | O | 144 | 144 | 0.34 | 0.0373 ± 0.0017 | 2.94 ± 0.14 | 0 | 0 | 0.3 | not resolved | vibrates |
| 900 | K | 72 | 72 | 0.39 | 0.0628 ± 0.0030 | 4.96 ± 0.23 | 0 | 0 | 0.4 | not resolved | vibrates |
| 900 | Cr | 24 | 24 | 0.08 | 0.0172 ± 0.0008 | 1.36 ± 0.07 | 0 | 0 | 0.1 | not resolved | vibrates |
| 1200 | B | 48 | 48 | 0.24 | 0.0355 ± 0.0003 | 2.81 ± 0.03 | 0 | 0 | 0.3 | not resolved | vibrates |
| 1200 | O | 144 | 144 | 0.28 | 0.0564 ± 0.0004 | 4.45 ± 0.03 | 0 | 0 | 0.3 | not resolved | vibrates |
| 1200 | K | 72 | 53 | 0.32 | 0.1057 ± 0.0026 | 8.35 ± 0.20 | 6 | 0 | 5.4 | not resolved | changes place |
| 1200 | Cr | 24 | 24 | 0.08 | 0.0266 ± 0.0005 | 2.10 ± 0.04 | 0 | 0 | 0.2 | not resolved | vibrates |
| 1500 | B | 48 | 48 | 0.31 | 0.0537 ± 0.0008 | 4.24 ± 0.06 | 0 | 0 | 0.5 | not resolved | vibrates |
| 1500 | O | 144 | 144 | 0.35 | 0.0836 ± 0.0007 | 6.60 ± 0.06 | 0 | 0 | 0.6 | not resolved | vibrates |
| 1500 | K | 72 | 6 | 0.53 | 0.1457 ± 0.0040 | 11.50 ± 0.31 | 51 | 12 | 10.0 | 7.34e-6 ± 1.03e-6 | diffuses |
| 1500 | Cr | 24 | 24 | 0.13 | 0.0412 ± 0.0007 | 3.25 ± 0.06 | 0 | 0 | 0.3 | not resolved | vibrates |

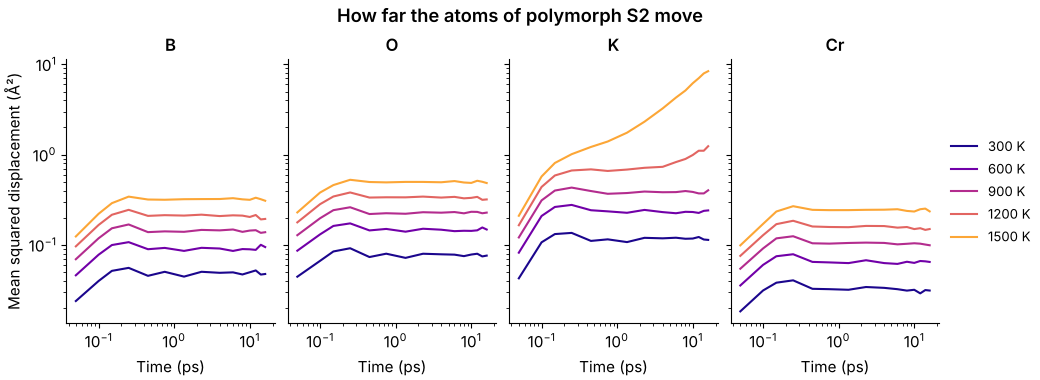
Each element's mean squared displacement against time in polymorph S2, with no defects put in. A level line is bounded motion, such as vibration or a group's turning, and one that keeps rising is hopping, diffusion or the sliding of layers or chains.

### Radial distributions

g(r) is the density of one element's atoms at a distance r from another's, over their mean density. It was gathered in the mean cell in steps of 0.05 Å, and is printed in steps of 0.1 Å from the first that isn't empty.

At 300 K:

| r (Å) | B–B | B–O | B–K | B–Cr | O–O | O–K | O–Cr | K–K | K–Cr | Cr–Cr |
| --- | --- | --- | --- | --- | --- | --- | --- | --- | --- | --- |
| 1.25 | 0 | 0.11 | 0 | 0 | 0 | 0 | 0 | 0 | 0 | 0 |
| 1.35 | 0 | 23.90 | 0 | 0 | 0 | 0 | 0 | 0 | 0 | 0 |
| 1.45 | 0 | 10.03 | 0 | 0 | 0 | 0 | 0 | 0 | 0 | 0 |
| 1.55 | 0 | 0.01 | 0 | 0 | 0 | 0 | 0 | 0 | 0 | 0 |
| 1.65 | 0 | 0 | 0 | 0 | 0 | 0 | 0 | 0 | 0 | 0 |
| 1.75 | 0 | 0 | 0 | 0 | 0 | 0 | 0 | 0 | 0 | 0 |
| 1.85 | 0 | 0 | 0 | 0 | 0 | 0 | 0.55 | 0 | 0 | 0 |
| 1.95 | 0 | 0 | 0 | 0 | 0 | 0 | 12.74 | 0 | 0 | 0 |
| 2.05 | 0 | 0 | 0 | 0 | 0 | 0 | 15.55 | 0 | 0 | 0 |
| 2.15 | 0 | 0 | 0 | 0 | 0.01 | 0 | 2.94 | 0 | 0 | 0 |
| 2.25 | 0 | 0 | 0 | 0.09 | 1.24 | 0 | 0.19 | 0 | 0 | 0 |
| 2.35 | 0 | 0 | 0 | 7.18 | 2.71 | 0.08 | 0.01 | 0 | 0 | 0 |
| 2.45 | 0 | 0 | 0 | 13.89 | 3.30 | 1.01 | 0 | 0 | 0 | 0 |
| 2.55 | 0 | 0 | 0 | 1.05 | 0.37 | 3.28 | 0 | 0 | 0 | 0 |
| 2.65 | 0 | 0 | 0 | 0 | 0.19 | 4.21 | 0 | 0 | 0 | 0 |
| 2.75 | 0 | 0 | 0.04 | 0 | 0.93 | 3.15 | 0 | 0.01 | 0 | 0 |
| 2.85 | 0 | 0.02 | 0.27 | 0 | 1.89 | 2.00 | 0 | 0.09 | 0 | 0 |
| 2.95 | 0 | 0.13 | 1.14 | 0.10 | 2.26 | 1.43 | 0 | 0.45 | 0.01 | 0 |
| 3.05 | 0.01 | 0.49 | 2.30 | 1.78 | 1.86 | 1.34 | 0 | 1.69 | 0.20 | 0 |
| 3.15 | 0.06 | 0.97 | 3.16 | 6.28 | 0.92 | 1.26 | 0 | 3.29 | 1.38 | 0 |
| 3.25 | 0.72 | 1.48 | 3.79 | 4.10 | 0.21 | 1.12 | 0 | 3.68 | 2.97 | 0 |
| 3.35 | 2.51 | 1.83 | 3.68 | 0.61 | 0.06 | 0.85 | 0 | 2.69 | 2.86 | 0 |
| 3.45 | 4.43 | 1.54 | 2.83 | 0.02 | 0.21 | 0.61 | 0 | 1.41 | 2.14 | 0 |
| 3.55 | 2.56 | 0.84 | 2.05 | 0 | 0.52 | 0.45 | 0 | 0.58 | 2.17 | 0 |
| 3.65 | 0.61 | 0.42 | 2.00 | 0 | 0.71 | 0.34 | 0.32 | 0.60 | 1.71 | 0 |
| 3.75 | 0.05 | 0.32 | 2.32 | 0 | 0.66 | 0.38 | 2.03 | 0.83 | 1.10 | 0 |
| 3.85 | 0 | 0.88 | 1.72 | 0 | 0.63 | 0.53 | 1.16 | 1.00 | 0.99 | 0 |
| 3.95 | 0 | 1.77 | 1.14 | 0 | 1.17 | 0.68 | 1.13 | 0.75 | 1.59 | 0 |
| 4.05 | 0.10 | 2.59 | 0.99 | 0 | 1.43 | 0.82 | 1.49 | 0.59 | 2.15 | 0 |
| 4.15 | 0.93 | 1.95 | 0.89 | 0 | 1.40 | 0.97 | 1.20 | 0.47 | 2.13 | 0 |
| 4.25 | 1.85 | 1.03 | 0.64 | 0 | 1.47 | 1.00 | 0.74 | 0.54 | 2.20 | 0 |
| 4.35 | 0.65 | 0.99 | 0.53 | 0 | 1.39 | 1.14 | 0.19 | 0.69 | 2.04 | 0 |
| 4.45 | 0.08 | 0.82 | 0.57 | 0 | 1.25 | 1.47 | 0.02 | 0.79 | 1.60 | 0 |
| 4.55 | 0 | 0.64 | 0.52 | 0 | 1.15 | 1.79 | 0 | 0.86 | 1.63 | 0 |
| 4.65 | 0 | 0.59 | 0.47 | 0 | 0.80 | 1.75 | 0.01 | 0.87 | 2.37 | 0 |
| 4.75 | 0 | 0.42 | 0.43 | 0 | 0.47 | 1.52 | 0.10 | 0.82 | 2.82 | 0 |
| 4.85 | 0.08 | 0.30 | 0.47 | 0.03 | 0.36 | 1.25 | 0.35 | 0.76 | 2.22 | 0 |
| 4.95 | 0.60 | 0.37 | 0.39 | 0.22 | 0.49 | 1.10 | 0.64 | 0.61 | 1.48 | 0 |
| 5.05 | 1.17 | 0.76 | 0.24 | 0.80 | 0.71 | 0.97 | 0.93 | 0.48 | 0.62 | 0 |
| 5.15 | 0.65 | 1.21 | 0.21 | 1.40 | 0.94 | 0.97 | 1.38 | 0.48 | 0.20 | 0 |
| 5.25 | 0.90 | 1.20 | 0.49 | 1.42 | 1.07 | 1.07 | 1.98 | 0.55 | 0.05 | 0.05 |
| 5.35 | 2.62 | 0.99 | 0.98 | 0.77 | 1.16 | 1.17 | 2.22 | 0.70 | 0.02 | 0.57 |
| 5.45 | 2.72 | 0.88 | 1.35 | 0.17 | 0.99 | 1.10 | 2.13 | 0.70 | 0.08 | 4.20 |
| 5.55 | 1.77 | 0.86 | 1.37 | 0.11 | 0.83 | 0.94 | 1.67 | 0.79 | 0.20 | 7.58 |
| 5.65 | 1.33 | 0.74 | 1.24 | 0.51 | 0.94 | 0.88 | 1.15 | 0.89 | 0.51 | 3.94 |
| 5.75 | 1.20 | 0.69 | 1.06 | 1.28 | 1.06 | 0.87 | 0.82 | 0.98 | 0.83 | 0.55 |
| 5.85 | 1.61 | 0.67 | 1.21 | 1.87 | 1.09 | 0.88 | 0.80 | 1.08 | 0.68 | 0.26 |
| 5.95 | 2.02 | 0.77 | 1.52 | 1.83 | 1.11 | 0.82 | 0.81 | 1.25 | 0.66 | 1.17 |

At 600 K:

| r (Å) | B–B | B–O | B–K | B–Cr | O–O | O–K | O–Cr | K–K | K–Cr | Cr–Cr |
| --- | --- | --- | --- | --- | --- | --- | --- | --- | --- | --- |
| 1.25 | 0 | 0.77 | 0 | 0 | 0 | 0 | 0 | 0 | 0 | 0 |
| 1.35 | 0 | 21.28 | 0 | 0 | 0 | 0 | 0 | 0 | 0 | 0 |
| 1.45 | 0 | 12.08 | 0 | 0 | 0 | 0 | 0 | 0 | 0 | 0 |
| 1.55 | 0 | 0.31 | 0 | 0 | 0 | 0 | 0 | 0 | 0 | 0 |
| 1.65 | 0 | 0 | 0 | 0 | 0 | 0 | 0 | 0 | 0 | 0 |
| 1.75 | 0 | 0 | 0 | 0 | 0 | 0 | 0.02 | 0 | 0 | 0 |
| 1.85 | 0 | 0 | 0 | 0 | 0 | 0 | 1.86 | 0 | 0 | 0 |
| 1.95 | 0 | 0 | 0 | 0 | 0 | 0 | 11.56 | 0 | 0 | 0 |
| 2.05 | 0 | 0 | 0 | 0 | 0 | 0 | 12.98 | 0 | 0 | 0 |
| 2.15 | 0 | 0 | 0 | 0.01 | 0.04 | 0 | 4.83 | 0 | 0 | 0 |
| 2.25 | 0 | 0 | 0 | 0.38 | 1.28 | 0.02 | 0.86 | 0 | 0 | 0 |
| 2.35 | 0 | 0 | 0 | 7.27 | 2.70 | 0.34 | 0.13 | 0 | 0 | 0 |
| 2.45 | 0 | 0 | 0 | 11.62 | 2.90 | 1.41 | 0.01 | 0 | 0 | 0 |
| 2.55 | 0 | 0 | 0 | 2.98 | 0.85 | 2.81 | 0 | 0 | 0 | 0 |
| 2.65 | 0 | 0 | 0.01 | 0.16 | 0.40 | 3.47 | 0 | 0.01 | 0 | 0 |
| 2.75 | 0 | 0.01 | 0.12 | 0.01 | 1.01 | 2.93 | 0 | 0.04 | 0 | 0 |
| 2.85 | 0 | 0.07 | 0.57 | 0.03 | 1.62 | 2.26 | 0 | 0.42 | 0.01 | 0 |
| 2.95 | 0.01 | 0.21 | 1.22 | 0.49 | 1.93 | 1.78 | 0 | 0.87 | 0.09 | 0 |
| 3.05 | 0.04 | 0.57 | 2.12 | 2.40 | 1.66 | 1.34 | 0 | 1.77 | 0.45 | 0 |
| 3.15 | 0.28 | 0.95 | 3.02 | 4.71 | 1.06 | 1.15 | 0 | 2.56 | 1.33 | 0 |
| 3.25 | 0.94 | 1.41 | 3.28 | 3.72 | 0.51 | 0.97 | 0 | 2.73 | 2.16 | 0 |
| 3.35 | 2.36 | 1.56 | 3.19 | 1.38 | 0.24 | 0.82 | 0 | 2.41 | 2.72 | 0 |
| 3.45 | 2.96 | 1.34 | 2.80 | 0.29 | 0.27 | 0.68 | 0 | 1.61 | 2.36 | 0 |
| 3.55 | 2.53 | 0.99 | 2.34 | 0.04 | 0.45 | 0.55 | 0.03 | 1.23 | 1.85 | 0 |
| 3.65 | 1.37 | 0.60 | 2.15 | 0 | 0.58 | 0.50 | 0.48 | 0.92 | 1.60 | 0 |
| 3.75 | 0.43 | 0.64 | 2.00 | 0 | 0.63 | 0.52 | 1.72 | 0.86 | 1.54 | 0 |
| 3.85 | 0.08 | 0.94 | 1.86 | 0 | 0.79 | 0.56 | 1.48 | 0.85 | 1.50 | 0 |
| 3.95 | 0.02 | 1.56 | 1.40 | 0 | 1.12 | 0.66 | 1.10 | 0.76 | 1.58 | 0 |
| 4.05 | 0.27 | 1.98 | 1.11 | 0 | 1.33 | 0.78 | 1.25 | 0.68 | 1.98 | 0 |
| 4.15 | 0.93 | 1.86 | 0.86 | 0 | 1.27 | 0.94 | 1.10 | 0.57 | 2.06 | 0 |
| 4.25 | 1.18 | 1.32 | 0.83 | 0 | 1.29 | 1.10 | 0.74 | 0.63 | 2.13 | 0 |
| 4.35 | 0.89 | 1.04 | 0.63 | 0 | 1.31 | 1.25 | 0.36 | 0.61 | 1.98 | 0 |
| 4.45 | 0.32 | 0.88 | 0.58 | 0 | 1.24 | 1.45 | 0.10 | 0.70 | 1.90 | 0 |
| 4.55 | 0.05 | 0.70 | 0.54 | 0 | 1.10 | 1.57 | 0.04 | 0.75 | 1.97 | 0 |
| 4.65 | 0.01 | 0.58 | 0.48 | 0.01 | 0.88 | 1.58 | 0.04 | 0.72 | 2.15 | 0 |
| 4.75 | 0.04 | 0.45 | 0.43 | 0.04 | 0.67 | 1.43 | 0.10 | 0.75 | 1.99 | 0 |
| 4.85 | 0.18 | 0.40 | 0.40 | 0.11 | 0.55 | 1.29 | 0.29 | 0.72 | 1.81 | 0 |
| 4.95 | 0.61 | 0.47 | 0.34 | 0.33 | 0.57 | 1.14 | 0.57 | 0.72 | 1.46 | 0 |
| 5.05 | 0.92 | 0.71 | 0.33 | 0.73 | 0.72 | 1.11 | 0.91 | 0.70 | 1.01 | 0.01 |
| 5.15 | 0.86 | 0.93 | 0.38 | 1.08 | 0.87 | 1.07 | 1.34 | 0.56 | 0.64 | 0.02 |
| 5.25 | 1.21 | 1.05 | 0.61 | 1.12 | 1.00 | 1.07 | 1.68 | 0.66 | 0.34 | 0.19 |
| 5.35 | 2.03 | 1.02 | 0.89 | 0.82 | 1.12 | 1.08 | 1.91 | 0.67 | 0.17 | 1.42 |
| 5.45 | 2.27 | 1.00 | 1.13 | 0.45 | 0.99 | 1.05 | 1.98 | 0.65 | 0.20 | 3.68 |
| 5.55 | 1.76 | 0.89 | 1.22 | 0.30 | 0.89 | 0.97 | 1.68 | 0.77 | 0.32 | 5.63 |
| 5.65 | 1.57 | 0.79 | 1.20 | 0.49 | 0.88 | 0.90 | 1.33 | 0.81 | 0.48 | 4.17 |
| 5.75 | 1.50 | 0.75 | 1.20 | 0.96 | 0.96 | 0.86 | 1.10 | 0.96 | 0.61 | 1.63 |
| 5.85 | 1.41 | 0.75 | 1.21 | 1.40 | 1.05 | 0.83 | 1.02 | 1.07 | 0.69 | 0.57 |
| 5.95 | 1.56 | 0.84 | 1.33 | 1.86 | 1.08 | 0.84 | 1.00 | 1.20 | 0.71 | 0.68 |

At 900 K:

| r (Å) | B–B | B–O | B–K | B–Cr | O–O | O–K | O–Cr | K–K | K–Cr | Cr–Cr |
| --- | --- | --- | --- | --- | --- | --- | --- | --- | --- | --- |
| 1.25 | 0 | 1.61 | 0 | 0 | 0 | 0 | 0 | 0 | 0 | 0 |
| 1.35 | 0 | 19.68 | 0 | 0 | 0 | 0 | 0 | 0 | 0 | 0 |
| 1.45 | 0 | 12.34 | 0 | 0 | 0 | 0 | 0 | 0 | 0 | 0 |
| 1.55 | 0 | 1.11 | 0 | 0 | 0 | 0 | 0 | 0 | 0 | 0 |
| 1.65 | 0 | 0.01 | 0 | 0 | 0 | 0 | 0 | 0 | 0 | 0 |
| 1.75 | 0 | 0 | 0 | 0 | 0 | 0 | 0.14 | 0 | 0 | 0 |
| 1.85 | 0 | 0 | 0 | 0 | 0 | 0 | 3.14 | 0 | 0 | 0 |
| 1.95 | 0 | 0 | 0 | 0 | 0 | 0 | 10.35 | 0 | 0 | 0 |
| 2.05 | 0 | 0 | 0 | 0 | 0 | 0 | 11.04 | 0 | 0 | 0 |
| 2.15 | 0 | 0 | 0 | 0.04 | 0.16 | 0 | 5.54 | 0 | 0 | 0 |
| 2.25 | 0 | 0 | 0 | 0.95 | 1.30 | 0.11 | 1.70 | 0 | 0 | 0 |
| 2.35 | 0 | 0 | 0 | 6.98 | 2.63 | 0.57 | 0.42 | 0 | 0 | 0 |
| 2.45 | 0 | 0 | 0 | 9.72 | 2.61 | 1.67 | 0.08 | 0 | 0 | 0 |
| 2.55 | 0 | 0 | 0.01 | 4.26 | 1.17 | 2.62 | 0.02 | 0.01 | 0 | 0 |
| 2.65 | 0 | 0.01 | 0.05 | 0.62 | 0.61 | 2.92 | 0 | 0.07 | 0 | 0 |
| 2.75 | 0 | 0.05 | 0.25 | 0.02 | 0.99 | 2.70 | 0 | 0.23 | 0 | 0 |
| 2.85 | 0.01 | 0.14 | 0.66 | 0.18 | 1.46 | 2.24 | 0 | 0.59 | 0.01 | 0 |
| 2.95 | 0.03 | 0.31 | 1.40 | 0.84 | 1.70 | 1.77 | 0 | 1.03 | 0.17 | 0 |
| 3.05 | 0.20 | 0.53 | 2.01 | 2.46 | 1.50 | 1.43 | 0 | 1.67 | 0.54 | 0 |
| 3.15 | 0.48 | 0.98 | 2.72 | 3.82 | 1.12 | 1.15 | 0 | 2.15 | 1.25 | 0 |
| 3.25 | 1.20 | 1.25 | 2.98 | 3.23 | 0.66 | 0.97 | 0 | 2.32 | 2.02 | 0 |
| 3.35 | 1.94 | 1.43 | 2.86 | 1.90 | 0.42 | 0.84 | 0 | 1.98 | 2.30 | 0 |
| 3.45 | 2.49 | 1.30 | 2.70 | 0.56 | 0.36 | 0.74 | 0 | 1.81 | 2.31 | 0 |
| 3.55 | 2.16 | 0.98 | 2.37 | 0.13 | 0.43 | 0.64 | 0.11 | 1.42 | 1.97 | 0 |
| 3.65 | 1.53 | 0.79 | 2.28 | 0.05 | 0.52 | 0.60 | 0.63 | 1.19 | 1.80 | 0 |
| 3.75 | 0.78 | 0.77 | 2.01 | 0 | 0.64 | 0.62 | 1.48 | 1.05 | 1.59 | 0 |
| 3.85 | 0.23 | 1.05 | 1.86 | 0 | 0.82 | 0.61 | 1.52 | 0.86 | 1.39 | 0 |
| 3.95 | 0.14 | 1.41 | 1.59 | 0 | 1.12 | 0.70 | 1.16 | 0.69 | 1.83 | 0 |
| 4.05 | 0.34 | 1.77 | 1.19 | 0 | 1.23 | 0.79 | 1.09 | 0.70 | 1.87 | 0 |
| 4.15 | 0.75 | 1.67 | 1.02 | 0 | 1.26 | 0.99 | 1.02 | 0.71 | 2.13 | 0 |
| 4.25 | 1.00 | 1.41 | 0.85 | 0 | 1.20 | 1.08 | 0.79 | 0.65 | 2.16 | 0 |
| 4.35 | 0.90 | 1.12 | 0.67 | 0 | 1.21 | 1.22 | 0.40 | 0.60 | 2.04 | 0 |
| 4.45 | 0.45 | 0.86 | 0.64 | 0 | 1.15 | 1.39 | 0.20 | 0.68 | 1.95 | 0 |
| 4.55 | 0.15 | 0.73 | 0.55 | 0.01 | 1.10 | 1.49 | 0.07 | 0.68 | 1.92 | 0 |
| 4.65 | 0.04 | 0.61 | 0.51 | 0.03 | 0.91 | 1.48 | 0.06 | 0.69 | 1.86 | 0 |
| 4.75 | 0.08 | 0.49 | 0.45 | 0.07 | 0.79 | 1.36 | 0.14 | 0.71 | 1.74 | 0 |
| 4.85 | 0.24 | 0.47 | 0.36 | 0.16 | 0.67 | 1.31 | 0.29 | 0.73 | 1.65 | 0 |
| 4.95 | 0.49 | 0.54 | 0.37 | 0.45 | 0.67 | 1.18 | 0.55 | 0.69 | 1.38 | 0 |
| 5.05 | 0.79 | 0.65 | 0.37 | 0.68 | 0.70 | 1.12 | 0.86 | 0.67 | 1.00 | 0.01 |
| 5.15 | 0.96 | 0.80 | 0.45 | 0.93 | 0.86 | 1.10 | 1.23 | 0.65 | 0.81 | 0.08 |
| 5.25 | 1.40 | 0.96 | 0.64 | 0.94 | 0.98 | 1.06 | 1.49 | 0.68 | 0.62 | 0.47 |
| 5.35 | 1.81 | 0.98 | 0.81 | 0.81 | 1.03 | 1.07 | 1.78 | 0.66 | 0.40 | 1.77 |
| 5.45 | 1.88 | 0.98 | 1.02 | 0.53 | 1.01 | 1.04 | 1.76 | 0.70 | 0.38 | 3.55 |
| 5.55 | 1.87 | 0.95 | 1.14 | 0.45 | 0.91 | 0.96 | 1.68 | 0.77 | 0.46 | 4.28 |
| 5.65 | 1.52 | 0.87 | 1.18 | 0.53 | 0.90 | 0.90 | 1.43 | 0.79 | 0.47 | 3.91 |
| 5.75 | 1.55 | 0.81 | 1.23 | 0.84 | 0.89 | 0.89 | 1.26 | 0.92 | 0.53 | 2.19 |
| 5.85 | 1.42 | 0.81 | 1.17 | 1.20 | 0.99 | 0.86 | 1.15 | 1.09 | 0.66 | 1.06 |
| 5.95 | 1.42 | 0.90 | 1.30 | 1.59 | 1.07 | 0.83 | 1.14 | 1.15 | 0.63 | 0.68 |

At 1200 K:

| r (Å) | B–B | B–O | B–K | B–Cr | O–O | O–K | O–Cr | K–K | K–Cr | Cr–Cr |
| --- | --- | --- | --- | --- | --- | --- | --- | --- | --- | --- |
| 1.15 | 0 | 0.01 | 0 | 0 | 0 | 0 | 0 | 0 | 0 | 0 |
| 1.25 | 0 | 2.26 | 0 | 0 | 0 | 0 | 0 | 0 | 0 | 0 |
| 1.35 | 0 | 18.79 | 0 | 0 | 0 | 0 | 0 | 0 | 0 | 0 |
| 1.45 | 0 | 12.70 | 0 | 0 | 0 | 0 | 0 | 0 | 0 | 0 |
| 1.55 | 0 | 1.79 | 0 | 0 | 0 | 0 | 0 | 0 | 0 | 0 |
| 1.65 | 0 | 0.09 | 0 | 0 | 0 | 0 | 0.01 | 0 | 0 | 0 |
| 1.75 | 0 | 0 | 0 | 0 | 0 | 0 | 0.33 | 0 | 0 | 0 |
| 1.85 | 0 | 0 | 0 | 0 | 0 | 0 | 4.00 | 0 | 0 | 0 |
| 1.95 | 0 | 0 | 0 | 0 | 0 | 0 | 9.91 | 0 | 0 | 0 |
| 2.05 | 0 | 0 | 0 | 0 | 0.01 | 0 | 9.97 | 0 | 0 | 0 |
| 2.15 | 0 | 0 | 0 | 0.06 | 0.18 | 0.02 | 5.36 | 0 | 0 | 0 |
| 2.25 | 0 | 0 | 0 | 1.59 | 1.27 | 0.20 | 2.46 | 0 | 0 | 0 |
| 2.35 | 0 | 0 | 0 | 6.59 | 2.65 | 0.73 | 0.71 | 0 | 0 | 0 |
| 2.45 | 0 | 0 | 0.01 | 8.83 | 2.57 | 1.57 | 0.27 | 0 | 0 | 0 |
| 2.55 | 0 | 0.01 | 0.03 | 4.92 | 1.41 | 2.27 | 0.08 | 0.03 | 0 | 0 |
| 2.65 | 0 | 0.03 | 0.13 | 1.05 | 0.76 | 2.59 | 0.04 | 0.12 | 0.01 | 0 |
| 2.75 | 0 | 0.06 | 0.31 | 0.19 | 1.05 | 2.47 | 0.03 | 0.36 | 0.01 | 0 |
| 2.85 | 0.01 | 0.17 | 0.78 | 0.34 | 1.42 | 2.15 | 0 | 0.69 | 0.06 | 0 |
| 2.95 | 0.07 | 0.31 | 1.33 | 0.93 | 1.48 | 1.83 | 0 | 1.20 | 0.22 | 0 |
| 3.05 | 0.19 | 0.61 | 1.97 | 2.21 | 1.39 | 1.52 | 0 | 1.56 | 0.44 | 0 |
| 3.15 | 0.36 | 0.93 | 2.33 | 3.28 | 1.14 | 1.23 | 0 | 1.78 | 1.06 | 0 |
| 3.25 | 0.80 | 1.15 | 2.56 | 3.16 | 0.75 | 1.07 | 0 | 2.02 | 1.61 | 0 |
| 3.35 | 1.50 | 1.34 | 2.74 | 1.92 | 0.53 | 0.88 | 0.01 | 1.91 | 2.05 | 0 |
| 3.45 | 1.80 | 1.19 | 2.55 | 1.00 | 0.43 | 0.80 | 0.04 | 1.71 | 2.08 | 0 |
| 3.55 | 2.18 | 0.98 | 2.50 | 0.39 | 0.40 | 0.73 | 0.19 | 1.56 | 2.14 | 0 |
| 3.65 | 1.87 | 0.90 | 2.25 | 0.11 | 0.48 | 0.68 | 0.73 | 1.24 | 2.00 | 0 |
| 3.75 | 1.14 | 0.86 | 2.09 | 0.02 | 0.59 | 0.67 | 1.44 | 1.09 | 1.70 | 0 |
| 3.85 | 0.64 | 1.00 | 1.81 | 0.02 | 0.82 | 0.71 | 1.46 | 0.92 | 1.75 | 0 |
| 3.95 | 0.52 | 1.25 | 1.59 | 0 | 1.04 | 0.72 | 1.12 | 0.81 | 1.80 | 0 |
| 4.05 | 0.53 | 1.55 | 1.43 | 0 | 1.12 | 0.85 | 0.99 | 0.75 | 1.83 | 0 |
| 4.15 | 0.82 | 1.59 | 1.17 | 0 | 1.14 | 0.92 | 0.95 | 0.74 | 1.89 | 0 |
| 4.25 | 0.95 | 1.43 | 0.97 | 0 | 1.14 | 1.11 | 0.78 | 0.63 | 2.00 | 0 |
| 4.35 | 0.78 | 1.18 | 0.81 | 0 | 1.11 | 1.19 | 0.51 | 0.62 | 2.03 | 0 |
| 4.45 | 0.44 | 0.95 | 0.69 | 0 | 1.12 | 1.30 | 0.29 | 0.62 | 2.06 | 0 |
| 4.55 | 0.21 | 0.81 | 0.61 | 0.02 | 1.06 | 1.40 | 0.14 | 0.64 | 2.01 | 0 |
| 4.65 | 0.12 | 0.66 | 0.51 | 0.04 | 0.99 | 1.37 | 0.10 | 0.68 | 1.91 | 0 |
| 4.75 | 0.16 | 0.57 | 0.49 | 0.06 | 0.87 | 1.35 | 0.13 | 0.71 | 1.61 | 0 |
| 4.85 | 0.34 | 0.54 | 0.41 | 0.18 | 0.81 | 1.29 | 0.23 | 0.70 | 1.50 | 0.01 |
| 4.95 | 0.57 | 0.58 | 0.40 | 0.33 | 0.80 | 1.23 | 0.42 | 0.70 | 1.34 | 0.02 |
| 5.05 | 0.74 | 0.67 | 0.46 | 0.51 | 0.79 | 1.20 | 0.66 | 0.68 | 1.12 | 0.10 |
| 5.15 | 0.90 | 0.78 | 0.51 | 0.76 | 0.92 | 1.14 | 0.99 | 0.74 | 0.94 | 0.14 |
| 5.25 | 1.29 | 0.88 | 0.62 | 0.79 | 0.96 | 1.13 | 1.29 | 0.72 | 0.77 | 0.82 |
| 5.35 | 1.64 | 0.90 | 0.74 | 0.79 | 0.98 | 1.06 | 1.49 | 0.69 | 0.70 | 1.87 |
| 5.45 | 1.73 | 0.97 | 0.90 | 0.70 | 0.95 | 1.02 | 1.60 | 0.79 | 0.61 | 2.90 |
| 5.55 | 1.58 | 0.92 | 1.02 | 0.59 | 0.91 | 0.97 | 1.68 | 0.81 | 0.56 | 3.97 |
| 5.65 | 1.56 | 0.88 | 1.05 | 0.50 | 0.87 | 0.92 | 1.58 | 0.85 | 0.55 | 3.60 |
| 5.75 | 1.50 | 0.86 | 1.15 | 0.70 | 0.87 | 0.90 | 1.39 | 0.94 | 0.58 | 2.23 |
| 5.85 | 1.50 | 0.89 | 1.14 | 0.90 | 0.93 | 0.82 | 1.35 | 0.99 | 0.61 | 1.42 |
| 5.95 | 1.43 | 0.94 | 1.25 | 1.28 | 0.97 | 0.82 | 1.25 | 1.14 | 0.56 | 0.85 |

At 1500 K:

| r (Å) | B–B | B–O | B–K | B–Cr | O–O | O–K | O–Cr | K–K | K–Cr | Cr–Cr |
| --- | --- | --- | --- | --- | --- | --- | --- | --- | --- | --- |
| 1.15 | 0 | 0.04 | 0 | 0 | 0 | 0 | 0 | 0 | 0 | 0 |
| 1.25 | 0 | 3.08 | 0 | 0 | 0 | 0 | 0 | 0 | 0 | 0 |
| 1.35 | 0 | 17.68 | 0 | 0 | 0 | 0 | 0 | 0 | 0 | 0 |
| 1.45 | 0 | 12.90 | 0 | 0 | 0 | 0 | 0 | 0 | 0 | 0 |
| 1.55 | 0 | 2.49 | 0 | 0 | 0 | 0 | 0 | 0 | 0 | 0 |
| 1.65 | 0 | 0.27 | 0 | 0 | 0 | 0 | 0.04 | 0 | 0 | 0 |
| 1.75 | 0 | 0.01 | 0 | 0 | 0 | 0 | 0.76 | 0 | 0 | 0 |
| 1.85 | 0 | 0.01 | 0 | 0 | 0 | 0 | 4.47 | 0 | 0 | 0 |
| 1.95 | 0 | 0 | 0 | 0 | 0 | 0 | 9.55 | 0 | 0 | 0 |
| 2.05 | 0 | 0 | 0 | 0 | 0.03 | 0 | 8.72 | 0 | 0 | 0 |
| 2.15 | 0 | 0 | 0 | 0.20 | 0.28 | 0.07 | 5.67 | 0 | 0 | 0 |
| 2.25 | 0 | 0 | 0 | 1.84 | 1.30 | 0.34 | 2.57 | 0 | 0 | 0 |
| 2.35 | 0 | 0 | 0 | 6.30 | 2.60 | 0.91 | 1.16 | 0 | 0 | 0 |
| 2.45 | 0 | 0.01 | 0.01 | 7.74 | 2.55 | 1.56 | 0.42 | 0.02 | 0 | 0 |
| 2.55 | 0 | 0.02 | 0.06 | 4.90 | 1.52 | 2.15 | 0.23 | 0.05 | 0 | 0 |
| 2.65 | 0 | 0.04 | 0.22 | 2.11 | 0.97 | 2.36 | 0.09 | 0.20 | 0.01 | 0 |
| 2.75 | 0 | 0.11 | 0.55 | 0.54 | 1.03 | 2.23 | 0.05 | 0.40 | 0.01 | 0 |
| 2.85 | 0.04 | 0.21 | 0.88 | 0.46 | 1.29 | 2.01 | 0.02 | 0.87 | 0.10 | 0 |
| 2.95 | 0.09 | 0.35 | 1.39 | 1.16 | 1.44 | 1.72 | 0.01 | 1.29 | 0.29 | 0 |
| 3.05 | 0.23 | 0.64 | 1.90 | 2.32 | 1.31 | 1.48 | 0.01 | 1.27 | 0.66 | 0 |
| 3.15 | 0.49 | 0.84 | 2.12 | 2.86 | 1.04 | 1.22 | 0.01 | 1.64 | 0.80 | 0 |
| 3.25 | 0.93 | 1.10 | 2.40 | 2.66 | 0.88 | 1.09 | 0.01 | 1.84 | 1.51 | 0 |
| 3.35 | 1.15 | 1.14 | 2.42 | 2.02 | 0.60 | 0.99 | 0.02 | 1.65 | 1.62 | 0 |
| 3.45 | 1.52 | 1.12 | 2.41 | 1.16 | 0.49 | 0.82 | 0.07 | 1.67 | 2.08 | 0 |
| 3.55 | 1.64 | 1.03 | 2.30 | 0.60 | 0.44 | 0.75 | 0.26 | 1.52 | 2.07 | 0 |
| 3.65 | 1.67 | 0.99 | 2.17 | 0.24 | 0.49 | 0.76 | 0.75 | 1.34 | 1.96 | 0 |
| 3.75 | 1.28 | 0.95 | 1.96 | 0.08 | 0.60 | 0.74 | 1.39 | 1.14 | 1.97 | 0 |
| 3.85 | 1.10 | 1.05 | 1.79 | 0.04 | 0.78 | 0.77 | 1.38 | 1.08 | 1.87 | 0 |
| 3.95 | 0.75 | 1.28 | 1.67 | 0.02 | 0.95 | 0.81 | 1.13 | 0.91 | 1.98 | 0 |
| 4.05 | 0.76 | 1.44 | 1.42 | 0 | 1.09 | 0.92 | 1.01 | 0.82 | 1.72 | 0 |
| 4.15 | 0.88 | 1.41 | 1.21 | 0.02 | 1.06 | 0.98 | 0.88 | 0.76 | 1.94 | 0 |
| 4.25 | 0.85 | 1.36 | 0.99 | 0 | 1.08 | 1.09 | 0.73 | 0.67 | 2.07 | 0 |
| 4.35 | 0.71 | 1.16 | 0.91 | 0 | 1.07 | 1.19 | 0.56 | 0.68 | 1.98 | 0 |
| 4.45 | 0.54 | 0.95 | 0.74 | 0.01 | 1.03 | 1.27 | 0.37 | 0.67 | 1.89 | 0 |
| 4.55 | 0.29 | 0.81 | 0.69 | 0.02 | 1.00 | 1.32 | 0.22 | 0.68 | 1.92 | 0 |
| 4.65 | 0.21 | 0.71 | 0.62 | 0.05 | 0.96 | 1.33 | 0.17 | 0.66 | 1.75 | 0 |
| 4.75 | 0.22 | 0.61 | 0.57 | 0.09 | 0.94 | 1.30 | 0.16 | 0.62 | 1.58 | 0.01 |
| 4.85 | 0.34 | 0.62 | 0.55 | 0.19 | 0.89 | 1.30 | 0.27 | 0.66 | 1.33 | 0.01 |
| 4.95 | 0.54 | 0.61 | 0.56 | 0.33 | 0.88 | 1.22 | 0.39 | 0.65 | 1.22 | 0.02 |
| 5.05 | 0.80 | 0.70 | 0.57 | 0.49 | 0.87 | 1.17 | 0.55 | 0.68 | 1.15 | 0.06 |
| 5.15 | 0.99 | 0.78 | 0.62 | 0.56 | 0.98 | 1.16 | 0.82 | 0.73 | 0.96 | 0.41 |
| 5.25 | 1.23 | 0.82 | 0.70 | 0.61 | 0.95 | 1.11 | 1.02 | 0.74 | 0.90 | 0.95 |
| 5.35 | 1.51 | 0.90 | 0.82 | 0.74 | 1.01 | 1.09 | 1.27 | 0.77 | 0.83 | 1.74 |
| 5.45 | 1.56 | 0.91 | 0.91 | 0.67 | 0.95 | 1.04 | 1.36 | 0.79 | 0.72 | 2.91 |
| 5.55 | 1.55 | 0.90 | 0.96 | 0.60 | 0.91 | 0.97 | 1.47 | 0.84 | 0.70 | 3.24 |
| 5.65 | 1.39 | 0.90 | 1.05 | 0.64 | 0.87 | 0.96 | 1.55 | 0.88 | 0.65 | 3.22 |
| 5.75 | 1.34 | 0.90 | 1.08 | 0.73 | 0.84 | 0.92 | 1.51 | 0.97 | 0.67 | 2.50 |
| 5.85 | 1.32 | 0.93 | 1.10 | 0.85 | 0.87 | 0.86 | 1.45 | 0.96 | 0.71 | 1.64 |
| 5.95 | 1.29 | 0.99 | 1.14 | 1.03 | 0.92 | 0.84 | 1.33 | 1.08 | 0.67 | 1.06 |

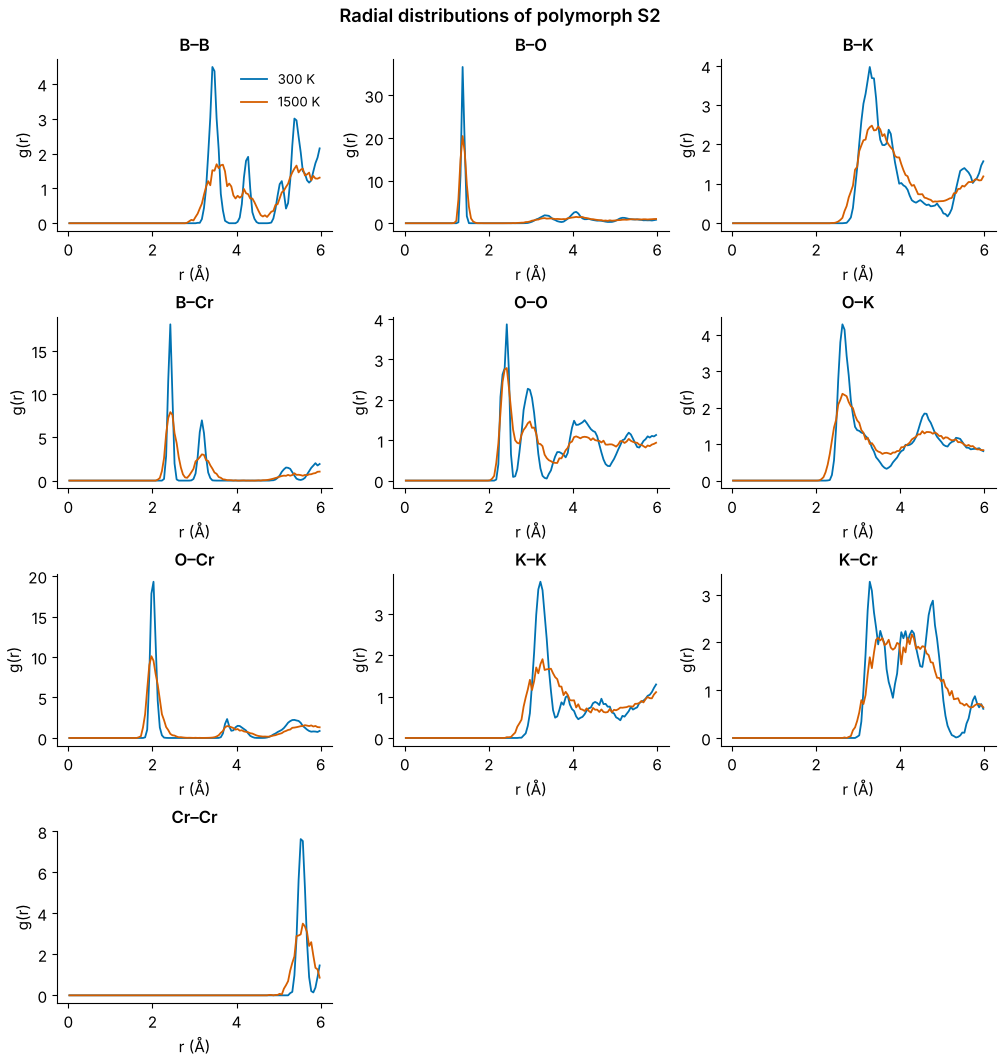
The radial distribution of each pair of elements in polymorph S2, at 300 and 1500 K.

The number of neighbours is the integral of 4πr²ρ g(r) out to the minimum after the first peak, on the finer steps. A peak under 0.8 doesn't count, and a pair is left out unless g(r), smoothed, then falls to under 1 and under 0.6 of the peak within the range gathered.

| T (K) | Pair | Peak (Å) | Height | Minimum (Å) | Of the second round the first | Of the first round the second |
| --- | --- | --- | --- | --- | --- | --- |
| 300 | B–B | 3.43 | 4.5 | 3.90 | 2.00 | 2.00 |
| 600 | B–B | 3.43 | 3.0 | 3.95 | 2.00 | 2.00 |
| 900 | B–B | 3.43 | 2.7 | 3.95 | 2.00 | 2.00 |
| 1200 | B–B | 3.53 | 2.4 | 4.00 | 2.01 | 2.01 |
| 1500 | B–B | 3.53 | 1.7 | 4.70 | 3.04 | 3.04 |
| 300 | B–O | 1.38 | 36.6 | 1.70 | 3.00 | 1.00 |
| 600 | B–O | 1.38 | 29.1 | 1.80 | 3.00 | 1.00 |
| 900 | B–O | 1.38 | 24.6 | 1.95 | 3.00 | 1.00 |
| 1200 | B–O | 1.38 | 23.0 | 1.90 | 3.00 | 1.00 |
| 1500 | B–O | 1.38 | 20.4 | 2.00 | 3.00 | 1.00 |
| 300 | B–K | 3.28 | 4.0 | 5.15 | 9.97 | 6.65 |
| 600 | B–K | 3.28 | 3.3 | 5.05 | 9.75 | 6.50 |
| 900 | B–K | 3.28 | 3.1 | 4.95 | 9.51 | 6.34 |
| 1200 | B–K | 3.33 | 2.9 | 4.95 | 9.41 | 6.27 |
| 1500 | B–K | 3.33 | 2.5 | 4.90 | 9.11 | 6.07 |
| 300 | B–Cr | 2.43 | 18.0 | 2.75 | 1.00 | 2.00 |
| 600 | B–Cr | 2.43 | 13.0 | 2.80 | 1.00 | 2.00 |
| 900 | B–Cr | 2.43 | 10.0 | 2.80 | 1.00 | 2.00 |
| 1200 | B–Cr | 2.43 | 9.5 | 2.80 | 1.00 | 2.01 |
| 1500 | B–Cr | 2.43 | 7.9 | 2.85 | 1.01 | 2.02 |
| 300 | O–O | 2.43 | 3.9 | 2.65 | 2.02 | 2.02 |
| 600 | O–O | 2.43 | 3.2 | 2.65 | 2.07 | 2.07 |
| 900 | O–O | 2.38 | 2.9 | 2.70 | 2.21 | 2.21 |
| 1200 | O–O | 2.38 | 2.9 | 2.70 | 2.26 | 2.26 |
| 300 | O–K | 2.62 | 4.3 | 3.70 | 4.00 | 8.00 |
| 600 | O–K | 2.62 | 3.5 | 3.70 | 3.95 | 7.90 |
| 900 | O–K | 2.62 | 3.0 | 3.75 | 4.00 | 7.99 |
| 1200 | O–K | 2.68 | 2.7 | 3.75 | 3.90 | 7.80 |
| 1500 | O–K | 2.62 | 2.4 | 3.75 | 3.77 | 7.53 |
| 300 | O–Cr | 2.02 | 19.3 | 2.50 | 1.00 | 6.00 |
| 600 | O–Cr | 2.02 | 14.6 | 2.95 | 1.00 | 6.00 |
| 900 | O–Cr | 2.02 | 12.3 | 2.85 | 1.00 | 6.00 |
| 1200 | O–Cr | 2.02 | 11.3 | 3.15 | 1.00 | 6.00 |
| 1500 | O–Cr | 1.98 | 10.1 | 3.20 | 1.00 | 6.00 |
| 300 | K–K | 3.23 | 3.8 | 4.20 | 4.84 | 4.84 |
| 600 | K–K | 3.18 | 2.8 | 4.20 | 4.84 | 4.84 |
| 900 | K–K | 3.28 | 2.4 | 4.35 | 5.23 | 5.23 |
| 1200 | K–K | 3.28 | 2.0 | 4.40 | 5.24 | 5.24 |
| 1500 | K–K | 3.28 | 1.9 | 4.80 | 6.34 | 6.34 |
| 1500 | K–Cr | 3.48 | 2.1 | 5.70 | 5.14 | 15.43 |
| 300 | Cr–Cr | 5.53 | 7.6 | 5.85 | 4.01 | 4.01 |

### Vibrational spectra

Each element's spectrum is the power of the Fourier transform of its velocities, in overlapping windows of 4 ps, with the frequencies corrected for the time step. For comparison the 864 harmonic modes of the same box were found at 0 K by finite displacements, up to 42.6 THz, and none is imaginary beyond 0.3i THz. The difference between the two is from expansion and anharmonic motion.

The spectrum of B in 1/THz, smoothed by a Gaussian of σ = 0.45 THz, up to 48.4 THz and without the empty rows:

| THz | Harmonic | 300 K | 600 K | 900 K | 1200 K | 1500 K |
| --- | --- | --- | --- | --- | --- | --- |
| 0.38 | 0.001 | 0.001 | 0.001 | 0.001 | 0.001 | 0.002 |
| 1.12 | 0.003 | 0.005 | 0.005 | 0.005 | 0.006 | 0.007 |
| 1.88 | 0.011 | 0.013 | 0.012 | 0.011 | 0.014 | 0.014 |
| 2.62 | 0.015 | 0.015 | 0.015 | 0.015 | 0.017 | 0.017 |
| 3.38 | 0.014 | 0.014 | 0.015 | 0.014 | 0.017 | 0.017 |
| 4.12 | 0.013 | 0.015 | 0.016 | 0.015 | 0.018 | 0.017 |
| 4.88 | 0.015 | 0.018 | 0.019 | 0.016 | 0.019 | 0.018 |
| 5.62 | 0.018 | 0.018 | 0.018 | 0.016 | 0.017 | 0.017 |
| 6.38 | 0.017 | 0.014 | 0.014 | 0.013 | 0.016 | 0.016 |
| 7.12 | 0.012 | 0.015 | 0.015 | 0.016 | 0.019 | 0.018 |
| 7.88 | 0.017 | 0.020 | 0.019 | 0.020 | 0.023 | 0.022 |
| 8.62 | 0.023 | 0.027 | 0.024 | 0.023 | 0.024 | 0.022 |
| 9.38 | 0.025 | 0.024 | 0.022 | 0.020 | 0.021 | 0.018 |
| 10.12 | 0.020 | 0.021 | 0.019 | 0.017 | 0.018 | 0.017 |
| 10.88 | 0.018 | 0.019 | 0.018 | 0.017 | 0.017 | 0.016 |
| 11.62 | 0.018 | 0.019 | 0.017 | 0.015 | 0.015 | 0.014 |
| 12.38 | 0.018 | 0.017 | 0.015 | 0.014 | 0.013 | 0.011 |
| 13.12 | 0.015 | 0.016 | 0.013 | 0.010 | 0.009 | 0.008 |
| 13.88 | 0.009 | 0.009 | 0.007 | 0.006 | 0.005 | 0.006 |
| 14.62 | 0.002 | 0.003 | 0.003 | 0.004 | 0.004 | 0.005 |
| 15.38 | 0.001 | 0.002 | 0.003 | 0.003 | 0.004 | 0.005 |
| 16.12 | 0.002 | 0.004 | 0.006 | 0.006 | 0.007 | 0.008 |
| 16.88 | 0.011 | 0.012 | 0.010 | 0.009 | 0.008 | 0.008 |
| 17.62 | 0.005 | 0.005 | 0.005 | 0.004 | 0.005 | 0.006 |
| 18.38 | 0.000 | 0.001 | 0.003 | 0.004 | 0.005 | 0.006 |
| 19.12 | 0.002 | 0.004 | 0.006 | 0.007 | 0.009 | 0.009 |
| 19.88 | 0.014 | 0.012 | 0.012 | 0.011 | 0.012 | 0.012 |
| 20.62 | 0.014 | 0.012 | 0.012 | 0.013 | 0.015 | 0.022 |
| 21.38 | 0.013 | 0.019 | 0.028 | 0.043 | 0.052 | 0.076 |
| 22.12 | 0.076 | 0.092 | 0.112 | 0.132 | 0.135 | 0.138 |
| 22.88 | 0.166 | 0.153 | 0.143 | 0.133 | 0.100 | 0.076 |
| 23.62 | 0.083 | 0.061 | 0.038 | 0.030 | 0.021 | 0.017 |
| 24.38 | 0.006 | 0.005 | 0.004 | 0.005 | 0.006 | 0.008 |
| 25.12 | 0.000 | 0.001 | 0.002 | 0.003 | 0.004 | 0.006 |
| 25.88 | 0.000 | 0.001 | 0.002 | 0.003 | 0.004 | 0.006 |
| 26.62 | 0.000 | 0.001 | 0.002 | 0.004 | 0.005 | 0.007 |
| 27.38 | 0.002 | 0.002 | 0.003 | 0.005 | 0.006 | 0.007 |
| 28.12 | 0.001 | 0.002 | 0.003 | 0.004 | 0.006 | 0.008 |
| 28.88 | 0.000 | 0.001 | 0.002 | 0.004 | 0.006 | 0.009 |
| 29.62 | 0.000 | 0.001 | 0.003 | 0.005 | 0.007 | 0.010 |
| 30.38 | 0.000 | 0.002 | 0.003 | 0.005 | 0.008 | 0.012 |
| 31.12 | 0.000 | 0.002 | 0.003 | 0.006 | 0.010 | 0.017 |
| 31.88 | 0.000 | 0.002 | 0.004 | 0.008 | 0.014 | 0.027 |
| 32.62 | 0.000 | 0.002 | 0.005 | 0.015 | 0.030 | 0.042 |
| 33.38 | 0.000 | 0.004 | 0.015 | 0.044 | 0.061 | 0.055 |
| 34.12 | 0.007 | 0.029 | 0.068 | 0.092 | 0.076 | 0.056 |
| 34.88 | 0.087 | 0.121 | 0.114 | 0.082 | 0.060 | 0.047 |
| 35.62 | 0.146 | 0.106 | 0.069 | 0.044 | 0.036 | 0.040 |
| 36.38 | 0.060 | 0.044 | 0.027 | 0.026 | 0.032 | 0.040 |
| 37.12 | 0.017 | 0.013 | 0.017 | 0.039 | 0.046 | 0.047 |
| 37.88 | 0.002 | 0.015 | 0.046 | 0.062 | 0.054 | 0.048 |
| 38.62 | 0.028 | 0.067 | 0.081 | 0.057 | 0.048 | 0.043 |
| 39.38 | 0.116 | 0.076 | 0.055 | 0.042 | 0.043 | 0.036 |
| 40.12 | 0.059 | 0.046 | 0.046 | 0.038 | 0.037 | 0.026 |
| 40.88 | 0.047 | 0.049 | 0.043 | 0.030 | 0.024 | 0.016 |
| 41.62 | 0.051 | 0.037 | 0.024 | 0.015 | 0.011 | 0.010 |
| 42.38 | 0.025 | 0.013 | 0.008 | 0.006 | 0.006 | 0.007 |
| 43.12 | 0.005 | 0.003 | 0.003 | 0.004 | 0.004 | 0.005 |
| 43.88 | 0.000 | 0.001 | 0.002 | 0.003 | 0.003 | 0.004 |
| 44.62 | 0.000 | 0.001 | 0.002 | 0.002 | 0.003 | 0.003 |
| 45.38 | 0.000 | 0.001 | 0.001 | 0.002 | 0.002 | 0.002 |
| 46.12 | 0.000 | 0.001 | 0.001 | 0.001 | 0.001 | 0.002 |
| 46.88 | 0.000 | 0.000 | 0.001 | 0.001 | 0.001 | 0.001 |
| 47.62 | 0.000 | 0.000 | 0.001 | 0.001 | 0.001 | 0.001 |
| 48.38 | 0.000 | 0.000 | 0.000 | 0.001 | 0.001 | 0.001 |

The spectrum of O in 1/THz, smoothed by a Gaussian of σ = 0.45 THz, up to 48.4 THz and without the empty rows:

| THz | Harmonic | 300 K | 600 K | 900 K | 1200 K | 1500 K |
| --- | --- | --- | --- | --- | --- | --- |
| 0.38 | 0.002 | 0.002 | 0.002 | 0.002 | 0.002 | 0.003 |
| 1.12 | 0.006 | 0.012 | 0.011 | 0.010 | 0.013 | 0.015 |
| 1.88 | 0.024 | 0.031 | 0.029 | 0.028 | 0.031 | 0.032 |
| 2.62 | 0.037 | 0.038 | 0.039 | 0.039 | 0.040 | 0.041 |
| 3.38 | 0.038 | 0.035 | 0.039 | 0.039 | 0.042 | 0.044 |
| 4.12 | 0.036 | 0.038 | 0.042 | 0.041 | 0.047 | 0.048 |
| 4.88 | 0.040 | 0.047 | 0.050 | 0.048 | 0.053 | 0.054 |
| 5.62 | 0.048 | 0.049 | 0.052 | 0.052 | 0.056 | 0.059 |
| 6.38 | 0.051 | 0.047 | 0.051 | 0.053 | 0.060 | 0.062 |
| 7.12 | 0.051 | 0.059 | 0.062 | 0.062 | 0.067 | 0.066 |
| 7.88 | 0.067 | 0.069 | 0.067 | 0.066 | 0.069 | 0.067 |
| 8.62 | 0.069 | 0.073 | 0.070 | 0.069 | 0.070 | 0.065 |
| 9.38 | 0.074 | 0.076 | 0.074 | 0.070 | 0.065 | 0.057 |
| 10.12 | 0.079 | 0.072 | 0.066 | 0.058 | 0.054 | 0.048 |
| 10.88 | 0.061 | 0.050 | 0.045 | 0.043 | 0.042 | 0.039 |
| 11.62 | 0.038 | 0.035 | 0.033 | 0.034 | 0.033 | 0.032 |
| 12.38 | 0.032 | 0.028 | 0.028 | 0.028 | 0.026 | 0.024 |
| 13.12 | 0.027 | 0.025 | 0.022 | 0.020 | 0.018 | 0.018 |
| 13.88 | 0.015 | 0.013 | 0.012 | 0.012 | 0.012 | 0.014 |
| 14.62 | 0.003 | 0.006 | 0.007 | 0.009 | 0.012 | 0.015 |
| 15.38 | 0.001 | 0.005 | 0.009 | 0.014 | 0.018 | 0.022 |
| 16.12 | 0.013 | 0.027 | 0.035 | 0.040 | 0.040 | 0.042 |
| 16.88 | 0.087 | 0.080 | 0.067 | 0.058 | 0.051 | 0.048 |
| 17.62 | 0.039 | 0.035 | 0.029 | 0.027 | 0.027 | 0.028 |
| 18.38 | 0.001 | 0.007 | 0.011 | 0.015 | 0.019 | 0.023 |
| 19.12 | 0.009 | 0.015 | 0.022 | 0.025 | 0.029 | 0.031 |
| 19.88 | 0.053 | 0.045 | 0.044 | 0.040 | 0.037 | 0.034 |
| 20.62 | 0.059 | 0.047 | 0.040 | 0.033 | 0.029 | 0.026 |
| 21.38 | 0.015 | 0.018 | 0.018 | 0.018 | 0.017 | 0.019 |
| 22.12 | 0.008 | 0.012 | 0.015 | 0.019 | 0.019 | 0.020 |
| 22.88 | 0.017 | 0.016 | 0.016 | 0.017 | 0.014 | 0.013 |
| 23.62 | 0.008 | 0.007 | 0.006 | 0.006 | 0.006 | 0.006 |
| 24.38 | 0.001 | 0.001 | 0.002 | 0.003 | 0.004 | 0.007 |
| 25.12 | 0.000 | 0.001 | 0.002 | 0.004 | 0.006 | 0.012 |
| 25.88 | 0.000 | 0.002 | 0.004 | 0.011 | 0.017 | 0.027 |
| 26.62 | 0.005 | 0.012 | 0.025 | 0.044 | 0.047 | 0.043 |
| 27.38 | 0.070 | 0.070 | 0.069 | 0.063 | 0.043 | 0.029 |
| 28.12 | 0.067 | 0.047 | 0.029 | 0.020 | 0.013 | 0.011 |
| 28.88 | 0.004 | 0.005 | 0.004 | 0.004 | 0.004 | 0.005 |
| 29.62 | 0.000 | 0.001 | 0.002 | 0.002 | 0.003 | 0.004 |
| 30.38 | 0.000 | 0.001 | 0.001 | 0.002 | 0.002 | 0.003 |
| 31.12 | 0.000 | 0.000 | 0.001 | 0.001 | 0.002 | 0.003 |
| 31.88 | 0.000 | 0.000 | 0.001 | 0.002 | 0.002 | 0.004 |
| 32.62 | 0.000 | 0.000 | 0.001 | 0.002 | 0.004 | 0.006 |
| 33.38 | 0.000 | 0.001 | 0.002 | 0.006 | 0.008 | 0.007 |
| 34.12 | 0.001 | 0.004 | 0.009 | 0.012 | 0.010 | 0.007 |
| 34.88 | 0.011 | 0.015 | 0.015 | 0.011 | 0.008 | 0.006 |
| 35.62 | 0.019 | 0.013 | 0.009 | 0.006 | 0.004 | 0.005 |
| 36.38 | 0.008 | 0.006 | 0.003 | 0.003 | 0.004 | 0.005 |
| 37.12 | 0.002 | 0.002 | 0.002 | 0.004 | 0.005 | 0.005 |
| 37.88 | 0.000 | 0.002 | 0.005 | 0.007 | 0.006 | 0.005 |
| 38.62 | 0.003 | 0.007 | 0.009 | 0.007 | 0.005 | 0.005 |
| 39.38 | 0.013 | 0.008 | 0.006 | 0.005 | 0.005 | 0.004 |
| 40.12 | 0.006 | 0.005 | 0.005 | 0.005 | 0.004 | 0.003 |
| 40.88 | 0.005 | 0.006 | 0.005 | 0.004 | 0.003 | 0.002 |
| 41.62 | 0.006 | 0.004 | 0.003 | 0.002 | 0.001 | 0.001 |
| 42.38 | 0.003 | 0.001 | 0.001 | 0.001 | 0.001 | 0.001 |
| 43.12 | 0.001 | 0.000 | 0.000 | 0.001 | 0.001 | 0.001 |
| 43.88 | 0.000 | 0.000 | 0.000 | 0.000 | 0.001 | 0.001 |

The spectrum of K in 1/THz, smoothed by a Gaussian of σ = 0.45 THz, up to 48.4 THz and without the empty rows:

| THz | Harmonic | 300 K | 600 K | 900 K | 1200 K | 1500 K |
| --- | --- | --- | --- | --- | --- | --- |
| 0.38 | 0.005 | 0.008 | 0.008 | 0.012 | 0.017 | 0.036 |
| 1.12 | 0.031 | 0.053 | 0.055 | 0.061 | 0.075 | 0.095 |
| 1.88 | 0.104 | 0.125 | 0.125 | 0.125 | 0.138 | 0.149 |
| 2.62 | 0.136 | 0.155 | 0.160 | 0.162 | 0.171 | 0.181 |
| 3.38 | 0.176 | 0.188 | 0.199 | 0.202 | 0.204 | 0.201 |
| 4.12 | 0.238 | 0.220 | 0.221 | 0.221 | 0.223 | 0.197 |
| 4.88 | 0.225 | 0.199 | 0.201 | 0.196 | 0.194 | 0.165 |
| 5.62 | 0.195 | 0.164 | 0.164 | 0.149 | 0.128 | 0.111 |
| 6.38 | 0.126 | 0.106 | 0.089 | 0.084 | 0.067 | 0.064 |
| 7.12 | 0.039 | 0.044 | 0.040 | 0.041 | 0.036 | 0.038 |
| 7.88 | 0.018 | 0.024 | 0.022 | 0.024 | 0.023 | 0.025 |
| 8.62 | 0.013 | 0.016 | 0.016 | 0.017 | 0.016 | 0.018 |
| 9.38 | 0.009 | 0.011 | 0.011 | 0.012 | 0.011 | 0.012 |
| 10.12 | 0.005 | 0.007 | 0.007 | 0.008 | 0.008 | 0.009 |
| 10.88 | 0.003 | 0.004 | 0.004 | 0.005 | 0.005 | 0.006 |
| 11.62 | 0.001 | 0.002 | 0.003 | 0.004 | 0.004 | 0.004 |
| 12.38 | 0.001 | 0.002 | 0.002 | 0.003 | 0.003 | 0.003 |
| 13.12 | 0.001 | 0.001 | 0.002 | 0.002 | 0.002 | 0.002 |
| 13.88 | 0.001 | 0.001 | 0.001 | 0.001 | 0.001 | 0.002 |
| 14.62 | 0.000 | 0.000 | 0.001 | 0.001 | 0.001 | 0.001 |
| 15.38 | 0.000 | 0.000 | 0.000 | 0.001 | 0.001 | 0.001 |
| 16.12 | 0.000 | 0.000 | 0.000 | 0.001 | 0.001 | 0.001 |
| 16.88 | 0.000 | 0.000 | 0.000 | 0.000 | 0.001 | 0.001 |

The spectrum of Cr in 1/THz, smoothed by a Gaussian of σ = 0.45 THz, up to 48.4 THz and without the empty rows:

| THz | Harmonic | 300 K | 600 K | 900 K | 1200 K | 1500 K |
| --- | --- | --- | --- | --- | --- | --- |
| 0.38 | 0.005 | 0.002 | 0.002 | 0.003 | 0.004 | 0.006 |
| 1.12 | 0.013 | 0.019 | 0.018 | 0.018 | 0.022 | 0.028 |
| 1.88 | 0.045 | 0.045 | 0.048 | 0.047 | 0.053 | 0.060 |
| 2.62 | 0.062 | 0.058 | 0.065 | 0.067 | 0.070 | 0.074 |
| 3.38 | 0.063 | 0.063 | 0.070 | 0.070 | 0.071 | 0.074 |
| 4.12 | 0.057 | 0.061 | 0.068 | 0.066 | 0.069 | 0.069 |
| 4.88 | 0.061 | 0.064 | 0.067 | 0.065 | 0.067 | 0.061 |
| 5.62 | 0.074 | 0.065 | 0.064 | 0.061 | 0.061 | 0.059 |
| 6.38 | 0.070 | 0.056 | 0.052 | 0.053 | 0.054 | 0.058 |
| 7.12 | 0.035 | 0.042 | 0.046 | 0.051 | 0.058 | 0.058 |
| 7.88 | 0.038 | 0.049 | 0.053 | 0.056 | 0.061 | 0.061 |
| 8.62 | 0.046 | 0.058 | 0.057 | 0.056 | 0.059 | 0.070 |
| 9.38 | 0.044 | 0.047 | 0.050 | 0.053 | 0.061 | 0.076 |
| 10.12 | 0.031 | 0.043 | 0.054 | 0.068 | 0.083 | 0.091 |
| 10.88 | 0.043 | 0.083 | 0.094 | 0.108 | 0.115 | 0.106 |
| 11.62 | 0.123 | 0.137 | 0.128 | 0.134 | 0.126 | 0.107 |
| 12.38 | 0.173 | 0.147 | 0.143 | 0.138 | 0.112 | 0.090 |
| 13.12 | 0.175 | 0.147 | 0.121 | 0.093 | 0.067 | 0.058 |
| 13.88 | 0.106 | 0.073 | 0.053 | 0.042 | 0.033 | 0.032 |
| 14.62 | 0.022 | 0.024 | 0.020 | 0.020 | 0.018 | 0.019 |
| 15.38 | 0.006 | 0.008 | 0.008 | 0.009 | 0.010 | 0.011 |
| 16.12 | 0.001 | 0.004 | 0.006 | 0.007 | 0.007 | 0.008 |
| 16.88 | 0.009 | 0.008 | 0.007 | 0.007 | 0.007 | 0.007 |
| 17.62 | 0.004 | 0.004 | 0.004 | 0.004 | 0.005 | 0.005 |
| 18.38 | 0.000 | 0.001 | 0.002 | 0.003 | 0.003 | 0.004 |
| 19.12 | 0.001 | 0.002 | 0.003 | 0.003 | 0.004 | 0.004 |
| 19.88 | 0.005 | 0.004 | 0.004 | 0.004 | 0.004 | 0.004 |
| 20.62 | 0.004 | 0.004 | 0.004 | 0.004 | 0.004 | 0.004 |
| 21.38 | 0.001 | 0.002 | 0.002 | 0.003 | 0.003 | 0.003 |
| 22.12 | 0.001 | 0.002 | 0.002 | 0.003 | 0.003 | 0.003 |
| 22.88 | 0.002 | 0.002 | 0.002 | 0.002 | 0.002 | 0.002 |
| 23.62 | 0.001 | 0.001 | 0.001 | 0.001 | 0.001 | 0.002 |
| 24.38 | 0.000 | 0.000 | 0.001 | 0.001 | 0.001 | 0.001 |
| 25.12 | 0.000 | 0.000 | 0.000 | 0.001 | 0.001 | 0.001 |
| 25.88 | 0.000 | 0.000 | 0.000 | 0.001 | 0.001 | 0.001 |
| 26.62 | 0.000 | 0.000 | 0.001 | 0.001 | 0.001 | 0.002 |
| 27.38 | 0.001 | 0.001 | 0.002 | 0.002 | 0.001 | 0.001 |
| 28.12 | 0.001 | 0.001 | 0.001 | 0.001 | 0.001 | 0.001 |
| 28.88 | 0.000 | 0.000 | 0.000 | 0.000 | 0.001 | 0.001 |
| 29.62 | 0.000 | 0.000 | 0.000 | 0.000 | 0.000 | 0.001 |
| 30.38 | 0.000 | 0.000 | 0.000 | 0.000 | 0.000 | 0.001 |
| 31.12 | 0.000 | 0.000 | 0.000 | 0.000 | 0.000 | 0.001 |
| 31.88 | 0.000 | 0.000 | 0.000 | 0.000 | 0.000 | 0.001 |
| 32.62 | 0.000 | 0.000 | 0.000 | 0.000 | 0.001 | 0.001 |
| 33.38 | 0.000 | 0.000 | 0.000 | 0.001 | 0.001 | 0.001 |
| 34.12 | 0.000 | 0.000 | 0.001 | 0.001 | 0.001 | 0.001 |
| 34.88 | 0.001 | 0.001 | 0.001 | 0.001 | 0.001 | 0.001 |
| 35.62 | 0.002 | 0.001 | 0.001 | 0.001 | 0.001 | 0.001 |
| 36.38 | 0.001 | 0.001 | 0.000 | 0.000 | 0.000 | 0.001 |
| 37.12 | 0.000 | 0.000 | 0.000 | 0.001 | 0.001 | 0.001 |
| 37.88 | 0.000 | 0.000 | 0.001 | 0.001 | 0.001 | 0.001 |
| 38.62 | 0.000 | 0.001 | 0.001 | 0.001 | 0.000 | 0.000 |
| 39.38 | 0.001 | 0.001 | 0.001 | 0.000 | 0.000 | 0.000 |
| 40.12 | 0.001 | 0.000 | 0.000 | 0.000 | 0.000 | 0.000 |

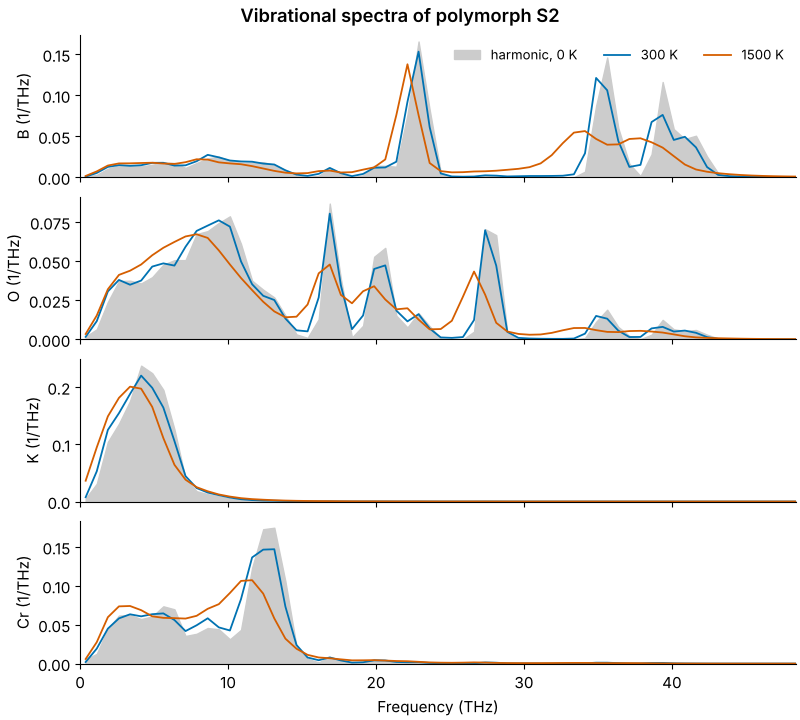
Each element's vibrational spectrum in polymorph S2, from its velocities at 300 and 1500 K, over the harmonic spectrum of the same box at 0 K (grey). Each curve has an area of 1.

Each element's mean frequency is the first moment of its spectrum before smoothing, from 0.2 THz to a quarter above the highest harmonic mode. Broad tails count in it, so it can rise while the peaks fall. The table has it in THz, with the error from the scatter between parts of the run, and its change from the harmonic one.

| Element | Harmonic | 300 K | 600 K | 900 K | 1200 K | 1500 K |
| --- | --- | --- | --- | --- | --- | --- |
| B | 26.91 | 26.36 ± 0.14 (−2.0%) | 26.40 ± 0.17 (−1.9%) | 26.21 ± 0.30 (−2.6%) | 25.64 ± 0.21 (−4.7%) | 25.35 ± 0.21 (−5.8%) |
| O | 14.44 | 14.10 ± 0.08 (−2.3%) | 14.01 ± 0.04 (−2.9%) | 14.24 ± 0.17 (−1.3%) | 13.70 ± 0.10 (−5.1%) | 13.65 ± 0.09 (−5.5%) |
| K | 4.46 | 4.35 ± 0.03 (−2.4%) | 4.31 ± 0.02 (−3.3%) | 4.30 ± 0.02 (−3.5%) | 4.15 ± 0.01 (−6.9%) | 4.04 ± 0.04 (−9.4%) |
| Cr | 9.44 | 9.38 ± 0.06 (−0.7%) | 9.17 ± 0.07 (−2.9%) | 9.15 ± 0.07 (−3.1%) | 8.86 ± 0.09 (−6.2%) | 8.71 ± 0.04 (−7.8%) |

In the heating the potential warned, for 1% of the configurations, that two atoms were unusually close.

In the runs beside the melt the potential warned, for 2% of the configurations, that two atoms were unusually close.

## Core-level photoemission of K3CrB2O6, polymorph S2

A core electron's binding energy is the cost of taking it out, and has two parts. The first is the depth of its level in the ground state, which follows the electrostatic potential at the atom. The second is the energy that the other electrons gain as they screen the hole. The second's change between crystals can outweigh the first's, so both are calculated. What the hole adds to the depth is E(hole) − E(ground) + the level in that supercell + the images' correction, or in a metal less the Fermi level in place of that correction. Softer PAW files move the zero of all levels, so a supercell's level differs from that in the crystal's own cell.

The depths come from the crystal's own cell, in r²SCAN+U at a cutoff of 500 eV, on the structure that r²SCAN+rVV10 relaxed. They are repeated in LAK, a meta-GGA of another design, for an error bar. A level includes exchange and correlation, and feels the potential over its own shell, so its shifts differ from shell to shell, and from those of the electrostatic potential at the core. The holes are made one at a time in supercells, in the same functional at 450 eV with the atoms held, and with softer PAW files for the atoms that only screen. They are made on sites that are picked to differ in depth and in neighbours, and each other site takes the screening of the one that is most like it in both.

Every energy with a hole holds a constant of that atom's PAW file, so the sums below aren't binding energies, and only their differences between crystals or sites have meaning. Each crystal's energies are counted from its own valence top, or from its Fermi level if it has no gap. A spectrometer counts from the Fermi level, whose place in a gap depends on the sample, so a measurement would shift all of one insulator's lines together, and their spacings are the safer test. Spin–orbit partners, multiplets and satellites aren't calculated.

Polymorph S2 has the space group Cc and 24 atoms in its cell.

Spins in S2 are parallel (ferromagnetic), as relaxed, which need not be the lowest order; in KCrO2 are parallel (ferromagnetic), as relaxed, which need not be the lowest order. U − J is 2.2 eV on Cr (set by HSE06's moment), in r²SCAN and LAK alike. The orbitals' filling isn't controlled, so a shell that can be filled in several ways need not be in the lowest, or in the same one in every run.

For reference, KBO2 and KCrO2 are relaxed in the same way and put through the same calculation. They made up the lowest mixture of competing phases at 0 K in the learned potential of the structure search. DFT may favour another mixture, so a sample that split could hold other phases, with other spectra.

### K3CrB2O6, polymorph S2

Within 0.02 Å its space group is Cc, and its cell of 24 atoms has these vectors in Å, which fix x, y and z: a₁ = (6.0066, 0.0000, 0.0035); a₂ = (-2.9354, 0.0000, 6.1421); a₃ = (3.0033, -8.7046, 0.0018). Each atom's number in VASP's tables for this cell (a supercell has its own), its site and its fractional coordinates are:

```
  1 B1    0.90609 0.96575 0.02144
  2 B1    0.92753 0.46575 0.97856
  3 B2    0.28676 0.43389 0.50200
  4 B2    0.78876 0.93389 0.49800
  5 O1    0.17167 0.50408 0.87639
  6 O2    0.77476 0.00839 0.64443
  7 O2    0.41919 0.50839 0.35557
  8 O1    0.04806 0.00408 0.12361
  9 O3    0.07353 0.47080 0.59343
 10 O4    0.73214 0.32345 0.91722
 11 O3    0.66695 0.97080 0.40657
 12 O4    0.64936 0.82345 0.08278
 13 O5    0.33719 0.29695 0.57314
 14 O6    0.01542 0.04719 0.87642
 15 O5    0.91033 0.79695 0.42686
 16 O6    0.89184 0.54719 0.12358
 17 K1    0.33177 0.42005 0.08491
 18 K2    0.23486 0.89543 0.61546
 19 K3    0.65875 0.56450 0.73412
 20 K1    0.41668 0.92005 0.91509
 21 K2    0.85032 0.39543 0.38454
 22 K3    0.39287 0.06450 0.26588
 23 Cr1   0.75510 0.76033 0.25317
 24 Cr1   0.00827 0.26033 0.74683
```

| Site | Atoms in the cell | Neighbours (within 1.2 times either atom's nearest, as they are or scaled by covalent radii, with no atom but hydrogen between; a cation among anions lists only those) |
| --- | --- | --- |
| B1 | 2 | 3 O at 1.36–1.39 Å |
| B2 | 2 | 3 O at 1.36–1.39 Å |
| O1 | 2 | 1 B at 1.39 Å; 1 Cr at 1.99 Å; 3 K at 2.60–2.66 Å |
| O2 | 2 | 1 B at 1.36 Å; 1 Cr at 2.03 Å; 2 K at 2.65–2.97 Å |
| O3 | 2 | 1 B at 1.39 Å; 1 Cr at 1.98 Å; 3 K at 2.56–2.71 Å |
| O4 | 2 | 1 B at 1.39 Å; 1 Cr at 2.03 Å; 3 K at 2.58–2.76 Å |
| O5 | 2 | 1 B at 1.39 Å; 1 Cr at 2.04 Å; 4 K at 2.59–3.03 Å |
| O6 | 2 | 1 B at 1.36 Å; 1 Cr at 2.03 Å; 1 K at 2.64 Å; 1 K at 3.02 Å |
| K1 | 2 | 6 O at 2.58–3.02 Å |
| K2 | 2 | 5 O at 2.56–2.83 Å |
| K3 | 2 | 6 O at 2.66–3.03 Å |
| Cr1 | 2 | 6 O at 1.98–2.04 Å |

The ground state in r²SCAN+U, on a 5×4×3 mesh, where the highest filled level is at 2.9941 and the lowest empty one at 7.3296 eV. Its core levels, by atom, are:

```
       N       E                     dE             d eps       ncg     rms          rms(c)
DAV:  19    -0.240394674471E+03    0.36309E-05   -0.10726E-05 11800   0.392E-02
   1 F= -.24039467E+03 E0= -.24039467E+03  d E =-.701100E-28  mag=     6.0002

the core state eigenenergies are
   1-  1s   -176.6162
   2-  1s   -176.6153
   3-  1s   -176.6062
   4-  1s   -176.6061
   5-  1s   -514.0687
   6-  1s   -514.0769
   7-  1s   -514.0769
   8-  1s   -514.0687
   9-  1s   -514.0626
  10-  1s   -514.1622
  11-  1s   -514.0626
  12-  1s   -514.1622
  13-  1s   -514.1729
  14-  1s   -514.0527
  15-  1s   -514.1729
  16-  1s   -514.0527
  17-  1s  -3550.2312  2s   -354.7642  2p   -281.7152
  18-  1s  -3550.3193  2s   -354.8486  2p   -281.7999
  19-  1s  -3550.9407  2s   -355.4515  2p   -282.4048
  20-  1s  -3550.2312  2s   -354.7642  2p   -281.7152
  21-  1s  -3550.3193  2s   -354.8486  2p   -281.7999
  22-  1s  -3550.9407  2s   -355.4515  2p   -282.4048
  23-  1s  -5923.9652  2s   -676.8423  2p   -571.1190
  24-  1s  -5923.9651  2s   -676.8423  2p   -571.1190
```

The ground state in LAK+U, on a 5×4×3 mesh, where the highest filled level is at 2.9131 and the lowest empty one at 7.5489 eV. Its core levels, by atom, are:

```
       N       E                     dE             d eps       ncg     rms          rms(c)
DAV:  21    -0.146782666620E+03   -0.13682E-05   -0.34378E-06 10896   0.301E-02
   1 F= -.14678267E+03 E0= -.14678267E+03  d E =-.579601E-77  mag=     6.0000

the core state eigenenergies are
   1-  1s   -176.4028
   2-  1s   -176.4027
   3-  1s   -176.3890
   4-  1s   -176.3890
   5-  1s   -514.6929
   6-  1s   -514.7258
   7-  1s   -514.7245
   8-  1s   -514.6909
   9-  1s   -514.6857
  10-  1s   -514.8078
  11-  1s   -514.6865
  12-  1s   -514.8081
  13-  1s   -514.8129
  14-  1s   -514.7032
  15-  1s   -514.8129
  16-  1s   -514.7015
  17-  1s  -3556.2443  2s   -357.7328  2p   -284.7262
  18-  1s  -3556.3376  2s   -357.8219  2p   -284.8157
  19-  1s  -3556.9712  2s   -358.4365  2p   -285.4322
  20-  1s  -3556.2444  2s   -357.7328  2p   -284.7263
  21-  1s  -3556.3376  2s   -357.8219  2p   -284.8157
  22-  1s  -3556.9712  2s   -358.4365  2p   -285.4322
  23-  1s  -5933.1816  2s   -681.1573  2p   -575.9007
  24-  1s  -5933.1817  2s   -681.1574  2p   -575.9008
```

A level's depth is the highest filled level less its own energy:

| Site | Shell | Depth in r²SCAN (eV) | Depth in LAK (eV) |
| --- | --- | --- | --- |
| B1 | 1s | 179.610 | 179.316 |
| B2 | 1s | 179.600 | 179.302 |
| O1 | 1s | 517.063 | 517.605 |
| O2 | 1s | 517.071 | 517.638 |
| O3 | 1s | 517.057 | 517.599 |
| O4 | 1s | 517.156 | 517.721 |
| O5 | 1s | 517.167 | 517.726 |
| O6 | 1s | 517.047 | 517.615 |
| K1 | 2p | 284.709 | 287.639 |
| K2 | 2p | 284.794 | 287.729 |
| K3 | 2p | 285.399 | 288.345 |
| Cr1 | 2p | 574.113 | 578.814 |

Its holes are made in a supercell of 72 atoms, in which a hole's images lie at least 10.7 Å away. The electron leaves the cell, whose charge a uniform background cancels.

The charge's images are screened by the electrons' permittivity, which r²SCAN gives, for independent particles and at zero frequency, as:

```
  frequency dependent      REAL DIELECTRIC FUNCTION (independent particle, no local field effects) density-density
     E(ev)        X           Y           Z
  ------------------------------------------------
    0.000000    2.825759    3.169066    2.864551
```

Only the diagonal is shown and used.

With it, Ewald's sum for a point charge in this supercell gives 0.713 eV, which the images have taken off the hole's energy and is added back.

A hole in B1's 1s shell, on a 2×2×2 mesh, with a net moment of 18 μB before it. The net moment is held, since making a hole flips no spin. The settings with the hole are below, and then the last cycles without it and with it.

```
ENCUT = 450
LREAL = Auto
NBANDS = 251
ISMEAR = 0
SIGMA = 0.03
ISPIN = 2
LDAU = True
LDAUL = -1 -1 -1 -1 2
LDAUU = 0.0 0.0 0.0 0.0 2.2
METAGGA = R2SCAN
ICORELEVEL = 2
CLNT = 1
CLN = 1
CLL = 0
CLZ = 1
NELECT = 462.0
NUPDOWN = 18

       N       E                     dE             d eps       ncg     rms          rms(c)
DAV:  16    -0.673810870059E+03   -0.40099E-03   -0.16728E-03 11040   0.337E-01    0.631E-02
DAV:  17    -0.673810840450E+03    0.29610E-04   -0.35709E-04  7170   0.162E-01
   1 F= -.67381084E+03 E0= -.67381084E+03  d E =-.357629E-40  mag=    18.0011
the core state eigenenergies are
   1-  1s   -180.1084

       N       E                     dE             d eps       ncg     rms          rms(c)
DAV:  12    -0.693244060018E+03    0.23287E-04   -0.10753E-03 10605   0.131E-01    0.501E-02
DAV:  13    -0.693244038761E+03    0.21258E-04   -0.10207E-04  5895   0.788E-02
   1 F= -.69324404E+03 E0= -.69324404E+03  d E =-.901853E-13  mag=    18.0000
```

VASP's list of core levels for the supercell without the hole has it at -180.1084 eV. So the hole adds (-693.244) − (-673.811) + (-180.108) + 0.713 = -198.828 eV to the level's depth.

A hole in B2's 1s shell, on a 2×2×2 mesh, with a net moment of 18 μB before it. The net moment is held, since making a hole flips no spin. The settings with the hole are below, and then the last cycles without it and with it.

```
ENCUT = 450
LREAL = Auto
NBANDS = 251
ISMEAR = 0
SIGMA = 0.03
ISPIN = 2
LDAU = True
LDAUL = -1 -1 -1 -1 2
LDAUU = 0.0 0.0 0.0 0.0 2.2
METAGGA = R2SCAN
ICORELEVEL = 2
CLNT = 1
CLN = 1
CLL = 0
CLZ = 1
NELECT = 462.0
NUPDOWN = 18

       N       E                     dE             d eps       ncg     rms          rms(c)
DAV:  16    -0.673810853566E+03   -0.38483E-03   -0.16887E-03 11055   0.335E-01    0.634E-02
DAV:  17    -0.673810824873E+03    0.28694E-04   -0.32355E-04  6810   0.151E-01
   1 F= -.67381082E+03 E0= -.67381082E+03  d E =-.179149E-28  mag=    18.0012
the core state eigenenergies are
   1-  1s   -180.0975

       N       E                     dE             d eps       ncg     rms          rms(c)
DAV:  11    -0.693246757555E+03    0.19287E-03   -0.84557E-04 11100   0.150E-01    0.578E-02
DAV:  12    -0.693246699018E+03    0.58537E-04   -0.23074E-04  7260   0.925E-02
   1 F= -.69324670E+03 E0= -.69324670E+03  d E =-.555727E-50  mag=    18.0000
```

VASP's list of core levels for the supercell without the hole has it at -180.0975 eV. So the hole adds (-693.247) − (-673.811) + (-180.097) + 0.713 = -198.820 eV to the level's depth.

A hole in O1's 1s shell, on a 2×2×2 mesh, with a net moment of 18 μB before it. The net moment is held, since making a hole flips no spin. The settings with the hole are below, and then the last cycles without it and with it.

```
ENCUT = 450
LREAL = Auto
NBANDS = 251
ISMEAR = 0
SIGMA = 0.03
ISPIN = 2
LDAU = True
LDAUL = -1 -1 -1 -1 2
LDAUU = 0.0 0.0 0.0 0.0 2.2
METAGGA = R2SCAN
ICORELEVEL = 2
CLNT = 2
CLN = 1
CLL = 0
CLZ = 1
NELECT = 462.0
NUPDOWN = 18

       N       E                     dE             d eps       ncg     rms          rms(c)
DAV:  16    -0.673832529635E+03   -0.41603E-03   -0.16694E-03 11415   0.323E-01    0.618E-02
DAV:  17    -0.673832513800E+03    0.15834E-04   -0.33576E-04  6960   0.149E-01
   1 F= -.67383251E+03 E0= -.67383251E+03  d E =-.908325E-51  mag=    18.0010
the core state eigenenergies are
  13-  1s   -517.6164

       N       E                     dE             d eps       ncg     rms          rms(c)
DAV:  12    -0.801067409584E+03   -0.11522E-03   -0.16262E-03 11685   0.129E-01    0.579E-02
DAV:  13    -0.801067400841E+03    0.87436E-05   -0.30784E-04  8970   0.109E-01
   1 F= -.80106740E+03 E0= -.80106740E+03  d E =-.913538E-52  mag=    18.0000
```

VASP's list of core levels for the supercell without the hole has it at -517.6164 eV. So the hole adds (-801.067) − (-673.833) + (-517.616) + 0.713 = -644.138 eV to the level's depth.

A hole in O6's 1s shell, on a 2×2×2 mesh, with a net moment of 18 μB before it. The net moment is held, since making a hole flips no spin. The settings with the hole are below, and then the last cycles without it and with it.

```
ENCUT = 450
LREAL = Auto
NBANDS = 251
ISMEAR = 0
SIGMA = 0.03
ISPIN = 2
LDAU = True
LDAUL = -1 -1 -1 -1 2
LDAUU = 0.0 0.0 0.0 0.0 2.2
METAGGA = R2SCAN
ICORELEVEL = 2
CLNT = 2
CLN = 1
CLL = 0
CLZ = 1
NELECT = 462.0
NUPDOWN = 18

       N       E                     dE             d eps       ncg     rms          rms(c)
DAV:  16    -0.673828597660E+03   -0.39458E-03   -0.16914E-03 11850   0.299E-01    0.628E-02
DAV:  17    -0.673828573464E+03    0.24197E-04   -0.30743E-04  6600   0.139E-01
   1 F= -.67382857E+03 E0= -.67382857E+03  d E =-.498661E-46  mag=    18.0012
the core state eigenenergies are
  13-  1s   -517.6232

       N       E                     dE             d eps       ncg     rms          rms(c)
DAV:  12    -0.801012650665E+03   -0.93352E-04   -0.18637E-03 13455   0.170E-01    0.679E-02
DAV:  13    -0.801012610954E+03    0.39710E-04   -0.34333E-04  9930   0.804E-02
   1 F= -.80101261E+03 E0= -.80101261E+03  d E =-.301917E-19  mag=    18.0000
```

VASP's list of core levels for the supercell without the hole has it at -517.6232 eV. So the hole adds (-801.013) − (-673.829) + (-517.623) + 0.713 = -644.094 eV to the level's depth.

A hole in K2's 2p shell, on a 2×2×2 mesh, with a net moment of 18 μB before it. The net moment is held, since making a hole flips no spin. The settings with the hole are below, and then the last cycles without it and with it.

```
ENCUT = 450
LREAL = Auto
NBANDS = 252
ISMEAR = 0
SIGMA = 0.03
ISPIN = 2
LDAU = True
LDAUL = -1 -1 -1 -1 2
LDAUU = 0.0 0.0 0.0 0.0 2.2
NELECT = 464.0
METAGGA = R2SCAN
ICORELEVEL = 2
CLNT = 3
CLN = 2
CLL = 1
CLZ = 1
NUPDOWN = 18

       N       E                     dE             d eps       ncg     rms          rms(c)
DAV:  18    -0.676419251549E+03   -0.88846E-04   -0.11326E-03  8192   0.153E-01    0.348E-02
DAV:  19    -0.676419286228E+03   -0.34679E-04   -0.25210E-04  5760   0.113E-01
   1 F= -.67641929E+03 E0= -.67641929E+03  d E =-.119393E-73  mag=    18.0001
the core state eigenenergies are
  49-  1s  -3553.5835  2s   -358.1216  2p   -285.0720

       N       E                     dE             d eps       ncg     rms          rms(c)
DAV:  15    -0.814623034272E+03    0.39110E-04   -0.38838E-03 12000   0.218E-01    0.241E-01
DAV:  16    -0.814623010706E+03    0.23566E-04   -0.42905E-04  7952   0.152E-01
   1 F= -.81462301E+03 E0= -.81462301E+03  d E =-.385933E-36  mag=    18.0000
```

VASP's list of core levels for the supercell without the hole has it at -285.0720 eV. So the hole adds (-814.623) − (-676.419) + (-285.072) + 0.713 = -422.562 eV to the level's depth.

A hole in K3's 2p shell, on a 2×2×2 mesh, with a net moment of 18 μB before it. The net moment is held, since making a hole flips no spin. The settings with the hole are below, and then the last cycles without it and with it.

```
ENCUT = 450
LREAL = Auto
NBANDS = 252
ISMEAR = 0
SIGMA = 0.03
ISPIN = 2
LDAU = True
LDAUL = -1 -1 -1 -1 2
LDAUU = 0.0 0.0 0.0 0.0 2.2
NELECT = 464.0
METAGGA = R2SCAN
ICORELEVEL = 2
CLNT = 3
CLN = 2
CLL = 1
CLZ = 1
NUPDOWN = 18

       N       E                     dE             d eps       ncg     rms          rms(c)
DAV:  18    -0.676374182027E+03   -0.43834E-04   -0.12488E-03  8344   0.169E-01    0.349E-02
DAV:  19    -0.676374217774E+03   -0.35747E-04   -0.29283E-04  5760   0.120E-01
   1 F= -.67637422E+03 E0= -.67637422E+03  d E =-.629271E-15  mag=    17.9998
the core state eigenenergies are
  49-  1s  -3554.2073  2s   -358.7274  2p   -285.6797

       N       E                     dE             d eps       ncg     rms          rms(c)
DAV:  18    -0.813893089225E+03    0.79276E-05   -0.83764E-04 10336   0.188E-01    0.265E-01
DAV:  19    -0.813893113726E+03   -0.24501E-04   -0.33559E-04  6840   0.206E-01
   1 F= -.81389311E+03 E0= -.81389311E+03  d E =-.256971E-27  mag=    18.0000
```

VASP's list of core levels for the supercell without the hole has it at -285.6797 eV. So the hole adds (-813.893) − (-676.374) + (-285.680) + 0.713 = -422.485 eV to the level's depth.

A hole in Cr1's 2p shell, on a 2×2×2 mesh, with a net moment of 18 μB before it. The atom's own moment goes from 2.49 to 3.25 μB. The net moment is held, since making a hole flips no spin. The hole pulls an empty level down to the valence top or below it, and the gap, which is negative if an empty level of one spin lies under a filled one of the other, goes from 4.35 to 0.23 eV. Electrons flow into that level, and the charge may spread. The settings with the hole are below, and then the last cycles without it and with it.

```
ENCUT = 450
LREAL = Auto
NBANDS = 251
ISMEAR = 0
SIGMA = 0.1
ISPIN = 2
LDAU = True
LDAUL = -1 -1 -1 2 2
LDAUU = 0.0 0.0 0.0 2.2 2.2
METAGGA = R2SCAN
ICORELEVEL = 2
CLNT = 4
CLN = 2
CLL = 1
CLZ = 1
NELECT = 462.0
NUPDOWN = 18

       N       E                     dE             d eps       ncg     rms          rms(c)
DAV:  16    -0.673824401202E+03   -0.74836E-03   -0.16232E-03 11576   0.256E-01    0.667E-02
DAV:  17    -0.673824387844E+03    0.13358E-04   -0.30585E-04  6112   0.140E-01
   1 F= -.67382439E+03 E0= -.67382439E+03  d E =-.204793E-21  mag=    18.0009
the core state eigenenergies are
  67-  1s  -5927.3540  2s   -680.2566  2p   -574.5298

       N       E                     dE             d eps       ncg     rms          rms(c)
DAV:  19    -0.100954831355E+04    0.37356E-03   -0.40094E-03 11968   0.411E-01    0.132E-01
DAV:  20    -0.100954837315E+04   -0.59604E-04   -0.50668E-04  8304   0.171E-01
   1 F= -.10095484E+04 E0= -.10095408E+04  d E =-.150849E-01  mag=    18.0000
```

VASP's list of core levels for the supercell without the hole has it at -574.5298 eV. So the hole adds (-1009.541) − (-673.824) + (-574.530) + 0.713 = -909.533 eV to the level's depth.

| Site | Depth (eV) | Hole taken from | What it adds (eV) | Sum (eV) |
| --- | --- | --- | --- | --- |
| B1 | 179.610 | B1 | -198.828 | -19.218 |
| B2 | 179.600 | B2 | -198.820 | -19.220 |
| O1 | 517.063 | O1 | -644.138 | -127.075 |
| O2 | 517.071 | O6 | -644.094 | -127.023 |
| O3 | 517.057 | O1 | -644.138 | -127.081 |
| O4 | 517.156 | O1 | -644.138 | -126.982 |
| O5 | 517.167 | O1 | -644.138 | -126.971 |
| O6 | 517.047 | O6 | -644.094 | -127.047 |
| K1 | 284.709 | K2 | -422.562 | -137.853 |
| K2 | 284.794 | K2 | -422.562 | -137.768 |
| K3 | 285.399 | K3 | -422.485 | -137.086 |
| Cr1 | 574.113 | Cr1 | -909.533 | -335.420 |

### KBO2, a competing phase

Within 0.02 Å its space group is R-3c, and its cell of 24 atoms has these vectors in Å, which fix x, y and z: a₁ = (0.0000, 0.0000, 7.0854); a₂ = (0.0000, -7.3371, 2.3618); a₃ = (6.3541, 3.6686, 2.3618). Each atom's number in VASP's tables for this cell (a supercell has its own), its site and its fractional coordinates are:

```
  1 B1    0.13640 0.22721 0.11360
  2 B1    0.86360 0.77279 0.88640
  3 B1    0.75000 0.11360 0.88640
  4 B1    0.63640 0.11360 0.22721
  5 B1    0.25000 0.88640 0.11360
  6 B1    0.36360 0.88640 0.77279
  7 O1    0.14130 0.10870 0.21740
  8 O1    0.25000 0.10870 0.89130
  9 O1    0.64130 0.21740 0.10870
 10 O1    0.35870 0.78260 0.89130
 11 O1    0.85870 0.89130 0.78260
 12 O1    0.75000 0.89130 0.10870
 13 O2    0.46681 0.78319 0.56637
 14 O2    0.25000 0.78319 0.21681
 15 O2    0.03319 0.43363 0.21681
 16 O2    0.53319 0.21681 0.43363
 17 O2    0.75000 0.21681 0.78319
 18 O2    0.96681 0.56637 0.78319
 19 K1    0.18907 0.12187 0.56093
 20 K1    0.75000 0.43907 0.56093
 21 K1    0.31093 0.43907 0.87813
 22 K1    0.81093 0.87813 0.43907
 23 K1    0.25000 0.56093 0.43907
 24 K1    0.68907 0.56093 0.12187
```

| Site | Atoms in the cell | Neighbours (within 1.2 times either atom's nearest, as they are or scaled by covalent radii, with no atom but hydrogen between; a cation among anions lists only those) |
| --- | --- | --- |
| B1 | 6 | 3 O at 1.31–1.41 Å |
| O1 | 6 | 2 B at 1.41 Å; 2 K at 2.74 Å |
| O2 | 6 | 1 B at 1.31 Å; 5 K at 2.75–2.82 Å |
| K1 | 6 | 7 O at 2.74–2.82 Å |

The ground state in r²SCAN, on a 4×4×4 mesh, where the highest filled level is at 1.5240 and the lowest empty one at 6.4569 eV. Its core levels, by atom, are:

```
       N       E                     dE             d eps       ncg     rms          rms(c)
DAV:  10    -0.226251297454E+03   -0.22679E-05   -0.32948E-06  1816   0.135E-02
   1 F= -.22625130E+03 E0= -.22625130E+03  d E =-.261996E-19

the core state eigenenergies are
   1-  1s   -178.0359
   2-  1s   -178.0359
   3-  1s   -178.0366
   4-  1s   -178.0359
   5-  1s   -178.0366
   6-  1s   -178.0359
   7-  1s   -516.2871
   8-  1s   -516.2871
   9-  1s   -516.2871
  10-  1s   -516.2871
  11-  1s   -516.2871
  12-  1s   -516.2871
  13-  1s   -514.5107
  14-  1s   -514.5107
  15-  1s   -514.5107
  16-  1s   -514.5107
  17-  1s   -514.5107
  18-  1s   -514.5107
  19-  1s  -3551.0369  2s   -355.5587  2p   -282.5108
  20-  1s  -3551.0369  2s   -355.5587  2p   -282.5108
  21-  1s  -3551.0369  2s   -355.5587  2p   -282.5108
  22-  1s  -3551.0369  2s   -355.5587  2p   -282.5108
  23-  1s  -3551.0369  2s   -355.5587  2p   -282.5108
  24-  1s  -3551.0369  2s   -355.5587  2p   -282.5108
```

The ground state in LAK, on a 4×4×4 mesh, where the highest filled level is at 1.5451 and the lowest empty one at 6.2603 eV. Its core levels, by atom, are:

```
       N       E                     dE             d eps       ncg     rms          rms(c)
DAV:  10    -0.160282768391E+03   -0.36071E-05   -0.39178E-06  1832   0.212E-02
   1 F= -.16028277E+03 E0= -.16028277E+03  d E =-.150660E-25

the core state eigenenergies are
   1-  1s   -177.8973
   2-  1s   -177.8973
   3-  1s   -177.8975
   4-  1s   -177.8974
   5-  1s   -177.8975
   6-  1s   -177.8974
   7-  1s   -517.0540
   8-  1s   -517.0528
   9-  1s   -517.0540
  10-  1s   -517.0540
  11-  1s   -517.0540
  12-  1s   -517.0528
  13-  1s   -515.2452
  14-  1s   -515.2428
  15-  1s   -515.2452
  16-  1s   -515.2452
  17-  1s   -515.2428
  18-  1s   -515.2452
  19-  1s  -3557.0794  2s   -358.5542  2p   -285.5490
  20-  1s  -3557.0794  2s   -358.5542  2p   -285.5490
  21-  1s  -3557.0790  2s   -358.5538  2p   -285.5486
  22-  1s  -3557.0794  2s   -358.5542  2p   -285.5490
  23-  1s  -3557.0794  2s   -358.5542  2p   -285.5490
  24-  1s  -3557.0790  2s   -358.5538  2p   -285.5486
```

A level's depth is the highest filled level less its own energy:

| Site | Shell | Depth in r²SCAN (eV) | Depth in LAK (eV) |
| --- | --- | --- | --- |
| B1 | 1s | 179.560 | 179.443 |
| O1 | 1s | 517.811 | 518.599 |
| O2 | 1s | 516.035 | 516.789 |
| K1 | 2p | 284.035 | 287.094 |

Its holes are made in a supercell of 48 atoms, in which a hole's images lie at least 8.7 Å away. The electron leaves the cell, whose charge a uniform background cancels.

The charge's images are screened by the electrons' permittivity, which r²SCAN gives, for independent particles and at zero frequency, as:

```
  frequency dependent      REAL DIELECTRIC FUNCTION (independent particle, no local field effects) density-density
     E(ev)        X           Y           Z          XY          YZ          ZX
  --------------------------------------------------------------------------------------------------------------
    0.000000    2.574442    2.574442    2.304668   -0.000000    0.000000   -0.000000
```

With it, Ewald's sum for a point charge in this supercell gives 0.945 eV, which the images have taken off the hole's energy and is added back.

A hole in B1's 1s shell, on a 2×2×2 mesh. The settings with the hole are below, and then the last cycles without it and with it.

```
ENCUT = 450
LREAL = Auto
NBANDS = 140
ISMEAR = 0
SIGMA = 0.03
METAGGA = R2SCAN
ICORELEVEL = 2
CLNT = 1
CLN = 1
CLL = 0
CLZ = 1
NELECT = 264.0

       N       E                     dE             d eps       ncg     rms          rms(c)
DAV:   7    -0.421110064455E+03   -0.26062E-03   -0.21070E-03  1728   0.147E-01    0.483E-02
DAV:   8    -0.421110035760E+03    0.28695E-04   -0.19502E-04  1584   0.508E-02
   1 F= -.42111004E+03 E0= -.42111004E+03  d E =-.306714E-22
the core state eigenenergies are
   1-  1s   -181.4341

       N       E                     dE             d eps       ncg     rms          rms(c)
DAV:  11    -0.439067249374E+03    0.33803E-04   -0.55526E-04  1864   0.108E-01    0.397E-02
DAV:  12    -0.439067257749E+03   -0.83756E-05   -0.23577E-04  1704   0.558E-02
   1 F= -.43906726E+03 E0= -.43906726E+03  d E =-.172256E-27
```

VASP's list of core levels for the supercell without the hole has it at -181.4341 eV. So the hole adds (-439.067) − (-421.110) + (-181.434) + 0.945 = -198.446 eV to the level's depth.

A hole in O1's 1s shell, on a 2×2×2 mesh. The settings with the hole are below, and then the last cycles without it and with it.

```
ENCUT = 450
LREAL = Auto
NBANDS = 140
ISMEAR = 0
SIGMA = 0.03
METAGGA = R2SCAN
ICORELEVEL = 2
CLNT = 2
CLN = 1
CLL = 0
CLZ = 1
NELECT = 264.0

       N       E                     dE             d eps       ncg     rms          rms(c)
DAV:   7    -0.421129428638E+03   -0.22488E-03   -0.19553E-03  2016   0.159E-01    0.435E-02
DAV:   8    -0.421129428285E+03    0.35322E-06   -0.15051E-04  1544   0.465E-02
   1 F= -.42112943E+03 E0= -.42112943E+03  d E =-.128797E-22
the core state eigenenergies are
  13-  1s   -519.7785

       N       E                     dE             d eps       ncg     rms          rms(c)
DAV:  12    -0.545732737262E+03    0.11260E-04   -0.72427E-04  1688   0.769E-02    0.447E-02
DAV:  13    -0.545732725145E+03    0.12117E-04   -0.23423E-04  1864   0.700E-02
   1 F= -.54573273E+03 E0= -.54573273E+03  d E =-.116114E-30
```

VASP's list of core levels for the supercell without the hole has it at -519.7785 eV. So the hole adds (-545.733) − (-421.129) + (-519.779) + 0.945 = -643.436 eV to the level's depth.

A hole in O2's 1s shell, on a 2×2×2 mesh. The settings with the hole are below, and then the last cycles without it and with it.

```
ENCUT = 450
LREAL = Auto
NBANDS = 140
ISMEAR = 0
SIGMA = 0.03
METAGGA = R2SCAN
ICORELEVEL = 2
CLNT = 2
CLN = 1
CLL = 0
CLZ = 1
NELECT = 264.0

       N       E                     dE             d eps       ncg     rms          rms(c)
DAV:   7    -0.421140082254E+03   -0.18377E-03   -0.94043E-04  1912   0.112E-01    0.345E-02
DAV:   8    -0.421140087686E+03   -0.54317E-05   -0.78124E-05  1112   0.370E-02
   1 F= -.42114009E+03 E0= -.42114009E+03  d E =-.743775E-23
the core state eigenenergies are
  13-  1s   -517.9657

       N       E                     dE             d eps       ncg     rms          rms(c)
DAV:  13    -0.547758497994E+03    0.81333E-04   -0.63430E-04  1760   0.119E-01    0.236E-02
DAV:  14    -0.547758481152E+03    0.16842E-04   -0.10933E-04  1344   0.400E-02
   1 F= -.54775848E+03 E0= -.54775848E+03  d E =-.303350E-27
```

VASP's list of core levels for the supercell without the hole has it at -517.9657 eV. So the hole adds (-547.758) − (-421.140) + (-517.966) + 0.945 = -643.639 eV to the level's depth.

A hole in K1's 2p shell, on a 2×2×2 mesh. The settings with the hole are below, and then the last cycles without it and with it.

```
ENCUT = 450
LREAL = Auto
NBANDS = 141
ISMEAR = 0
SIGMA = 0.03
NELECT = 266.0
METAGGA = R2SCAN
ICORELEVEL = 2
CLNT = 3
CLN = 2
CLL = 1
CLZ = 1

       N       E                     dE             d eps       ncg     rms          rms(c)
DAV:   7    -0.423677354987E+03   -0.18700E-03   -0.11420E-03  1691   0.111E-01    0.517E-02
DAV:   8    -0.423677380079E+03   -0.25092E-04   -0.20214E-04  1520   0.571E-02
   1 F= -.42367738E+03 E0= -.42367738E+03  d E =-.908543E-18
the core state eigenenergies are
  37-  1s  -3554.1349  2s   -358.6638  2p   -285.6152

       N       E                     dE             d eps       ncg     rms          rms(c)
DAV:  16    -0.561270571640E+03    0.91480E-04   -0.31943E-04  1763   0.631E-02    0.856E-02
DAV:  17    -0.561270537113E+03    0.34527E-04   -0.11101E-04  1312   0.478E-02
   1 F= -.56127054E+03 E0= -.56127054E+03  d E =-.533268E-14
```

VASP's list of core levels for the supercell without the hole has it at -285.6152 eV. So the hole adds (-561.271) − (-423.677) + (-285.615) + 0.945 = -422.263 eV to the level's depth.

| Site | Depth (eV) | Hole taken from | What it adds (eV) | Sum (eV) |
| --- | --- | --- | --- | --- |
| B1 | 179.560 | B1 | -198.446 | -18.886 |
| O1 | 517.811 | O1 | -643.436 | -125.625 |
| O2 | 516.035 | O2 | -643.639 | -127.604 |
| K1 | 284.035 | K1 | -422.263 | -138.228 |

### KCrO2, a competing phase

Within 0.02 Å its space group is P63/mmc, and its cell of 8 atoms has these vectors in Å, which fix x, y and z: a₁ = (3.0454, 0.0000, 0.0000); a₂ = (-1.5227, 2.6374, 0.0000); a₃ = (0.0000, 0.0000, 11.8113). Each atom's number in VASP's tables for this cell (a supercell has its own), its site and its fractional coordinates are:

```
  1 O1    0.33333 0.66667 0.41443
  2 O1    0.66667 0.33333 0.58557
  3 O1    0.66667 0.33333 0.91443
  4 O1    0.33333 0.66667 0.08557
  5 K1    0.33333 0.66667 0.75000
  6 K1    0.66667 0.33333 0.25000
  7 Cr1   0.00000 0.00000 0.00000
  8 Cr1   0.00000 0.00000 0.50000
```

| Site | Atoms in the cell | Neighbours (within 1.2 times either atom's nearest, as they are or scaled by covalent radii, with no atom but hydrogen between; a cation among anions lists only those) |
| --- | --- | --- |
| O1 | 4 | 3 Cr at 2.03 Å; 3 K at 2.62 Å |
| K1 | 2 | 6 O at 2.62 Å |
| Cr1 | 2 | 6 O at 2.03 Å |

The ground state in r²SCAN+U, on a 9×9×2 mesh, where the highest filled level is at 6.3532 and the lowest empty one at 9.7741 eV. Its core levels, by atom, are:

```
       N       E                     dE             d eps       ncg     rms          rms(c)
DAV:  18    -0.896932706161E+02    0.14826E-05   -0.42317E-06  4824   0.538E-02
   1 F= -.89693271E+02 E0= -.89693271E+02  d E =-.109044E-24  mag=     5.9998

the core state eigenenergies are
   1-  1s   -511.2202
   2-  1s   -511.2202
   3-  1s   -511.2202
   4-  1s   -511.2202
   5-  1s  -3548.2383  2s   -352.7786  2p   -279.7286
   6-  1s  -3548.2383  2s   -352.7786  2p   -279.7286
   7-  1s  -5920.9354  2s   -673.8231  2p   -568.0994
   8-  1s  -5920.9354  2s   -673.8231  2p   -568.0994
```

The ground state in LAK+U, on a 9×9×2 mesh, where the highest filled level is at 6.3698 and the lowest empty one at 10.0552 eV. Its core levels, by atom, are:

```
       N       E                     dE             d eps       ncg     rms          rms(c)
DAV:  22    -0.399123985974E+02   -0.11403E-05   -0.57246E-07  3560   0.219E-02
   1 F= -.39912399E+02 E0= -.39912399E+02  d E =-.259027E-59  mag=     6.0000

the core state eigenenergies are
   1-  1s   -511.6072
   2-  1s   -511.6073
   3-  1s   -511.6073
   4-  1s   -511.6072
   5-  1s  -3554.2101  2s   -355.7080  2p   -282.7003
   6-  1s  -3554.2101  2s   -355.7079  2p   -282.7003
   7-  1s  -5930.0041  2s   -677.9844  2p   -572.7283
   8-  1s  -5930.0041  2s   -677.9844  2p   -572.7283
```

A level's depth is the highest filled level less its own energy:

| Site | Shell | Depth in r²SCAN (eV) | Depth in LAK (eV) |
| --- | --- | --- | --- |
| O1 | 1s | 517.573 | 517.977 |
| K1 | 2p | 286.082 | 289.070 |
| Cr1 | 2p | 574.453 | 579.098 |

Its holes are made in a supercell of 72 atoms, in which a hole's images lie at least 9.1 Å away. The electron leaves the cell, whose charge a uniform background cancels.

The charge's images are screened by the electrons' permittivity, which r²SCAN gives, for independent particles and at zero frequency, as:

```
  frequency dependent      REAL DIELECTRIC FUNCTION (independent particle, no local field effects) density-density
     E(ev)        X           Y           Z          XY          YZ          ZX
  --------------------------------------------------------------------------------------------------------------
    0.000000    4.381178    4.381178    3.856030   -0.000000    0.000000    0.000000
```

With it, Ewald's sum for a point charge in this supercell gives 0.488 eV, which the images have taken off the hole's energy and is added back.

A hole in O1's 1s shell, on a 2×2×2 mesh, with a net moment of 54 μB before it. The net moment is held, since making a hole flips no spin. The settings with the hole are below, and then the last cycles without it and with it.

```
ENCUT = 450
LREAL = Auto
NBANDS = 335
ISMEAR = 0
SIGMA = 0.03
ISPIN = 2
LDAU = True
LDAUL = -1 -1 -1 2
LDAUU = 0.0 0.0 0.0 2.2
METAGGA = R2SCAN
ICORELEVEL = 2
CLNT = 1
CLN = 1
CLL = 0
CLZ = 1
NELECT = 594.0
NUPDOWN = 54

       N       E                     dE             d eps       ncg     rms          rms(c)
DAV:  18    -0.758865840641E+03   -0.10677E-03   -0.13284E-03 13200   0.194E-01    0.369E-02
DAV:  19    -0.758865863227E+03   -0.22586E-04   -0.27213E-04  9000   0.969E-02
   1 F= -.75886586E+03 E0= -.75886586E+03  d E =-.429907E-18  mag=    54.0016
the core state eigenenergies are
   1-  1s   -515.1782

       N       E                     dE             d eps       ncg     rms          rms(c)
DAV:  16    -0.889205684865E+03   -0.25084E-04   -0.88431E-04 14625   0.104E-01    0.398E-02
DAV:  17    -0.889205662368E+03    0.22497E-04   -0.62490E-05  8040   0.785E-02
   1 F= -.88920566E+03 E0= -.88920566E+03  d E =-.304085E-30  mag=    53.9999
```

VASP's list of core levels for the supercell without the hole has it at -515.1782 eV. So the hole adds (-889.206) − (-758.866) + (-515.178) + 0.488 = -645.030 eV to the level's depth.

A hole in K1's 2p shell, on a 2×2×2 mesh, with a net moment of 54 μB before it. The net moment is held, since making a hole flips no spin. The settings with the hole are below, and then the last cycles without it and with it.

```
ENCUT = 450
LREAL = Auto
NBANDS = 336
ISMEAR = 0
SIGMA = 0.03
ISPIN = 2
LDAU = True
LDAUL = -1 -1 -1 2
LDAUU = 0.0 0.0 0.0 2.2
NELECT = 596.0
METAGGA = R2SCAN
ICORELEVEL = 2
CLNT = 2
CLN = 2
CLL = 1
CLZ = 1
NUPDOWN = 54

       N       E                     dE             d eps       ncg     rms          rms(c)
DAV:  22    -0.761535180045E+03   -0.14872E-03   -0.14577E-03  6984   0.157E-01    0.176E-02
DAV:  23    -0.761535250779E+03   -0.70734E-04   -0.71222E-04  6624   0.995E-02
   1 F= -.76153525E+03 E0= -.76153525E+03  d E =-.122950E-15  mag=    54.0004
the core state eigenenergies are
  37-  1s  -3551.9368  2s   -356.4835  2p   -283.4329

       N       E                     dE             d eps       ncg     rms          rms(c)
DAV:  15    -0.901794432740E+03   -0.20310E-04   -0.20147E-03 10168   0.147E-01    0.438E-02
DAV:  16    -0.901794391506E+03    0.41234E-04   -0.14146E-04  6040   0.104E-01
   1 F= -.90179439E+03 E0= -.90179439E+03  d E =-.507632E-38  mag=    53.9999
```

VASP's list of core levels for the supercell without the hole has it at -283.4329 eV. So the hole adds (-901.794) − (-761.535) + (-283.433) + 0.488 = -423.204 eV to the level's depth.

A hole in Cr1's 2p shell, on a 2×2×2 mesh, with a net moment of 54 μB before it. The atom's own moment goes from 2.52 to 3.30 μB. The net moment is held, since making a hole flips no spin. The hole pulls an empty level down to the valence top or below it, and the gap, which is negative if an empty level of one spin lies under a filled one of the other, goes from 3.35 to 0.17 eV. Electrons flow into that level, and the charge may spread. The settings with the hole are below, and then the last cycles without it and with it.

```
ENCUT = 450
LREAL = Auto
NBANDS = 335
ISMEAR = 0
SIGMA = 0.1
ISPIN = 2
LDAU = True
LDAUL = -1 -1 2 2
LDAUU = 0.0 0.0 2.2 2.2
METAGGA = R2SCAN
ICORELEVEL = 2
CLNT = 3
CLN = 2
CLL = 1
CLZ = 1
NELECT = 594.0
NUPDOWN = 54

       N       E                     dE             d eps       ncg     rms          rms(c)
DAV:  18    -0.758872620141E+03   -0.23203E-03   -0.14825E-03 11952   0.162E-01    0.350E-02
DAV:  19    -0.758872632791E+03   -0.12649E-04   -0.33581E-04  8800   0.107E-01
   1 F= -.75887263E+03 E0= -.75887263E+03  d E =-.221675E-13  mag=    54.0012
the core state eigenenergies are
  55-  1s  -5924.7261  2s   -677.6405  2p   -571.9130

       N       E                     dE             d eps       ncg     rms          rms(c)
DAV:  25    -0.109733179033E+04   -0.29574E-04   -0.18204E-03 14136   0.166E-01    0.166E-01
DAV:  26    -0.109733179014E+04    0.19302E-06   -0.31242E-04 10264   0.133E-01
   1 F= -.10973318E+04 E0= -.10973163E+04  d E =-.309976E-01  mag=    53.9999
```

VASP's list of core levels for the supercell without the hole has it at -571.9130 eV. So the hole adds (-1097.316) − (-758.873) + (-571.913) + 0.488 = -909.868 eV to the level's depth.

| Site | Depth (eV) | Hole taken from | What it adds (eV) | Sum (eV) |
| --- | --- | --- | --- | --- |
| O1 | 517.573 | O1 | -645.030 | -127.456 |
| K1 | 286.082 | K1 | -423.204 | -137.122 |
| Cr1 | 574.453 | Cr1 | -909.868 | -335.416 |

### Shifts

The mean of B's sums in KBO2, weighted by atoms, is -18.886 eV. So B1's line lies at -19.218 − (-18.886) = -0.33 eV from it. The column without the hole is the same difference of the depths alone, and the error bar is how much that changes in LAK.

| Element | Reference | Mean of its sums (eV) |
| --- | --- | --- |
| B | KBO2 | -18.886 |
| O | KBO2 | -126.615 |
| K | KBO2 | -138.228 |
| Cr | KCrO2 | -335.416 |

| Line | Phase | Site | Atoms | Reference | Shift (eV) | That shell's level, without the hole (eV) | Own hole |
| --- | --- | --- | --- | --- | --- | --- | --- |
| B 1s | S2 | B1 | 2 | KBO2 | -0.33 ± 0.18 | +0.05 | yes |
| B 1s | S2 | B2 | 2 | KBO2 | -0.33 ± 0.18 | +0.04 | yes |
| O 1s | S2 | O1 | 2 | KBO2 | -0.46 ± 0.23 | +0.14 | yes |
| O 1s | S2 | O2 | 2 | KBO2 | -0.41 ± 0.20 | +0.15 | no |
| O 1s | S2 | O3 | 2 | KBO2 | -0.47 ± 0.23 | +0.13 | no |
| O 1s | S2 | O4 | 2 | KBO2 | -0.37 ± 0.21 | +0.23 | no |
| O 1s | S2 | O5 | 2 | KBO2 | -0.36 ± 0.21 | +0.24 | no |
| O 1s | S2 | O6 | 2 | KBO2 | -0.43 ± 0.20 | +0.12 | yes |
| O 1s | KBO2 | O1 | 6 | KBO2 | +0.99 ± 0.02 | +0.89 | yes |
| O 1s | KBO2 | O2 | 6 | KBO2 | -0.99 ± 0.02 | -0.89 | yes |
| O 1s | KCrO2 | O1 | 4 | KBO2 | -0.84 ± 0.37 | +0.65 | yes |
| K 2p | S2 | K1 | 2 | KBO2 | +0.37 ± 0.13 | +0.67 | no |
| K 2p | S2 | K2 | 2 | KBO2 | +0.46 ± 0.12 | +0.76 | yes |
| K 2p | S2 | K3 | 2 | KBO2 | +1.14 ± 0.11 | +1.36 | yes |
| K 2p | KCrO2 | K1 | 2 | KBO2 | +1.11 ± 0.07 | +2.05 | yes |
| Cr 2p | S2 | Cr1 | 2 | KCrO2 | +0.00 ± 0.28 | -0.34 | yes |

Where a hole closes the gap in one of two crystals that are compared, that crystal's correction for images is added to the ± of that line's shifts and spacings, and where it does in both, the difference between their corrections is.

The spacing of two elements' lines needs no valence top, and no correction for images while both holes stay compact, so its change from a competing phase is the surer mark. Its error bar is how much the same change, taken from the depths alone, differs in LAK.

| Lines | Phase | Competing phase | Difference of the mean sums (eV) | The same in the competing phase (eV) | Change (eV) |
| --- | --- | --- | --- | --- | --- |
| O 1s − B 1s | S2 | KBO2 | -107.811 | -107.729 | -0.08 ± 0.04 |
| K 2p − B 1s | S2 | KBO2 | -118.350 | -119.342 | +0.99 ± 0.06 |
| K 2p − O 1s | S2 | KBO2 | -10.539 | -11.614 | +1.07 ± 0.09 |
| K 2p − O 1s | S2 | KCrO2 | -10.539 | -9.666 | -0.87 ± 0.20 |
| Cr 2p − O 1s | S2 | KCrO2 | -208.390 | -207.959 | -0.43 ± 0.32 |
| Cr 2p − K 2p | S2 | KCrO2 | -197.851 | -198.294 | +0.44 ± 0.33 |

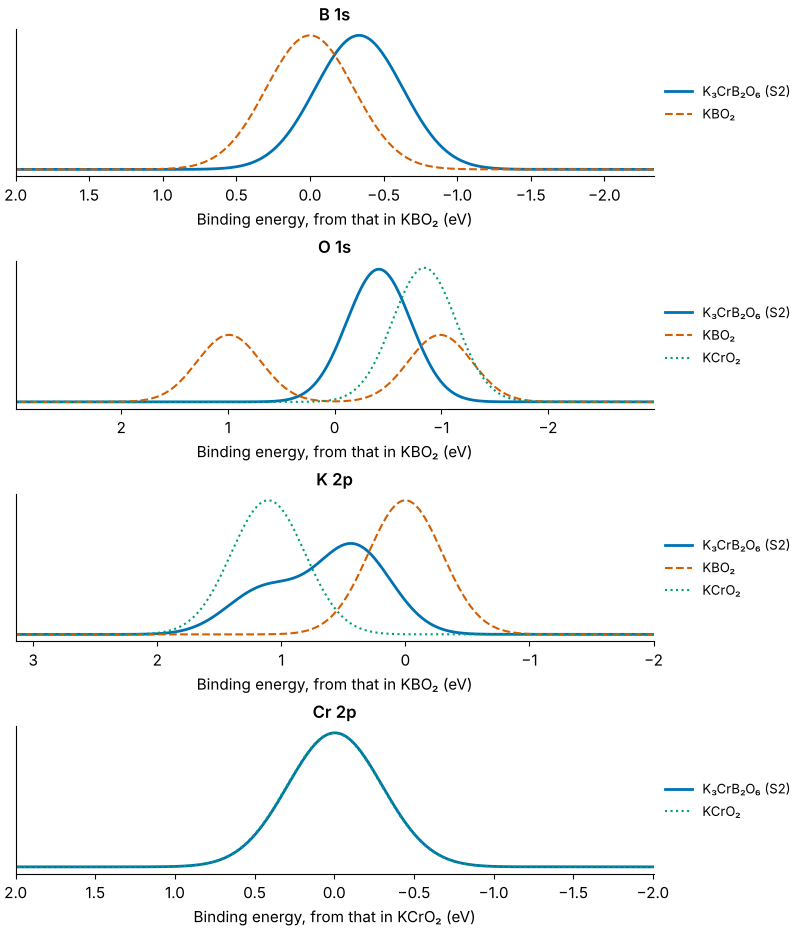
The core-level photoemission lines of K3CrB2O6 (S2) and of its competing phases, with a core hole, in r²SCAN+U. Each crystal's energies are counted from its own valence top, or Fermi level if it has no gap, so unless both are metals, an offset between two crystals' lines includes the difference between those zeros. Each panel's zero is the mean line of the phase that its axis names. Lines are drawn 0.7 eV wide, without spin–orbit partners or satellites.


Each is the whole time from the start to the converged result. Like runs can differ several times over from one machine to another.

```
```

## Valence photoemission of K3CrB2O6, polymorph S2

An X-ray ejects a valence electron from close to a nucleus, where its orbital is much as in the free atom. So the spectrum is the density of filled states, with each element's s, p, d and f parts weighted by that atomic shell's cross-section: I(E) = Σ (σ/s) × D(E), with s the share that is explained below. The weights fall at different rates as the photons harden, so two photon energies tell the orbitals apart.

The states are from r²SCAN+U, at a cutoff of 500 eV, on the structure that r²SCAN+rVV10 relaxed, and are repeated in LAK, a meta-GGA of another design, for an error bar. Their energies are Kohn–Sham levels, which put localised bands at too small a binding energy. Spin–orbit splitting, satellites, lifetimes and the angle of emission are left out. Spectra are broadened to 0.6 eV at half height.

A cross-section is for a whole electron, while D(E) counts only the part of each state that lies inside the atoms' spheres. So each cross-section is divided by the share of the free atom's orbital that lies inside the same sphere. That is rough where the share is small, as for a cation's empty outer shells.

Nothing bound by more than 34 eV is shown.

Polymorph S2 has the space group Cc and 24 atoms in its cell.

Spins in S2 are parallel (ferromagnetic), as relaxed, which need not be the lowest order; in KCrO2 are parallel (ferromagnetic), as relaxed, which need not be the lowest order. U − J is 2.2 eV on Cr (set by HSE06's moment), in r²SCAN and LAK alike. The orbitals' filling isn't controlled, so a shell that can be filled in several ways need not be in the lowest, or in the same one in every run.

For reference, KBO2 and KCrO2 are relaxed in the same way and put through the same calculation. They made up the lowest mixture of competing phases at 0 K in the learned potential of the structure search. DFT may favour another mixture, so a sample that split could hold other phases, with other spectra.

The cross-sections are calculated for free atoms in their ground configurations, in the Hartree–Fock–Slater model, without relativity. For each electron of a shell l they are σ = (4π²αω/3)[l R(l − 1)² + (l + 1) R(l + 1)²]/(2l + 1), with R the radial dipole integral to the continuum. Each orbital is given the cross-section of the element's outermost shell of that kind. Where the filled s or p shell beneath is in the valence too, states within 6 eV of that deep band's peak are given the deep shell's cross-section instead. A d or f part with no such shell in the valence is mostly the neighbours' tails, and gets no weight.

| Shell | Level in the free atom (eV) | Barns per electron at 1.5 keV | Barns per electron at 6 keV | Radius set for the sphere (Å) | Share inside it |
| --- | --- | --- | --- | --- | --- |
| B 2s | -12.6 | 146 | 2.13 | 0.85 | 0.422 |
| B 2p | -6.7 | 2.68 | 0.00998 | 0.85 | 0.358 |
| O 2s | -29.2 | 934 | 18.3 | 0.85 | 0.85 |
| O 2p | -14.2 | 63.5 | 0.31 | 0.85 | 0.778 |
| K 4s | -4.2 | 92.7 | 3.65 | 1.45 | 0.0918 |
| K 3s | -40.2 | 1890 | 75.2 | 1.45 | 0.992 |
| K 4p | -2.7 | 19.1 | 0.226 | 1.45 | 0.0236 |
| K 3p | -23.6 | 799 | 9.34 | 1.45 | 0.975 |
| K 3d | -1.8 | 2.96 | 0.00784 | 1.45 | 0.185 |
| Cr 4s | -5.9 | 211 | 9.93 | 1.39 | 0.279 |
| Cr 4p | -3.2 | 46.3 | 0.737 | 1.39 | 0.0743 |
| Cr 3d | -6.5 | 173 | 0.605 | 1.39 | 0.927 |

### K3CrB2O6, polymorph S2

In r²SCAN+U, on a 5×5×3 mesh, the highest filled level is at 2.9954 eV. The settings and the last cycles are below, and then, as a sample of VASP's projections, those of the highest filled band of spin up at the first k-point. The atoms are 4 B, 12 O, 6 K, 2 Cr, in that order.

```
ENCUT = 500
ISMEAR = 0
SIGMA = 0.03
ISPIN = 2
LDAU = True
LDAUL = -1 -1 -1 2
LDAUU = 0.0 0.0 0.0 2.2
METAGGA = R2SCAN
LORBIT = 1
RWIGS = 0.85 0.85 1.45 1.39

       N       E                     dE             d eps       ncg     rms          rms(c)
DAV:  16    -0.240394009779E+03   -0.71350E-04   -0.34589E-04 26632   0.132E-01    0.420E-02
DAV:  17    -0.240394022545E+03   -0.12766E-04   -0.43837E-05 14280   0.730E-02
   1 F= -.24039402E+03 E0= -.24039402E+03  d E =-.594239E-13  mag=     5.9988

band    86 # energy    2.92858700 # occ.  1.00000000
ion      s     py     pz     px    dxy    dyz    dz2    dxz  x2-y2  fy3x2   fxyz   fyz2    fz3   fxz2   fzx2    fx3    tot
    1  0.000  0.000  0.000  0.000  0.000  0.001  0.000  0.000  0.000  0.000  0.000  0.000  0.000  0.000  0.000  0.000  0.002
    2  0.000  0.000  0.000  0.000  0.000  0.001  0.000  0.000  0.000  0.000  0.000  0.000  0.000  0.000  0.000  0.000  0.002
    3  0.000  0.000  0.000  0.000  0.000  0.001  0.000  0.000  0.000  0.000  0.000  0.000  0.000  0.000  0.000  0.000  0.002
    4  0.000  0.000  0.000  0.000  0.000  0.001  0.000  0.000  0.000  0.000  0.000  0.000  0.000  0.000  0.000  0.000  0.002
    5  0.000  0.002  0.009  0.012  0.000  0.000  0.000  0.000  0.000  0.000  0.000  0.000  0.000  0.000  0.000  0.000  0.022
    6  0.000  0.004  0.019  0.011  0.000  0.000  0.000  0.000  0.000  0.000  0.000  0.000  0.000  0.000  0.000  0.000  0.033
    7  0.000  0.004  0.019  0.011  0.000  0.000  0.000  0.000  0.000  0.000  0.000  0.000  0.000  0.000  0.000  0.000  0.033
    8  0.000  0.002  0.009  0.012  0.000  0.000  0.000  0.000  0.000  0.000  0.000  0.000  0.000  0.000  0.000  0.000  0.022
    9  0.000  0.002  0.017  0.013  0.000  0.000  0.000  0.000  0.000  0.000  0.000  0.000  0.000  0.000  0.000  0.000  0.032
   10  0.000  0.003  0.000  0.001  0.000  0.000  0.000  0.000  0.000  0.000  0.000  0.000  0.000  0.000  0.000  0.000  0.004
   11  0.000  0.002  0.017  0.013  0.000  0.000  0.000  0.000  0.000  0.000  0.000  0.000  0.000  0.000  0.000  0.000  0.032
   12  0.000  0.003  0.000  0.001  0.000  0.000  0.000  0.000  0.000  0.000  0.000  0.000  0.000  0.000  0.000  0.000  0.004
   13  0.000  0.000  0.001  0.000  0.000  0.000  0.000  0.000  0.000  0.000  0.000  0.000  0.000  0.000  0.000  0.000  0.002
   14  0.000  0.006  0.029  0.007  0.000  0.000  0.000  0.000  0.000  0.000  0.000  0.000  0.000  0.000  0.000  0.000  0.042
   15  0.000  0.000  0.001  0.000  0.000  0.000  0.000  0.000  0.000  0.000  0.000  0.000  0.000  0.000  0.000  0.000  0.002
   16  0.000  0.006  0.029  0.007  0.000  0.000  0.000  0.000  0.000  0.000  0.000  0.000  0.000  0.000  0.000  0.000  0.042
   17  0.000  0.001  0.000  0.000  0.000  0.000  0.000  0.000  0.000  0.000  0.000  0.000  0.000  0.000  0.000  0.000  0.002
   18  0.000  0.001  0.000  0.000  0.000  0.000  0.000  0.000  0.000  0.000  0.000  0.000  0.000  0.000  0.000  0.000  0.002
   19  0.000  0.000  0.000  0.000  0.000  0.000  0.000  0.000  0.000  0.000  0.000  0.000  0.000  0.000  0.000  0.000  0.001
   20  0.000  0.001  0.000  0.000  0.000  0.000  0.000  0.000  0.000  0.000  0.000  0.000  0.000  0.000  0.000  0.000  0.002
   21  0.000  0.001  0.000  0.000  0.000  0.000  0.000  0.000  0.000  0.000  0.000  0.000  0.000  0.000  0.000  0.000  0.002
   22  0.000  0.000  0.000  0.000  0.000  0.000  0.000  0.000  0.000  0.000  0.000  0.000  0.000  0.000  0.000  0.000  0.001
   23  0.000  0.000  0.000  0.000  0.046  0.001  0.237  0.006  0.000  0.000  0.000  0.000  0.000  0.000  0.000  0.000  0.291
   24  0.000  0.000  0.000  0.000  0.046  0.001  0.236  0.006  0.000  0.000  0.000  0.000  0.000  0.000  0.000  0.000  0.290
tot    0.002  0.036  0.151  0.089  0.096  0.005  0.475  0.013  0.001  0.000  0.000  0.000  0.000  0.000  0.000  0.000  0.869
```

In LAK+U, on a 5×5×3 mesh, the highest filled level is at 2.9126 eV. The settings and the last cycles are below, and then, as a sample of VASP's projections, those of the highest filled band of spin up at the first k-point. The atoms are 4 B, 12 O, 6 K, 2 Cr, in that order.

```
ENCUT = 500
ISMEAR = 0
SIGMA = 0.03
ISPIN = 2
LDAU = True
LDAUL = -1 -1 -1 2
LDAUU = 0.0 0.0 0.0 2.2
METAGGA = LAK
LORBIT = 1
RWIGS = 0.85 0.85 1.45 1.39

       N       E                     dE             d eps       ncg     rms          rms(c)
DAV:  16    -0.146782065962E+03   -0.18353E-03   -0.13167E-03 27800   0.550E-01    0.606E-02
DAV:  17    -0.146782085389E+03   -0.19427E-04   -0.10742E-04 18744   0.108E-01
   1 F= -.14678209E+03 E0= -.14678209E+03  d E =-.468629E-23  mag=     5.9995

band    86 # energy    2.82283831 # occ.  1.00000000
ion      s     py     pz     px    dxy    dyz    dz2    dxz  x2-y2  fy3x2   fxyz   fyz2    fz3   fxz2   fzx2    fx3    tot
    1  0.000  0.000  0.000  0.000  0.000  0.001  0.000  0.000  0.000  0.000  0.000  0.000  0.000  0.000  0.000  0.000  0.002
    2  0.000  0.000  0.000  0.000  0.000  0.001  0.000  0.000  0.000  0.000  0.000  0.000  0.000  0.000  0.000  0.000  0.002
    3  0.000  0.000  0.000  0.000  0.001  0.001  0.000  0.000  0.000  0.000  0.000  0.000  0.000  0.000  0.000  0.000  0.002
    4  0.000  0.000  0.000  0.000  0.001  0.001  0.000  0.000  0.000  0.000  0.000  0.000  0.000  0.000  0.000  0.000  0.002
    5  0.000  0.001  0.008  0.012  0.000  0.000  0.000  0.000  0.000  0.000  0.000  0.000  0.000  0.000  0.000  0.000  0.022
    6  0.000  0.004  0.021  0.013  0.000  0.000  0.000  0.000  0.000  0.000  0.000  0.000  0.000  0.000  0.000  0.000  0.038
    7  0.000  0.004  0.020  0.011  0.000  0.000  0.000  0.000  0.000  0.000  0.000  0.000  0.000  0.000  0.000  0.000  0.035
    8  0.000  0.001  0.008  0.012  0.000  0.000  0.000  0.000  0.000  0.000  0.000  0.000  0.000  0.000  0.000  0.000  0.022
    9  0.000  0.002  0.019  0.014  0.000  0.000  0.000  0.000  0.000  0.000  0.000  0.000  0.000  0.000  0.000  0.000  0.035
   10  0.000  0.004  0.000  0.001  0.000  0.000  0.000  0.000  0.000  0.000  0.000  0.000  0.000  0.000  0.000  0.000  0.005
   11  0.000  0.002  0.018  0.014  0.000  0.000  0.000  0.000  0.000  0.000  0.000  0.000  0.000  0.000  0.000  0.000  0.034
   12  0.000  0.004  0.000  0.001  0.000  0.000  0.000  0.000  0.000  0.000  0.000  0.000  0.000  0.000  0.000  0.000  0.006
   13  0.000  0.000  0.002  0.000  0.000  0.000  0.000  0.000  0.000  0.000  0.000  0.000  0.000  0.000  0.000  0.000  0.003
   14  0.000  0.006  0.034  0.010  0.000  0.000  0.000  0.000  0.000  0.000  0.000  0.000  0.000  0.000  0.000  0.000  0.050
   15  0.000  0.000  0.002  0.001  0.000  0.000  0.000  0.000  0.000  0.000  0.000  0.000  0.000  0.000  0.000  0.000  0.003
   16  0.000  0.006  0.032  0.009  0.000  0.000  0.000  0.000  0.000  0.000  0.000  0.000  0.000  0.000  0.000  0.000  0.047
   17  0.000  0.001  0.000  0.000  0.000  0.000  0.000  0.000  0.000  0.000  0.000  0.000  0.000  0.000  0.000  0.000  0.002
   18  0.000  0.001  0.000  0.001  0.000  0.000  0.000  0.000  0.000  0.000  0.000  0.000  0.000  0.000  0.000  0.000  0.002
   19  0.000  0.000  0.001  0.000  0.000  0.000  0.000  0.000  0.000  0.000  0.000  0.000  0.000  0.000  0.000  0.000  0.001
   20  0.000  0.001  0.000  0.000  0.000  0.000  0.000  0.000  0.000  0.000  0.000  0.000  0.000  0.000  0.000  0.000  0.002
   21  0.000  0.001  0.000  0.001  0.000  0.000  0.000  0.000  0.000  0.000  0.000  0.000  0.000  0.000  0.000  0.000  0.002
   22  0.000  0.000  0.000  0.000  0.000  0.000  0.000  0.000  0.000  0.000  0.000  0.000  0.000  0.000  0.000  0.000  0.001
   23  0.000  0.000  0.000  0.000  0.040  0.001  0.215  0.006  0.000  0.000  0.000  0.000  0.000  0.000  0.000  0.000  0.262
   24  0.000  0.000  0.000  0.000  0.044  0.001  0.225  0.006  0.000  0.000  0.000  0.000  0.000  0.000  0.000  0.000  0.276
tot    0.001  0.038  0.167  0.101  0.087  0.004  0.442  0.013  0.001  0.000  0.000  0.000  0.000  0.000  0.000  0.000  0.855
```

The filled states of r²SCAN+U, per eV and atom, summed from VASP's projections with a Gaussian of standard deviation 0.15 eV, and the two spectra in barns per eV and atom, are below. Rows with next to no filled states are left out.

| Binding energy (eV) | B s | B p | B d | O s | O p | K s | K p | K d | Cr s | Cr p | Cr d | Cr f | At 1.5 keV | At 6 keV |
| --- | --- | --- | --- | --- | --- | --- | --- | --- | --- | --- | --- | --- | --- | --- |
| -0.4 | 0.000 | 0.000 | 0.000 | 0.000 | 0.001 | 0.000 | 0.000 | 0.000 | 0.000 | 0.000 | 0.001 | 0.000 | 3.93 | 0.0181 |
| -0.2 | 0.000 | 0.000 | 0.000 | 0.000 | 0.018 | 0.000 | 0.000 | 0.000 | 0.000 | 0.000 | 0.030 | 0.000 | 12.9 | 0.0601 |
| 0.0 | 0.000 | 0.000 | 0.001 | 0.000 | 0.070 | 0.000 | 0.001 | 0.001 | 0.000 | 0.001 | 0.120 | 0.000 | 26.8 | 0.128 |
| 0.2 | 0.000 | 0.001 | 0.001 | 0.000 | 0.095 | 0.000 | 0.001 | 0.001 | 0.000 | 0.001 | 0.161 | 0.001 | 40.4 | 0.2 |
| 0.4 | 0.001 | 0.003 | 0.001 | 0.001 | 0.139 | 0.000 | 0.001 | 0.001 | 0.001 | 0.002 | 0.221 | 0.001 | 48.5 | 0.255 |
| 0.6 | 0.001 | 0.002 | 0.002 | 0.001 | 0.216 | 0.000 | 0.001 | 0.002 | 0.001 | 0.003 | 0.146 | 0.002 | 48.9 | 0.277 |
| 0.8 | 0.000 | 0.002 | 0.003 | 0.001 | 0.313 | 0.000 | 0.002 | 0.002 | 0.000 | 0.004 | 0.058 | 0.003 | 46.7 | 0.291 |
| 1.0 | 0.000 | 0.002 | 0.004 | 0.001 | 0.376 | 0.001 | 0.004 | 0.004 | 0.000 | 0.005 | 0.041 | 0.005 | 49.2 | 0.337 |
| 1.2 | 0.000 | 0.003 | 0.006 | 0.001 | 0.460 | 0.001 | 0.006 | 0.005 | 0.000 | 0.005 | 0.030 | 0.006 | 57.4 | 0.424 |
| 1.4 | 0.000 | 0.006 | 0.009 | 0.002 | 0.597 | 0.002 | 0.010 | 0.008 | 0.000 | 0.008 | 0.031 | 0.008 | 67.5 | 0.529 |
| 1.6 | 0.001 | 0.009 | 0.010 | 0.002 | 0.617 | 0.003 | 0.010 | 0.008 | 0.000 | 0.011 | 0.037 | 0.007 | 72.8 | 0.595 |
| 1.8 | 0.001 | 0.011 | 0.009 | 0.003 | 0.528 | 0.003 | 0.009 | 0.007 | 0.001 | 0.010 | 0.050 | 0.004 | 71.4 | 0.6 |
| 2.0 | 0.001 | 0.011 | 0.008 | 0.002 | 0.467 | 0.002 | 0.008 | 0.006 | 0.001 | 0.010 | 0.055 | 0.003 | 66.1 | 0.564 |
| 2.2 | 0.001 | 0.010 | 0.007 | 0.002 | 0.388 | 0.002 | 0.006 | 0.004 | 0.001 | 0.012 | 0.059 | 0.003 | 59.1 | 0.508 |
| 2.4 | 0.001 | 0.008 | 0.006 | 0.001 | 0.291 | 0.001 | 0.004 | 0.003 | 0.001 | 0.009 | 0.077 | 0.002 | 51.7 | 0.461 |
| 2.6 | 0.001 | 0.007 | 0.004 | 0.001 | 0.210 | 0.001 | 0.003 | 0.002 | 0.003 | 0.005 | 0.080 | 0.001 | 46.1 | 0.484 |
| 2.8 | 0.001 | 0.008 | 0.005 | 0.002 | 0.208 | 0.001 | 0.003 | 0.002 | 0.009 | 0.006 | 0.060 | 0.001 | 43 | 0.586 |
| 3.0 | 0.001 | 0.007 | 0.005 | 0.002 | 0.193 | 0.001 | 0.002 | 0.001 | 0.014 | 0.006 | 0.038 | 0.000 | 39.3 | 0.662 |
| 3.2 | 0.000 | 0.007 | 0.003 | 0.002 | 0.148 | 0.000 | 0.002 | 0.001 | 0.014 | 0.004 | 0.020 | 0.000 | 32.3 | 0.599 |
| 3.4 | 0.000 | 0.012 | 0.001 | 0.001 | 0.119 | 0.000 | 0.002 | 0.001 | 0.007 | 0.002 | 0.011 | 0.001 | 23.9 | 0.418 |
| 3.6 | 0.000 | 0.015 | 0.000 | 0.001 | 0.100 | 0.000 | 0.002 | 0.001 | 0.002 | 0.002 | 0.009 | 0.001 | 17.4 | 0.244 |
| 3.8 | 0.000 | 0.013 | 0.000 | 0.001 | 0.082 | 0.000 | 0.002 | 0.001 | 0.000 | 0.002 | 0.009 | 0.001 | 14.6 | 0.159 |
| 4.0 | 0.000 | 0.015 | 0.000 | 0.001 | 0.086 | 0.000 | 0.002 | 0.001 | 0.000 | 0.002 | 0.008 | 0.001 | 16 | 0.162 |
| 4.2 | 0.001 | 0.019 | 0.000 | 0.002 | 0.106 | 0.000 | 0.003 | 0.001 | 0.000 | 0.003 | 0.009 | 0.001 | 23.7 | 0.244 |
| 4.4 | 0.001 | 0.040 | 0.000 | 0.005 | 0.200 | 0.001 | 0.006 | 0.002 | 0.001 | 0.005 | 0.015 | 0.001 | 40.3 | 0.426 |
| 4.6 | 0.002 | 0.078 | 0.000 | 0.012 | 0.376 | 0.001 | 0.009 | 0.003 | 0.001 | 0.009 | 0.032 | 0.002 | 62.8 | 0.69 |
| 4.8 | 0.002 | 0.100 | 0.000 | 0.018 | 0.483 | 0.002 | 0.012 | 0.004 | 0.002 | 0.012 | 0.048 | 0.002 | 80.9 | 0.954 |
| 5.0 | 0.003 | 0.089 | 0.000 | 0.023 | 0.435 | 0.002 | 0.011 | 0.004 | 0.006 | 0.012 | 0.046 | 0.002 | 84.8 | 1.1 |
| 5.2 | 0.003 | 0.068 | 0.000 | 0.022 | 0.333 | 0.002 | 0.008 | 0.003 | 0.009 | 0.009 | 0.043 | 0.002 | 72.4 | 1.02 |
| 5.4 | 0.003 | 0.031 | 0.000 | 0.011 | 0.155 | 0.001 | 0.004 | 0.001 | 0.006 | 0.004 | 0.024 | 0.001 | 54.6 | 0.818 |
| 5.6 | 0.017 | 0.006 | 0.000 | 0.011 | 0.085 | 0.000 | 0.002 | 0.001 | 0.001 | 0.002 | 0.008 | 0.001 | 52.9 | 0.803 |
| 5.8 | 0.056 | 0.002 | 0.001 | 0.032 | 0.205 | 0.001 | 0.005 | 0.001 | 0.001 | 0.005 | 0.014 | 0.002 | 68.2 | 1.04 |
| 6.0 | 0.061 | 0.003 | 0.001 | 0.033 | 0.224 | 0.001 | 0.005 | 0.002 | 0.004 | 0.005 | 0.018 | 0.002 | 75.1 | 1.19 |
| 6.2 | 0.043 | 0.003 | 0.001 | 0.020 | 0.159 | 0.001 | 0.004 | 0.001 | 0.008 | 0.003 | 0.012 | 0.001 | 62.6 | 1.05 |
| 6.4 | 0.028 | 0.002 | 0.000 | 0.011 | 0.103 | 0.000 | 0.003 | 0.001 | 0.008 | 0.002 | 0.007 | 0.000 | 40.7 | 0.724 |
| 6.6 | 0.008 | 0.001 | 0.000 | 0.003 | 0.031 | 0.000 | 0.001 | 0.000 | 0.003 | 0.000 | 0.002 | 0.000 | 19.6 | 0.365 |
| 6.8 | 0.001 | 0.000 | 0.000 | 0.000 | 0.003 | 0.000 | 0.000 | 0.000 | 0.000 | 0.000 | 0.000 | 0.000 | 6.36 | 0.121 |
| 11.6 | 0.000 | 0.000 | 0.000 | 0.000 | 0.000 | 0.000 | 0.016 | 0.000 | 0.000 | 0.000 | 0.000 | 0.000 | 144 | 1.69 |
| 11.8 | 0.000 | 0.000 | 0.000 | 0.001 | 0.001 | 0.000 | 0.313 | 0.000 | 0.000 | 0.000 | 0.000 | 0.000 | 471 | 5.53 |
| 12.0 | 0.001 | 0.001 | 0.000 | 0.005 | 0.008 | 0.000 | 1.415 | 0.000 | 0.000 | 0.000 | 0.000 | 0.000 | 897 | 10.5 |
| 12.2 | 0.001 | 0.002 | 0.000 | 0.007 | 0.011 | 0.000 | 1.700 | 0.000 | 0.000 | 0.000 | 0.001 | 0.000 | 1040 | 12.2 |
| 12.4 | 0.001 | 0.001 | 0.000 | 0.003 | 0.005 | 0.000 | 0.836 | 0.000 | 0.000 | 0.000 | 0.000 | 0.000 | 852 | 10 |
| 12.6 | 0.000 | 0.000 | 0.000 | 0.002 | 0.003 | 0.000 | 0.641 | 0.000 | 0.000 | 0.000 | 0.000 | 0.000 | 687 | 8.07 |
| 12.8 | 0.001 | 0.001 | 0.000 | 0.004 | 0.004 | 0.000 | 0.944 | 0.000 | 0.000 | 0.000 | 0.000 | 0.000 | 643 | 7.55 |
| 13.0 | 0.001 | 0.001 | 0.000 | 0.003 | 0.004 | 0.000 | 0.778 | 0.000 | 0.000 | 0.000 | 0.000 | 0.000 | 514 | 6.04 |
| 13.2 | 0.000 | 0.000 | 0.000 | 0.001 | 0.001 | 0.000 | 0.209 | 0.000 | 0.000 | 0.000 | 0.000 | 0.000 | 273 | 3.21 |
| 13.4 | 0.000 | 0.000 | 0.000 | 0.000 | 0.000 | 0.000 | 0.013 | 0.000 | 0.000 | 0.000 | 0.000 | 0.000 | 88.1 | 1.03 |
| 17.8 | 0.000 | 0.000 | 0.000 | 0.002 | 0.000 | 0.000 | 0.000 | 0.000 | 0.000 | 0.000 | 0.000 | 0.000 | 54.1 | 1.05 |
| 18.0 | 0.000 | 0.005 | 0.001 | 0.062 | 0.001 | 0.000 | 0.001 | 0.000 | 0.000 | 0.001 | 0.001 | 0.000 | 215 | 4.19 |
| 18.2 | 0.000 | 0.036 | 0.005 | 0.472 | 0.008 | 0.001 | 0.005 | 0.000 | 0.000 | 0.004 | 0.007 | 0.003 | 499 | 9.69 |
| 18.4 | 0.001 | 0.070 | 0.009 | 0.855 | 0.016 | 0.001 | 0.008 | 0.001 | 0.001 | 0.009 | 0.013 | 0.004 | 700 | 13.6 |
| 18.6 | 0.002 | 0.060 | 0.006 | 0.657 | 0.014 | 0.000 | 0.004 | 0.000 | 0.003 | 0.008 | 0.008 | 0.002 | 626 | 12.2 |
| 18.8 | 0.002 | 0.026 | 0.002 | 0.274 | 0.006 | 0.000 | 0.001 | 0.000 | 0.003 | 0.003 | 0.002 | 0.001 | 369 | 7.22 |
| 19.0 | 0.000 | 0.004 | 0.000 | 0.045 | 0.001 | 0.000 | 0.000 | 0.000 | 0.001 | 0.000 | 0.000 | 0.000 | 144 | 2.82 |
| 19.2 | 0.000 | 0.000 | 0.000 | 0.002 | 0.000 | 0.000 | 0.000 | 0.000 | 0.000 | 0.000 | 0.000 | 0.000 | 42 | 0.824 |
| 19.4 | 0.000 | 0.000 | 0.000 | 0.002 | 0.000 | 0.000 | 0.000 | 0.000 | 0.000 | 0.000 | 0.000 | 0.000 | 45.6 | 0.881 |
| 19.6 | 0.008 | 0.000 | 0.000 | 0.056 | 0.003 | 0.000 | 0.000 | 0.000 | 0.000 | 0.001 | 0.001 | 0.000 | 141 | 2.72 |
| 19.8 | 0.044 | 0.001 | 0.002 | 0.294 | 0.013 | 0.000 | 0.002 | 0.000 | 0.001 | 0.006 | 0.004 | 0.001 | 286 | 5.54 |
| 20.0 | 0.061 | 0.002 | 0.003 | 0.412 | 0.019 | 0.001 | 0.003 | 0.000 | 0.006 | 0.007 | 0.004 | 0.001 | 349 | 6.8 |
| 20.2 | 0.035 | 0.001 | 0.002 | 0.237 | 0.010 | 0.001 | 0.002 | 0.000 | 0.007 | 0.002 | 0.001 | 0.001 | 261 | 5.12 |
| 20.4 | 0.007 | 0.000 | 0.000 | 0.045 | 0.002 | 0.000 | 0.000 | 0.000 | 0.002 | 0.000 | 0.000 | 0.000 | 120 | 2.37 |
| 20.6 | 0.000 | 0.000 | 0.000 | 0.002 | 0.000 | 0.000 | 0.000 | 0.000 | 0.000 | 0.000 | 0.000 | 0.000 | 33.4 | 0.66 |
| 29.0 | 0.000 | 0.000 | 0.000 | 0.000 | 0.000 | 0.014 | 0.000 | 0.000 | 0.000 | 0.000 | 0.000 | 0.000 | 211 | 8.39 |
| 29.2 | 0.000 | 0.000 | 0.000 | 0.000 | 0.000 | 0.237 | 0.000 | 0.000 | 0.000 | 0.000 | 0.000 | 0.000 | 593 | 23.6 |
| 29.4 | 0.000 | 0.000 | 0.000 | 0.000 | 0.000 | 0.765 | 0.000 | 0.000 | 0.000 | 0.000 | 0.000 | 0.000 | 934 | 37.1 |
| 29.6 | 0.000 | 0.000 | 0.000 | 0.000 | 0.000 | 0.501 | 0.000 | 0.000 | 0.000 | 0.000 | 0.000 | 0.000 | 894 | 35.5 |
| 29.8 | 0.000 | 0.000 | 0.000 | 0.000 | 0.000 | 0.206 | 0.000 | 0.000 | 0.000 | 0.000 | 0.000 | 0.000 | 686 | 27.3 |
| 30.0 | 0.000 | 0.000 | 0.000 | 0.000 | 0.000 | 0.416 | 0.000 | 0.000 | 0.000 | 0.000 | 0.000 | 0.000 | 561 | 22.3 |
| 30.2 | 0.000 | 0.000 | 0.000 | 0.000 | 0.000 | 0.203 | 0.000 | 0.000 | 0.000 | 0.000 | 0.000 | 0.000 | 379 | 15.1 |
| 30.4 | 0.000 | 0.000 | 0.000 | 0.000 | 0.000 | 0.017 | 0.000 | 0.000 | 0.000 | 0.000 | 0.000 | 0.000 | 155 | 6.17 |

The peaks at 1.5 keV are below. A peak's place in LAK is the energy that has the same share of the electrons above it.

| Phase | Binding energy (eV) | In LAK (eV) | Height (b/eV per atom) | Made of |
| --- | --- | --- | --- | --- |
| S2 | 1.6 ± 0.1 | 1.5 | 72.8 | O p 64%, K p 10%, Cr d 10% |
| S2 | 4.9 ± 0.1 | 4.8 | 85 | O p 40%, O s 25% |
| S2 | 6.0 ± 0.1 | 5.9 | 75.1 | O s 39%, B s 23%, O p 20% |
| S2 | 12.2 ± <0.1 | 12.2 | 1040 | K p 99% |
| S2 | 18.4 ± 0.4 | 18.8 | 700 | O s 98% |
| S2 | 20.0 ± 0.3 | 20.3 | 349 | O s 93% |
| S2 | 29.5 ± 0.3 | 29.8 | 962 | K s 100% |

### KBO2, a competing phase

In r²SCAN, on a 5×4×4 mesh, the highest filled level is at 1.5239 eV. The settings and the last cycles are below, and then, as a sample of VASP's projections, those of the highest filled band at the first k-point. The atoms are 6 B, 12 O, 6 K, in that order.

```
ENCUT = 500
ISMEAR = 0
SIGMA = 0.03
METAGGA = R2SCAN
LORBIT = 1
RWIGS = 0.85 0.85 1.45

       N       E                     dE             d eps       ncg     rms          rms(c)
DAV:   8    -0.226250445213E+03    0.18135E-04   -0.28644E-04  6192   0.838E-02    0.935E-03
DAV:   9    -0.226250439159E+03    0.60538E-05   -0.10960E-05  3304   0.307E-02
   1 F= -.22625044E+03 E0= -.22625044E+03  d E =-.463125E-26

band    72 # energy    1.52392174 # occ.  2.00000000
ion      s     py     pz     px    dxy    dyz    dz2    dxz  x2-y2    tot
    1  0.000  0.000  0.000  0.000  0.001  0.000  0.000  0.000  0.002  0.003
    2  0.000  0.000  0.000  0.000  0.001  0.000  0.000  0.000  0.002  0.003
    3  0.000  0.000  0.000  0.000  0.001  0.000  0.000  0.000  0.002  0.003
    4  0.000  0.000  0.000  0.000  0.003  0.000  0.000  0.000  0.000  0.003
    5  0.000  0.000  0.000  0.000  0.001  0.000  0.000  0.000  0.002  0.003
    6  0.000  0.000  0.000  0.000  0.003  0.000  0.000  0.000  0.000  0.003
    7  0.000  0.014  0.000  0.000  0.000  0.000  0.000  0.000  0.000  0.014
    8  0.000  0.004  0.000  0.011  0.000  0.000  0.000  0.000  0.000  0.014
    9  0.000  0.004  0.000  0.011  0.000  0.000  0.000  0.000  0.000  0.014
   10  0.000  0.004  0.000  0.011  0.000  0.000  0.000  0.000  0.000  0.014
   11  0.000  0.014  0.000  0.000  0.000  0.000  0.000  0.000  0.000  0.014
   12  0.000  0.004  0.000  0.011  0.000  0.000  0.000  0.000  0.000  0.014
   13  0.000  0.102  0.000  0.000  0.000  0.000  0.000  0.000  0.000  0.102
   14  0.000  0.026  0.000  0.077  0.000  0.000  0.000  0.000  0.000  0.102
   15  0.000  0.025  0.000  0.076  0.000  0.000  0.000  0.000  0.000  0.102
   16  0.000  0.102  0.000  0.000  0.000  0.000  0.000  0.000  0.000  0.102
   17  0.000  0.026  0.000  0.077  0.000  0.000  0.000  0.000  0.000  0.102
   18  0.000  0.025  0.000  0.076  0.000  0.000  0.000  0.000  0.000  0.102
   19  0.000  0.000  0.000  0.001  0.000  0.001  0.000  0.000  0.000  0.002
   20  0.000  0.000  0.000  0.001  0.000  0.001  0.000  0.000  0.000  0.002
   21  0.000  0.001  0.000  0.000  0.000  0.000  0.000  0.001  0.000  0.002
   22  0.000  0.000  0.000  0.001  0.000  0.001  0.000  0.000  0.000  0.002
   23  0.000  0.000  0.000  0.001  0.000  0.001  0.000  0.000  0.000  0.002
   24  0.000  0.001  0.000  0.000  0.000  0.000  0.000  0.001  0.000  0.002
tot    0.000  0.352  0.000  0.352  0.010  0.002  0.000  0.002  0.010  0.729
```

In LAK, on a 5×4×4 mesh, the highest filled level is at 1.5448 eV. The settings and the last cycles are below, and then, as a sample of VASP's projections, those of the highest filled band at the first k-point. The atoms are 6 B, 12 O, 6 K, in that order.

```
ENCUT = 500
ISMEAR = 0
SIGMA = 0.03
METAGGA = LAK
LORBIT = 1
RWIGS = 0.85 0.85 1.45

       N       E                     dE             d eps       ncg     rms          rms(c)
DAV:   7    -0.160282042271E+03   -0.15626E-03   -0.43883E-04  6800   0.106E-01    0.269E-02
DAV:   8    -0.160282061099E+03   -0.18828E-04   -0.26399E-05  3840   0.572E-02
   1 F= -.16028206E+03 E0= -.16028206E+03  d E =-.579741E-11

band    72 # energy    1.54477751 # occ.  2.00000000
ion      s     py     pz     px    dxy    dyz    dz2    dxz  x2-y2    tot
    1  0.000  0.000  0.000  0.000  0.001  0.000  0.000  0.000  0.002  0.003
    2  0.000  0.000  0.000  0.000  0.001  0.000  0.000  0.000  0.002  0.003
    3  0.000  0.000  0.000  0.000  0.001  0.000  0.000  0.000  0.002  0.003
    4  0.000  0.000  0.000  0.000  0.003  0.000  0.000  0.000  0.000  0.003
    5  0.000  0.000  0.000  0.000  0.001  0.000  0.000  0.000  0.002  0.003
    6  0.000  0.000  0.000  0.000  0.003  0.000  0.000  0.000  0.000  0.003
    7  0.000  0.014  0.000  0.000  0.000  0.000  0.000  0.000  0.000  0.014
    8  0.000  0.003  0.000  0.010  0.000  0.000  0.000  0.000  0.000  0.014
    9  0.000  0.003  0.000  0.010  0.000  0.000  0.000  0.000  0.000  0.014
   10  0.000  0.003  0.000  0.010  0.000  0.000  0.000  0.000  0.000  0.014
   11  0.000  0.014  0.000  0.000  0.000  0.000  0.000  0.000  0.000  0.014
   12  0.000  0.003  0.000  0.010  0.000  0.000  0.000  0.000  0.000  0.014
   13  0.000  0.102  0.000  0.000  0.000  0.000  0.000  0.000  0.000  0.102
   14  0.000  0.026  0.000  0.077  0.000  0.000  0.000  0.000  0.000  0.102
   15  0.000  0.026  0.000  0.077  0.000  0.000  0.000  0.000  0.000  0.102
   16  0.000  0.102  0.000  0.000  0.000  0.000  0.000  0.000  0.000  0.102
   17  0.000  0.026  0.000  0.077  0.000  0.000  0.000  0.000  0.000  0.102
   18  0.000  0.026  0.000  0.077  0.000  0.000  0.000  0.000  0.000  0.102
   19  0.000  0.000  0.000  0.001  0.000  0.001  0.000  0.000  0.000  0.002
   20  0.000  0.000  0.000  0.001  0.000  0.001  0.000  0.000  0.000  0.002
   21  0.000  0.001  0.000  0.000  0.000  0.000  0.000  0.001  0.000  0.002
   22  0.000  0.000  0.000  0.001  0.000  0.001  0.000  0.000  0.000  0.002
   23  0.000  0.000  0.000  0.001  0.000  0.001  0.000  0.000  0.000  0.002
   24  0.000  0.001  0.000  0.000  0.000  0.000  0.000  0.001  0.000  0.002
tot    0.000  0.351  0.000  0.351  0.010  0.002  0.000  0.002  0.010  0.727
```

The filled states of r²SCAN, per eV and atom, summed from VASP's projections with a Gaussian of standard deviation 0.15 eV, and the two spectra in barns per eV and atom, are below. Rows with next to no filled states are left out.

| Binding energy (eV) | B s | B p | B d | O s | O p | O d | K s | K p | K d | At 1.5 keV | At 6 keV |
| --- | --- | --- | --- | --- | --- | --- | --- | --- | --- | --- | --- |
| -0.4 | 0.000 | 0.000 | 0.000 | 0.000 | 0.001 | 0.000 | 0.000 | 0.000 | 0.000 | 1.53 | 0.0102 |
| -0.2 | 0.000 | 0.000 | 0.000 | 0.000 | 0.020 | 0.000 | 0.000 | 0.000 | 0.000 | 6.14 | 0.0414 |
| 0.0 | 0.000 | 0.001 | 0.004 | 0.000 | 0.161 | 0.000 | 0.000 | 0.002 | 0.002 | 14 | 0.0973 |
| 0.2 | 0.000 | 0.001 | 0.007 | 0.000 | 0.273 | 0.000 | 0.001 | 0.004 | 0.004 | 20.7 | 0.152 |
| 0.4 | 0.000 | 0.001 | 0.003 | 0.001 | 0.140 | 0.000 | 0.001 | 0.002 | 0.002 | 29.2 | 0.234 |
| 0.6 | 0.001 | 0.009 | 0.008 | 0.005 | 0.379 | 0.001 | 0.001 | 0.007 | 0.005 | 48.3 | 0.41 |
| 0.8 | 0.003 | 0.018 | 0.016 | 0.009 | 0.796 | 0.002 | 0.003 | 0.014 | 0.011 | 66.5 | 0.566 |
| 1.0 | 0.001 | 0.015 | 0.012 | 0.004 | 0.640 | 0.001 | 0.003 | 0.010 | 0.008 | 64.6 | 0.539 |
| 1.2 | 0.000 | 0.013 | 0.008 | 0.001 | 0.473 | 0.001 | 0.002 | 0.007 | 0.006 | 47.5 | 0.384 |
| 1.4 | 0.000 | 0.007 | 0.004 | 0.000 | 0.232 | 0.001 | 0.001 | 0.004 | 0.003 | 30.2 | 0.243 |
| 1.6 | 0.001 | 0.003 | 0.002 | 0.001 | 0.077 | 0.000 | 0.000 | 0.001 | 0.001 | 25.7 | 0.22 |
| 1.8 | 0.005 | 0.018 | 0.008 | 0.005 | 0.322 | 0.000 | 0.001 | 0.005 | 0.002 | 36 | 0.325 |
| 2.0 | 0.009 | 0.030 | 0.013 | 0.008 | 0.541 | 0.001 | 0.002 | 0.008 | 0.004 | 41.3 | 0.379 |
| 2.2 | 0.003 | 0.012 | 0.005 | 0.003 | 0.208 | 0.000 | 0.001 | 0.002 | 0.002 | 28.6 | 0.264 |
| 2.4 | 0.000 | 0.002 | 0.001 | 0.000 | 0.023 | 0.000 | 0.000 | 0.000 | 0.000 | 13.4 | 0.118 |
| 2.6 | 0.000 | 0.007 | 0.001 | 0.000 | 0.061 | 0.000 | 0.000 | 0.000 | 0.000 | 10.9 | 0.0796 |
| 2.8 | 0.000 | 0.021 | 0.002 | 0.000 | 0.185 | 0.001 | 0.000 | 0.001 | 0.001 | 21.3 | 0.18 |
| 3.0 | 0.003 | 0.032 | 0.002 | 0.004 | 0.247 | 0.001 | 0.000 | 0.003 | 0.001 | 46.7 | 0.489 |
| 3.2 | 0.021 | 0.084 | 0.005 | 0.028 | 0.530 | 0.003 | 0.001 | 0.009 | 0.004 | 84.4 | 0.983 |
| 3.4 | 0.041 | 0.133 | 0.009 | 0.049 | 0.811 | 0.006 | 0.003 | 0.016 | 0.006 | 102 | 1.25 |
| 3.6 | 0.023 | 0.067 | 0.005 | 0.025 | 0.418 | 0.003 | 0.003 | 0.008 | 0.003 | 75.9 | 0.946 |
| 3.8 | 0.004 | 0.010 | 0.001 | 0.004 | 0.064 | 0.000 | 0.001 | 0.001 | 0.000 | 33.6 | 0.424 |
| 4.0 | 0.000 | 0.000 | 0.000 | 0.000 | 0.003 | 0.000 | 0.000 | 0.000 | 0.000 | 9.13 | 0.114 |
| 4.2 | 0.000 | 0.002 | 0.000 | 0.000 | 0.007 | 0.000 | 0.000 | 0.000 | 0.000 | 2.92 | 0.0261 |
| 4.4 | 0.000 | 0.009 | 0.000 | 0.000 | 0.044 | 0.000 | 0.000 | 0.000 | 0.000 | 3.63 | 0.0218 |
| 4.6 | 0.000 | 0.014 | 0.000 | 0.000 | 0.066 | 0.000 | 0.000 | 0.001 | 0.000 | 5.1 | 0.0317 |
| 4.8 | 0.000 | 0.012 | 0.000 | 0.000 | 0.056 | 0.000 | 0.000 | 0.001 | 0.000 | 6.44 | 0.0498 |
| 5.0 | 0.000 | 0.011 | 0.000 | 0.000 | 0.050 | 0.000 | 0.000 | 0.001 | 0.000 | 11.4 | 0.123 |
| 5.2 | 0.001 | 0.018 | 0.001 | 0.005 | 0.096 | 0.001 | 0.000 | 0.003 | 0.000 | 24.4 | 0.312 |
| 5.4 | 0.003 | 0.038 | 0.002 | 0.025 | 0.238 | 0.001 | 0.001 | 0.007 | 0.001 | 38.1 | 0.515 |
| 5.6 | 0.003 | 0.029 | 0.002 | 0.024 | 0.198 | 0.001 | 0.001 | 0.005 | 0.001 | 35.5 | 0.491 |
| 5.8 | 0.001 | 0.005 | 0.000 | 0.005 | 0.036 | 0.000 | 0.000 | 0.001 | 0.000 | 18.7 | 0.262 |
| 6.0 | 0.000 | 0.000 | 0.000 | 0.000 | 0.001 | 0.000 | 0.000 | 0.000 | 0.000 | 5.48 | 0.0773 |
| 6.6 | 0.000 | 0.001 | 0.000 | 0.000 | 0.002 | 0.000 | 0.000 | 0.000 | 0.000 | 2.95 | 0.0191 |
| 6.8 | 0.000 | 0.021 | 0.001 | 0.000 | 0.054 | 0.000 | 0.000 | 0.001 | 0.000 | 8.96 | 0.0581 |
| 7.0 | 0.000 | 0.088 | 0.002 | 0.000 | 0.226 | 0.001 | 0.000 | 0.005 | 0.000 | 14.9 | 0.0975 |
| 7.2 | 0.000 | 0.063 | 0.002 | 0.000 | 0.164 | 0.001 | 0.000 | 0.004 | 0.000 | 14.8 | 0.107 |
| 7.4 | 0.001 | 0.008 | 0.000 | 0.000 | 0.022 | 0.000 | 0.000 | 0.000 | 0.000 | 16.9 | 0.178 |
| 7.6 | 0.017 | 0.009 | 0.001 | 0.004 | 0.058 | 0.001 | 0.000 | 0.001 | 0.000 | 38 | 0.484 |
| 7.8 | 0.103 | 0.054 | 0.005 | 0.025 | 0.348 | 0.004 | 0.000 | 0.008 | 0.000 | 68.2 | 0.886 |
| 8.0 | 0.107 | 0.056 | 0.006 | 0.026 | 0.362 | 0.004 | 0.000 | 0.007 | 0.000 | 68.9 | 0.896 |
| 8.2 | 0.019 | 0.010 | 0.001 | 0.005 | 0.065 | 0.001 | 0.000 | 0.001 | 0.000 | 37.8 | 0.492 |
| 8.4 | 0.001 | 0.000 | 0.000 | 0.000 | 0.002 | 0.000 | 0.000 | 0.000 | 0.000 | 11.2 | 0.146 |
| 10.8 | 0.000 | 0.000 | 0.000 | 0.000 | 0.000 | 0.000 | 0.000 | 0.019 | 0.000 | 162 | 1.9 |
| 11.0 | 0.000 | 0.000 | 0.000 | 0.001 | 0.001 | 0.000 | 0.000 | 0.363 | 0.000 | 535 | 6.27 |
| 11.2 | 0.001 | 0.001 | 0.000 | 0.003 | 0.005 | 0.000 | 0.000 | 1.516 | 0.000 | 1080 | 12.7 |
| 11.4 | 0.002 | 0.002 | 0.000 | 0.006 | 0.011 | 0.000 | 0.000 | 2.188 | 0.000 | 1420 | 16.6 |
| 11.6 | 0.002 | 0.002 | 0.000 | 0.005 | 0.013 | 0.000 | 0.000 | 1.826 | 0.000 | 1260 | 14.8 |
| 11.8 | 0.001 | 0.001 | 0.000 | 0.003 | 0.007 | 0.000 | 0.000 | 0.829 | 0.000 | 766 | 8.98 |
| 12.0 | 0.000 | 0.000 | 0.000 | 0.000 | 0.001 | 0.000 | 0.000 | 0.124 | 0.000 | 304 | 3.56 |
| 12.2 | 0.000 | 0.000 | 0.000 | 0.000 | 0.000 | 0.000 | 0.000 | 0.004 | 0.000 | 74.8 | 0.877 |
| 17.6 | 0.001 | 0.002 | 0.000 | 0.020 | 0.001 | 0.000 | 0.000 | 0.000 | 0.000 | 135 | 2.62 |
| 17.8 | 0.010 | 0.029 | 0.004 | 0.260 | 0.012 | 0.001 | 0.000 | 0.002 | 0.000 | 370 | 7.18 |
| 18.0 | 0.036 | 0.083 | 0.011 | 0.788 | 0.035 | 0.002 | 0.001 | 0.006 | 0.000 | 572 | 11.1 |
| 18.2 | 0.028 | 0.056 | 0.008 | 0.551 | 0.025 | 0.001 | 0.001 | 0.004 | 0.000 | 496 | 9.61 |
| 18.4 | 0.004 | 0.008 | 0.001 | 0.080 | 0.004 | 0.000 | 0.000 | 0.001 | 0.000 | 240 | 4.65 |
| 18.6 | 0.000 | 0.000 | 0.000 | 0.002 | 0.000 | 0.000 | 0.000 | 0.000 | 0.000 | 64.3 | 1.25 |
| 19.4 | 0.000 | 0.000 | 0.000 | 0.001 | 0.000 | 0.000 | 0.000 | 0.000 | 0.000 | 35.5 | 0.689 |
| 19.6 | 0.002 | 0.002 | 0.000 | 0.033 | 0.001 | 0.000 | 0.000 | 0.000 | 0.000 | 148 | 2.87 |
| 19.8 | 0.020 | 0.024 | 0.005 | 0.339 | 0.006 | 0.001 | 0.000 | 0.001 | 0.000 | 333 | 6.46 |
| 20.0 | 0.035 | 0.043 | 0.009 | 0.599 | 0.010 | 0.001 | 0.000 | 0.002 | 0.000 | 406 | 7.88 |
| 20.2 | 0.011 | 0.013 | 0.003 | 0.183 | 0.003 | 0.000 | 0.000 | 0.000 | 0.000 | 268 | 5.21 |
| 20.4 | 0.001 | 0.001 | 0.000 | 0.010 | 0.000 | 0.000 | 0.000 | 0.000 | 0.000 | 95.9 | 1.86 |
| 21.0 | 0.001 | 0.000 | 0.000 | 0.004 | 0.000 | 0.000 | 0.000 | 0.000 | 0.000 | 41.7 | 0.804 |
| 21.2 | 0.012 | 0.002 | 0.001 | 0.075 | 0.003 | 0.000 | 0.000 | 0.000 | 0.000 | 120 | 2.3 |
| 21.4 | 0.041 | 0.007 | 0.002 | 0.263 | 0.009 | 0.000 | 0.000 | 0.000 | 0.000 | 187 | 3.6 |
| 21.6 | 0.026 | 0.005 | 0.001 | 0.165 | 0.006 | 0.000 | 0.000 | 0.000 | 0.000 | 158 | 3.05 |
| 21.8 | 0.003 | 0.001 | 0.000 | 0.018 | 0.001 | 0.000 | 0.000 | 0.000 | 0.000 | 73 | 1.41 |
| 28.2 | 0.000 | 0.000 | 0.000 | 0.000 | 0.000 | 0.000 | 0.010 | 0.000 | 0.000 | 250 | 9.95 |
| 28.4 | 0.000 | 0.000 | 0.000 | 0.000 | 0.000 | 0.000 | 0.243 | 0.000 | 0.000 | 782 | 31.1 |
| 28.6 | 0.000 | 0.000 | 0.000 | 0.000 | 0.000 | 0.000 | 1.080 | 0.000 | 0.000 | 1340 | 53.1 |
| 28.8 | 0.000 | 0.000 | 0.000 | 0.000 | 0.000 | 0.000 | 0.887 | 0.000 | 0.000 | 1240 | 49.5 |
| 29.0 | 0.000 | 0.000 | 0.000 | 0.000 | 0.000 | 0.000 | 0.135 | 0.000 | 0.000 | 634 | 25.2 |
| 29.2 | 0.000 | 0.000 | 0.000 | 0.000 | 0.000 | 0.000 | 0.004 | 0.000 | 0.000 | 176 | 7.01 |

The peaks at 1.5 keV are below. A peak's place in LAK is the energy that has the same share of the electrons above it.

| Phase | Binding energy (eV) | In LAK (eV) | Height (b/eV per atom) | Made of |
| --- | --- | --- | --- | --- |
| KBO2 | 0.9 ± <0.1 | 0.9 | 68.3 | O p 74%, K p 12% |
| KBO2 | 2.0 ± 0.1 | 2.1 | 41.3 | O p 68%, O s 13% |
| KBO2 | 3.4 ± 0.1 | 3.5 | 102 | O p 45%, O s 34% |
| KBO2 | 5.5 ± <0.1 | 5.5 | 39.4 | O s 51%, O p 35%, K p 10% |
| KBO2 | 7.9 ± 0.1 | 8.0 | 74 | B s 36%, O p 29%, O s 28% |
| KBO2 | 11.4 ± 0.1 | 11.5 | 1420 | K p 100% |
| KBO2 | 18.1 ± 0.5 | 18.6 | 572 | O s 98% |
| KBO2 | 20.0 ± 0.5 | 20.5 | 406 | O s 98% |
| KBO2 | 21.4 ± 0.5 | 21.9 | 187 | O s 95% |
| KBO2 | 28.7 ± 0.4 | 29.1 | 1390 | K s 100% |

### KCrO2, a competing phase

In r²SCAN+U, on a 10×10×3 mesh, the highest filled level is at 6.3510 eV. The settings and the last cycles are below, and then, as a sample of VASP's projections, those of the highest filled band of spin up at the first k-point. The atoms are 4 O, 2 K, 2 Cr, in that order.

```
ENCUT = 500
ISMEAR = 0
SIGMA = 0.03
ISPIN = 2
LDAU = True
LDAUL = -1 -1 2
LDAUU = 0.0 0.0 2.2
METAGGA = R2SCAN
LORBIT = 1
RWIGS = 0.85 1.45 1.39

       N       E                     dE             d eps       ncg     rms          rms(c)
DAV:  17    -0.896949382665E+02    0.99061E-05   -0.92893E-06  5000   0.897E-02    0.238E-02
DAV:  18    -0.896949376340E+02    0.63249E-06   -0.23216E-05  5760   0.744E-02
   1 F= -.89694938E+02 E0= -.89694938E+02  d E =-.220078E-35  mag=     5.9996

band    38 # energy    6.24151883 # occ.  1.00000000
ion      s     py     pz     px    dxy    dyz    dz2    dxz  x2-y2  fy3x2   fxyz   fyz2    fz3   fxz2   fzx2    fx3    tot
    1  0.003  0.000  0.054  0.000  0.000  0.000  0.000  0.000  0.000  0.000  0.000  0.000  0.000  0.000  0.000  0.000  0.058
    2  0.003  0.000  0.054  0.000  0.000  0.000  0.000  0.000  0.000  0.000  0.000  0.000  0.000  0.000  0.000  0.000  0.058
    3  0.003  0.000  0.054  0.000  0.000  0.000  0.000  0.000  0.000  0.000  0.000  0.000  0.000  0.000  0.000  0.000  0.058
    4  0.003  0.000  0.054  0.000  0.000  0.000  0.000  0.000  0.000  0.000  0.000  0.000  0.000  0.000  0.000  0.000  0.058
    5  0.000  0.000  0.002  0.000  0.000  0.000  0.000  0.000  0.000  0.000  0.000  0.000  0.000  0.000  0.000  0.000  0.002
    6  0.000  0.000  0.002  0.000  0.000  0.000  0.000  0.000  0.000  0.000  0.000  0.000  0.000  0.000  0.000  0.000  0.002
    7  0.030  0.000  0.000  0.000  0.000  0.000  0.303  0.000  0.000  0.000  0.000  0.000  0.000  0.000  0.000  0.000  0.333
    8  0.030  0.000  0.000  0.000  0.000  0.000  0.303  0.000  0.000  0.000  0.000  0.000  0.000  0.000  0.000  0.000  0.333
tot    0.071  0.000  0.221  0.000  0.000  0.000  0.608  0.000  0.000  0.000  0.000  0.000  0.001  0.000  0.000  0.000  0.900
```

In LAK+U, on a 10×10×3 mesh, the highest filled level is at 6.3666 eV. The settings and the last cycles are below, and then, as a sample of VASP's projections, those of the highest filled band of spin up at the first k-point. The atoms are 4 O, 2 K, 2 Cr, in that order.

```
ENCUT = 500
ISMEAR = 0
SIGMA = 0.03
ISPIN = 2
LDAU = True
LDAUL = -1 -1 2
LDAUU = 0.0 0.0 2.2
METAGGA = LAK
LORBIT = 1
RWIGS = 0.85 1.45 1.39

       N       E                     dE             d eps       ncg     rms          rms(c)
DAV:  18    -0.399138767704E+02    0.11061E-04   -0.58012E-06  4752   0.841E-02    0.165E-02
DAV:  19    -0.399138835429E+02   -0.67725E-05   -0.48178E-05  7040   0.980E-02
   1 F= -.39913884E+02 E0= -.39913884E+02  d E =-.669578E-37  mag=     5.9998

band    38 # energy    6.24773369 # occ.  1.00000000
ion      s     py     pz     px    dxy    dyz    dz2    dxz  x2-y2  fy3x2   fxyz   fyz2    fz3   fxz2   fzx2    fx3    tot
    1  0.003  0.000  0.058  0.000  0.000  0.000  0.000  0.000  0.000  0.000  0.000  0.000  0.000  0.000  0.000  0.000  0.061
    2  0.003  0.000  0.058  0.000  0.000  0.000  0.000  0.000  0.000  0.000  0.000  0.000  0.000  0.000  0.000  0.000  0.061
    3  0.003  0.000  0.058  0.000  0.000  0.000  0.000  0.000  0.000  0.000  0.000  0.000  0.000  0.000  0.000  0.000  0.061
    4  0.003  0.000  0.058  0.000  0.000  0.000  0.000  0.000  0.000  0.000  0.000  0.000  0.000  0.000  0.000  0.000  0.061
    5  0.000  0.000  0.002  0.000  0.000  0.000  0.000  0.000  0.000  0.000  0.000  0.000  0.001  0.000  0.000  0.000  0.003
    6  0.000  0.000  0.002  0.000  0.000  0.000  0.000  0.000  0.000  0.000  0.000  0.000  0.001  0.000  0.000  0.000  0.003
    7  0.030  0.000  0.000  0.000  0.000  0.000  0.294  0.000  0.000  0.000  0.000  0.000  0.000  0.000  0.000  0.000  0.324
    8  0.030  0.000  0.000  0.000  0.000  0.000  0.294  0.000  0.000  0.000  0.000  0.000  0.000  0.000  0.000  0.000  0.324
tot    0.071  0.000  0.236  0.000  0.000  0.000  0.589  0.000  0.000  0.000  0.000  0.000  0.001  0.000  0.000  0.000  0.897
```

The filled states of r²SCAN+U, per eV and atom, summed from VASP's projections with a Gaussian of standard deviation 0.15 eV, and the two spectra in barns per eV and atom, are below. Rows with next to no filled states are left out.

| Binding energy (eV) | O s | O p | K s | K p | K d | Cr s | Cr p | Cr d | Cr f | At 1.5 keV | At 6 keV |
| --- | --- | --- | --- | --- | --- | --- | --- | --- | --- | --- | --- |
| -0.4 | 0.000 | 0.000 | 0.000 | 0.000 | 0.000 | 0.000 | 0.000 | 0.001 | 0.000 | 3.05 | 0.024 |
| -0.2 | 0.000 | 0.008 | 0.000 | 0.000 | 0.000 | 0.000 | 0.000 | 0.016 | 0.000 | 12.4 | 0.0933 |
| 0.0 | 0.000 | 0.046 | 0.001 | 0.001 | 0.000 | 0.002 | 0.003 | 0.095 | 0.001 | 32.7 | 0.234 |
| 0.2 | 0.000 | 0.111 | 0.001 | 0.002 | 0.001 | 0.003 | 0.009 | 0.245 | 0.003 | 59.4 | 0.409 |
| 0.4 | 0.000 | 0.148 | 0.001 | 0.002 | 0.002 | 0.004 | 0.012 | 0.348 | 0.004 | 80 | 0.535 |
| 0.6 | 0.000 | 0.136 | 0.001 | 0.001 | 0.002 | 0.004 | 0.010 | 0.357 | 0.004 | 90.4 | 0.589 |
| 0.8 | 0.001 | 0.115 | 0.000 | 0.001 | 0.002 | 0.004 | 0.007 | 0.387 | 0.003 | 98.9 | 0.642 |
| 1.0 | 0.001 | 0.142 | 0.001 | 0.002 | 0.003 | 0.008 | 0.005 | 0.530 | 0.004 | 104 | 0.701 |
| 1.2 | 0.001 | 0.212 | 0.001 | 0.004 | 0.004 | 0.006 | 0.006 | 0.364 | 0.009 | 94.6 | 0.681 |
| 1.4 | 0.001 | 0.336 | 0.002 | 0.006 | 0.006 | 0.002 | 0.010 | 0.134 | 0.016 | 76.1 | 0.604 |
| 1.6 | 0.001 | 0.366 | 0.002 | 0.005 | 0.007 | 0.002 | 0.014 | 0.059 | 0.017 | 63.9 | 0.564 |
| 1.8 | 0.001 | 0.364 | 0.002 | 0.005 | 0.007 | 0.001 | 0.018 | 0.042 | 0.015 | 61.9 | 0.579 |
| 2.0 | 0.001 | 0.399 | 0.002 | 0.007 | 0.008 | 0.002 | 0.023 | 0.058 | 0.015 | 66.7 | 0.631 |
| 2.2 | 0.001 | 0.416 | 0.001 | 0.007 | 0.007 | 0.002 | 0.027 | 0.069 | 0.015 | 73.9 | 0.694 |
| 2.4 | 0.001 | 0.423 | 0.001 | 0.007 | 0.007 | 0.002 | 0.029 | 0.090 | 0.013 | 83 | 0.77 |
| 2.6 | 0.001 | 0.464 | 0.001 | 0.009 | 0.008 | 0.003 | 0.031 | 0.126 | 0.012 | 95.2 | 0.881 |
| 2.8 | 0.002 | 0.559 | 0.002 | 0.011 | 0.010 | 0.006 | 0.034 | 0.182 | 0.013 | 104 | 0.966 |
| 3.0 | 0.002 | 0.472 | 0.002 | 0.008 | 0.008 | 0.006 | 0.025 | 0.168 | 0.009 | 102 | 0.959 |
| 3.2 | 0.001 | 0.418 | 0.001 | 0.005 | 0.006 | 0.008 | 0.018 | 0.169 | 0.006 | 98.2 | 0.955 |
| 3.4 | 0.001 | 0.443 | 0.001 | 0.006 | 0.005 | 0.012 | 0.018 | 0.217 | 0.006 | 101 | 1.04 |
| 3.6 | 0.001 | 0.392 | 0.001 | 0.008 | 0.006 | 0.015 | 0.017 | 0.226 | 0.005 | 105 | 1.22 |
| 3.8 | 0.003 | 0.369 | 0.002 | 0.009 | 0.006 | 0.020 | 0.025 | 0.164 | 0.004 | 110 | 1.5 |
| 4.0 | 0.006 | 0.460 | 0.003 | 0.012 | 0.008 | 0.025 | 0.047 | 0.117 | 0.004 | 116 | 1.78 |
| 4.2 | 0.006 | 0.419 | 0.003 | 0.010 | 0.007 | 0.026 | 0.046 | 0.100 | 0.003 | 115 | 1.9 |
| 4.4 | 0.005 | 0.340 | 0.003 | 0.008 | 0.006 | 0.029 | 0.033 | 0.107 | 0.003 | 107 | 1.87 |
| 4.6 | 0.005 | 0.290 | 0.002 | 0.009 | 0.004 | 0.032 | 0.024 | 0.116 | 0.002 | 95.1 | 1.74 |
| 4.8 | 0.004 | 0.216 | 0.002 | 0.007 | 0.003 | 0.028 | 0.015 | 0.108 | 0.002 | 80.2 | 1.5 |
| 5.0 | 0.003 | 0.160 | 0.002 | 0.005 | 0.002 | 0.021 | 0.010 | 0.098 | 0.001 | 64 | 1.21 |
| 5.2 | 0.002 | 0.113 | 0.002 | 0.004 | 0.001 | 0.017 | 0.006 | 0.078 | 0.001 | 48.9 | 0.948 |
| 5.4 | 0.001 | 0.077 | 0.001 | 0.003 | 0.001 | 0.014 | 0.004 | 0.056 | 0.001 | 35.8 | 0.725 |
| 5.6 | 0.001 | 0.050 | 0.001 | 0.002 | 0.001 | 0.012 | 0.002 | 0.036 | 0.000 | 24.5 | 0.53 |
| 5.8 | 0.000 | 0.031 | 0.000 | 0.001 | 0.000 | 0.008 | 0.001 | 0.022 | 0.000 | 14.9 | 0.34 |
| 6.0 | 0.000 | 0.009 | 0.000 | 0.000 | 0.000 | 0.003 | 0.000 | 0.007 | 0.000 | 7 | 0.167 |
| 6.2 | 0.000 | 0.001 | 0.000 | 0.000 | 0.000 | 0.000 | 0.000 | 0.001 | 0.000 | 2.28 | 0.0556 |
| 12.6 | 0.000 | 0.000 | 0.000 | 0.013 | 0.000 | 0.000 | 0.000 | 0.000 | 0.000 | 64.7 | 0.76 |
| 12.8 | 0.000 | 0.000 | 0.000 | 0.138 | 0.000 | 0.000 | 0.000 | 0.000 | 0.000 | 234 | 2.76 |
| 13.0 | 0.003 | 0.001 | 0.000 | 0.537 | 0.000 | 0.000 | 0.000 | 0.000 | 0.000 | 585 | 6.91 |
| 13.2 | 0.019 | 0.008 | 0.000 | 1.473 | 0.001 | 0.001 | 0.001 | 0.002 | 0.001 | 978 | 11.6 |
| 13.4 | 0.025 | 0.010 | 0.000 | 1.729 | 0.001 | 0.001 | 0.001 | 0.003 | 0.001 | 1050 | 12.4 |
| 13.6 | 0.008 | 0.003 | 0.000 | 0.718 | 0.001 | 0.000 | 0.000 | 0.001 | 0.000 | 748 | 8.87 |
| 13.8 | 0.004 | 0.001 | 0.000 | 0.373 | 0.001 | 0.000 | 0.000 | 0.000 | 0.000 | 438 | 5.2 |
| 14.0 | 0.005 | 0.001 | 0.001 | 0.307 | 0.001 | 0.000 | 0.000 | 0.000 | 0.000 | 312 | 3.72 |
| 14.2 | 0.007 | 0.001 | 0.001 | 0.323 | 0.001 | 0.000 | 0.000 | 0.001 | 0.000 | 318 | 3.82 |
| 14.4 | 0.013 | 0.002 | 0.001 | 0.502 | 0.001 | 0.000 | 0.001 | 0.001 | 0.000 | 356 | 4.28 |
| 14.6 | 0.015 | 0.002 | 0.000 | 0.475 | 0.001 | 0.000 | 0.001 | 0.001 | 0.000 | 318 | 3.83 |
| 14.8 | 0.007 | 0.001 | 0.000 | 0.184 | 0.000 | 0.000 | 0.001 | 0.001 | 0.000 | 191 | 2.3 |
| 15.0 | 0.001 | 0.000 | 0.000 | 0.021 | 0.000 | 0.000 | 0.000 | 0.000 | 0.000 | 71.9 | 0.867 |
| 15.2 | 0.000 | 0.000 | 0.000 | 0.001 | 0.000 | 0.000 | 0.000 | 0.000 | 0.000 | 16.3 | 0.196 |
| 17.4 | 0.001 | 0.000 | 0.000 | 0.000 | 0.000 | 0.000 | 0.000 | 0.000 | 0.000 | 34.4 | 0.664 |
| 17.6 | 0.024 | 0.000 | 0.000 | 0.000 | 0.000 | 0.000 | 0.001 | 0.001 | 0.000 | 172 | 3.32 |
| 17.8 | 0.306 | 0.000 | 0.001 | 0.007 | 0.001 | 0.000 | 0.012 | 0.013 | 0.005 | 500 | 9.63 |
| 18.0 | 1.022 | 0.001 | 0.002 | 0.029 | 0.002 | 0.002 | 0.039 | 0.048 | 0.014 | 854 | 16.5 |
| 18.2 | 0.970 | 0.001 | 0.001 | 0.031 | 0.002 | 0.007 | 0.038 | 0.045 | 0.011 | 899 | 17.4 |
| 18.4 | 0.469 | 0.001 | 0.001 | 0.015 | 0.001 | 0.012 | 0.020 | 0.016 | 0.004 | 648 | 12.7 |
| 18.6 | 0.258 | 0.001 | 0.001 | 0.007 | 0.000 | 0.014 | 0.011 | 0.004 | 0.002 | 393 | 7.85 |
| 18.8 | 0.190 | 0.001 | 0.001 | 0.005 | 0.000 | 0.015 | 0.007 | 0.001 | 0.001 | 253 | 5.18 |
| 19.0 | 0.147 | 0.001 | 0.001 | 0.004 | 0.000 | 0.015 | 0.003 | 0.001 | 0.001 | 175 | 3.67 |
| 19.2 | 0.091 | 0.000 | 0.000 | 0.003 | 0.000 | 0.011 | 0.001 | 0.000 | 0.000 | 111 | 2.35 |
| 19.4 | 0.029 | 0.000 | 0.000 | 0.001 | 0.000 | 0.004 | 0.000 | 0.000 | 0.000 | 53.6 | 1.14 |
| 19.6 | 0.003 | 0.000 | 0.000 | 0.000 | 0.000 | 0.000 | 0.000 | 0.000 | 0.000 | 17.8 | 0.381 |
| 30.2 | 0.000 | 0.000 | 0.001 | 0.000 | 0.000 | 0.000 | 0.000 | 0.000 | 0.000 | 74.1 | 2.95 |
| 30.4 | 0.000 | 0.000 | 0.039 | 0.000 | 0.000 | 0.000 | 0.000 | 0.000 | 0.000 | 328 | 13 |
| 30.6 | 0.000 | 0.000 | 0.406 | 0.000 | 0.000 | 0.000 | 0.000 | 0.000 | 0.000 | 825 | 32.8 |
| 30.8 | 0.000 | 0.000 | 0.928 | 0.000 | 0.000 | 0.000 | 0.000 | 0.000 | 0.000 | 1220 | 48.5 |
| 31.0 | 0.000 | 0.000 | 0.682 | 0.000 | 0.000 | 0.000 | 0.000 | 0.000 | 0.000 | 1100 | 43.8 |
| 31.2 | 0.000 | 0.000 | 0.260 | 0.000 | 0.000 | 0.000 | 0.000 | 0.000 | 0.000 | 634 | 25.2 |
| 31.4 | 0.000 | 0.000 | 0.040 | 0.000 | 0.000 | 0.000 | 0.000 | 0.000 | 0.000 | 236 | 9.39 |
| 31.6 | 0.000 | 0.000 | 0.001 | 0.000 | 0.000 | 0.000 | 0.000 | 0.000 | 0.000 | 56.1 | 2.23 |

The peaks at 1.5 keV are below. A peak's place in LAK is the energy that has the same share of the electrons above it.

| Phase | Binding energy (eV) | In LAK (eV) | Height (b/eV per atom) | Made of |
| --- | --- | --- | --- | --- |
| KCrO2 | 1.0 ± <0.1 | 1.0 | 104 | Cr d 75%, O p 13% |
| KCrO2 | 4.1 ± 0.2 | 3.9 | 117 | O p 29%, Cr p 22%, Cr d 19%, Cr s 16% |
| KCrO2 | 13.3 ± 0.1 | 13.4 | 1070 | K p 98% |
| KCrO2 | 14.4 ± 0.1 | 14.5 | 356 | K p 96% |
| KCrO2 | 18.1 ± 0.3 | 18.4 | 927 | O s 95% |
| KCrO2 | 30.9 ± 0.4 | 31.3 | 1230 | K s 100% |

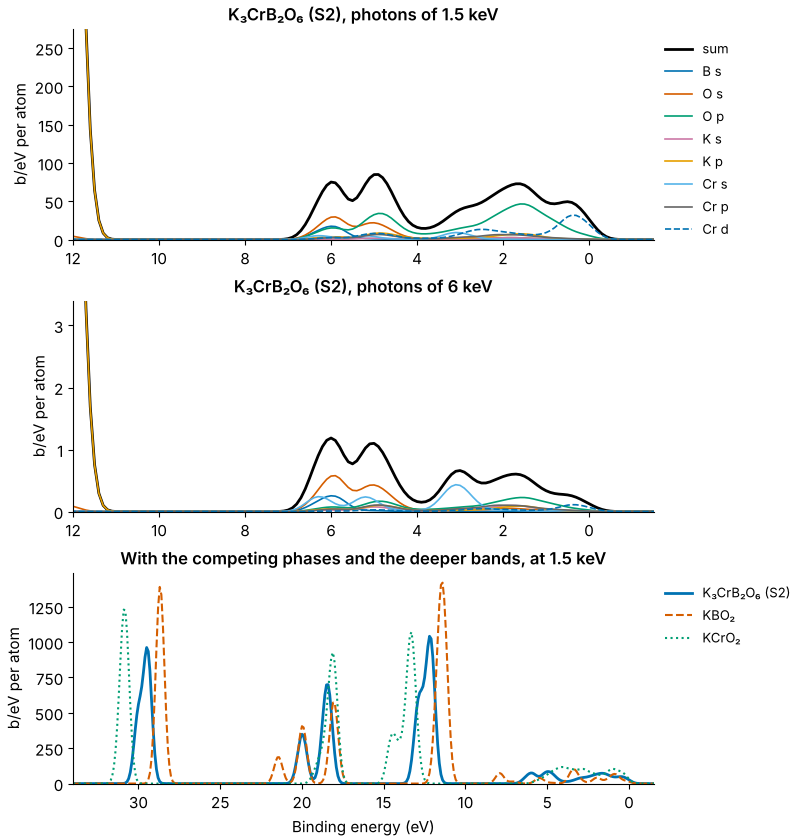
The valence photoemission of K3CrB2O6 (S2) in r²SCAN+U without spin–orbit coupling, by orbital at two photon energies, and beside its competing phases. Each crystal's energies are counted from its own valence top, or Fermi level if it has no gap, and lines are drawn 0.6 eV wide. The first two panels are scaled to the upper band, so a deeper peak may run off them.


Each is the whole time from the start to the converged result. Like runs can differ several times over from one machine to another.

```
```

